# Simulated properties of Rb3SrCaCdCl9, polymorph F4 (part 6 of 7)

The nominal charges in Rb3SrCaCdCl9 are Rb +1, Sr +2, Ca +2, Cd +2 and Cl -1. A structure search gave the polymorphs and their orderings their names. “The learned potential” is the interatomic potential of that search. PET-MAD and PET-OMat are open learned potentials, and are named wherever they're used. Our DFT code, like VASP, is a plane-wave DFT code. These logs supplement a report on the compound, whose other calculations supply the inputs that aren't derived here.

## NMR shieldings of Rb3SrCaCdCl9, polymorph F4

A magnetic field drives currents in the electrons, whose own field at a nucleus is −σB. The shielding tensor σ has principal values σ₁₁ ≤ σ₂₂ ≤ σ₃₃. Their mean is the isotropic shielding, which places a line under fast spinning. The span σ₃₃ − σ₁₁ and the skew, 3(mean − σ₂₂)/span, give the shape of a powder's line at rest. A spectrum shows shifts and not shieldings, δ = σ(reference) − σ, so each reference here is calculated too.

VASP finds the currents by linear response with gauge-including projectors (GIPAW), at a cutoff of 600 eV and with scalar relativity. It has that response neither for hybrids nor with the kinetic-energy density, so the functional is r²SCAN-L, the form of r²SCAN that takes the density's Laplacian in its place, on the structures as r²SCAN+rVV10 relaxed them. Its gaps are too narrow, which tends to stretch the differences between sites. The k-meshes are moved off Γ, which makes them converge faster, and each crystal is run on two. Their difference is the error bar, which leaves out the functional's error, vibrations and spin–orbit coupling.

VASP lists each atom's tensor without and with the field of the sample's own magnetisation. The first is used here, and that field is added for a sphere from the valence electrons' susceptibility, since spherical cores add nothing to another nucleus's isotropic shielding. VASP has two approximations to that susceptibility, and this is the one called vGv, whereas its own second column takes pGv. The tensors are then averaged over the crystal's symmetry, of which VASP may use only a part.

Orderings of polymorph F4: F4-294, P1, 60 atoms, standing for orderings with 46% of the polymorph's weight at 300 K; F4-1518, P1, 60 atoms, standing for orderings with 21% of the polymorph's weight at 300 K. Rb has a softer PAW file than is usual for shieldings, and ± leaves out any error from that. Sr has a softer PAW file than is usual for shieldings, and ± leaves out any error from that.

For reference, RbCaCl3, RbCdCl3, RbSr2Cl5 and Rb4CdCl6 are relaxed in the same way and put through the same calculation. They made up the lowest mixture of competing phases at 0 K in the learned potential of the structure search. DFT may favour another mixture, so a sample that split could hold other phases, with other spectra.

### Rb3SrCaCdCl9, polymorph F4, ordering F4-294

Within 0.02 Å its space group is P1, and its cell of 60 atoms has these vectors in Å, which fix x, y and z: a₁ = (10.4508, 0.0000, 0.0000); a₂ = (5.2178, 10.9395, 0.0000); a₃ = (5.2239, 0.0229, 15.6998). Each atom's number in VASP's tables for this cell (a supercell has its own), its site and its fractional coordinates are:

```
  1 Cl1   0.83517 0.99557 0.84144
  2 Cl2   0.00593 0.01149 0.49284
  3 Cl3   0.16983 0.98873 0.16303
  4 Cl4   0.42991 0.75193 0.99858
  5 Cl5   0.71531 0.75709 0.79674
  6 Cl6   0.07292 0.74967 0.12028
  7 Cl7   0.14347 0.74943 0.32249
  8 Cl8   0.83787 0.75601 0.54681
  9 Cl9   0.10206 0.75213 0.66957
 10 Cl10  0.41473 0.50374 0.16655
 11 Cl11  0.08373 0.50158 0.82818
 12 Cl12  0.25288 0.49519 0.50027
 13 Cl13  0.14306 0.25647 0.45632
 14 Cl14  0.93735 0.25628 0.88461
 15 Cl15  0.51952 0.25290 0.33120
 16 Cl16  0.54479 0.25770 0.01057
 17 Cl17  0.22868 0.24405 0.66543
 18 Cl18  0.27673 0.25276 0.21493
 19 Cl19  0.32761 0.99900 0.83641
 20 Cl20  0.49519 0.99834 0.49954
 21 Cl21  0.65747 0.01579 0.16871
 22 Cl22  0.81320 0.74520 0.99783
 23 Cl23  0.19299 0.75231 0.87016
 24 Cl24  0.50255 0.75439 0.20826
 25 Cl25  0.76685 0.75522 0.34555
 26 Cl26  0.41083 0.74750 0.45903
 27 Cl27  0.47761 0.76098 0.66880
 28 Cl28  0.91172 0.50291 0.17005
 29 Cl29  0.57497 0.51615 0.83193
 30 Cl30  0.74319 0.50875 0.50774
 31 Cl31  0.60336 0.24811 0.54217
 32 Cl32  0.47616 0.25270 0.78153
 33 Cl33  0.88100 0.26005 0.33814
 34 Cl34  0.20382 0.25187 0.99337
 35 Cl35  0.86456 0.25395 0.66465
 36 Cl36  0.79699 0.25392 0.12412
 37 Ca1   0.20752 0.25258 0.83098
 38 Ca2   0.95668 0.74924 0.83353
 39 Ca3   0.37472 0.24836 0.49896
 40 Ca4   0.86973 0.25877 0.50184
 41 Rb1   0.82841 0.00711 0.33672
 42 Rb2   0.00879 0.99818 0.99890
 43 Rb3   0.62618 0.99957 0.66792
 44 Rb4   0.91290 0.50626 0.66879
 45 Rb5   0.25032 0.50829 0.99791
 46 Rb6   0.08086 0.50166 0.33288
 47 Rb7   0.34131 0.00343 0.33709
 48 Rb8   0.50246 0.99525 0.99923
 49 Rb9   0.16413 0.99861 0.66763
 50 Rb10  0.41912 0.50863 0.66374
 51 Rb11  0.73280 0.50671 0.00403
 52 Rb12  0.57530 0.50245 0.33000
 53 Sr1   0.12387 0.75408 0.49580
 54 Sr2   0.78393 0.75890 0.17162
 55 Sr3   0.70305 0.25446 0.83676
 56 Sr4   0.04436 0.24638 0.16524
 57 Cd1   0.29162 0.74723 0.16228
 58 Cd2   0.53429 0.25834 0.16960
 59 Cd3   0.62197 0.75179 0.50546
 60 Cd4   0.45288 0.75643 0.83418
```

| Site | Atoms in the cell | Neighbours (within 1.2 times either atom's nearest, as they are or scaled by covalent radii, with no atom but hydrogen between; a cation among anions lists only those) |
| --- | --- | --- |
| Cl1 | 1 | 1 Ca at 2.70 Å; 1 Sr at 2.83 Å; 3 Rb at 3.62–3.73 Å |
| Cl2 | 1 | 1 Ca at 2.71 Å; 1 Sr at 2.82 Å; 3 Rb at 3.61–3.71 Å |
| Cl3 | 1 | 1 Cd at 2.64 Å; 1 Sr at 2.82 Å; 4 Rb at 3.59–3.90 Å |
| Cl4 | 1 | 2 Cd at 2.64–2.65 Å; 2 Rb at 3.30–3.35 Å |
| Cl5 | 1 | 1 Cd at 2.62 Å; 1 Ca at 2.74 Å; 2 Rb at 3.35–3.40 Å |
| Cl6 | 1 | 1 Cd at 2.58 Å; 1 Sr at 2.82 Å; 2 Rb at 3.27–3.32 Å |
| Cl7 | 1 | 1 Cd at 2.61 Å; 1 Sr at 2.82 Å; 2 Rb at 3.31–3.39 Å |
| Cl8 | 1 | 1 Cd at 2.58 Å; 1 Sr at 2.83 Å; 2 Rb at 3.29–3.34 Å |
| Cl9 | 1 | 1 Ca at 2.66 Å; 1 Sr at 2.81 Å; 2 Rb at 3.31–3.34 Å |
| Cl10 | 1 | 2 Cd at 2.66–2.69 Å; 4 Rb at 3.57–3.71 Å |
| Cl11 | 1 | 2 Ca at 2.71–2.72 Å; 4 Rb at 3.60–3.88 Å |
| Cl12 | 1 | 1 Ca at 2.70 Å; 1 Sr at 2.83 Å; 4 Rb at 3.67–3.72 Å |
| Cl13 | 1 | 2 Ca at 2.69–2.70 Å; 2 Rb at 3.31–3.35 Å |
| Cl14 | 1 | 1 Ca at 2.66 Å; 1 Sr at 2.81 Å; 2 Rb at 3.33–3.34 Å |
| Cl15 | 1 | 1 Cd at 2.62 Å; 1 Ca at 2.72 Å; 2 Rb at 3.31–3.34 Å |
| Cl16 | 1 | 1 Cd at 2.60 Å; 1 Sr at 2.82 Å; 2 Rb at 3.31–3.43 Å |
| Cl17 | 1 | 2 Ca at 2.69–2.70 Å; 2 Rb at 3.31–3.45 Å; 1 Rb at 3.94 Å |
| Cl18 | 1 | 1 Cd at 2.58 Å; 1 Sr at 2.83 Å; 2 Rb at 3.30–3.33 Å |
| Cl19 | 1 | 1 Cd at 2.65 Å; 1 Ca at 2.78 Å; 4 Rb at 3.47–3.71 Å |
| Cl20 | 1 | 1 Cd at 2.70 Å; 1 Ca at 2.74 Å; 4 Rb at 3.47–3.70 Å |
| Cl21 | 1 | 1 Cd at 2.65 Å; 1 Sr at 2.81 Å; 4 Rb at 3.63–3.79 Å |
| Cl22 | 1 | 1 Ca at 2.66 Å; 1 Sr at 2.81 Å; 2 Rb at 3.32–3.35 Å |
| Cl23 | 1 | 1 Cd at 2.61 Å; 1 Ca at 2.74 Å; 2 Rb at 3.34–3.37 Å |
| Cl24 | 1 | 1 Cd at 2.59 Å; 1 Sr at 2.83 Å; 2 Rb at 3.35–3.41 Å |
| Cl25 | 1 | 1 Cd at 2.61 Å; 1 Sr at 2.82 Å; 2 Rb at 3.36–3.36 Å |
| Cl26 | 1 | 1 Cd at 2.58 Å; 1 Sr at 2.83 Å; 2 Rb at 3.37–3.39 Å |
| Cl27 | 1 | 2 Cd at 2.64–2.66 Å; 2 Rb at 3.31–3.38 Å; 1 Rb at 3.82 Å |
| Cl28 | 1 | 2 Sr at 2.80–2.81 Å; 4 Rb at 3.65–3.80 Å |
| Cl29 | 1 | 1 Cd at 2.63 Å; 1 Sr at 2.86 Å; 4 Rb at 3.66–3.68 Å |
| Cl30 | 1 | 1 Cd at 2.66 Å; 1 Ca at 2.74 Å; 4 Rb at 3.55–3.89 Å |
| Cl31 | 1 | 2 Ca at 2.70–2.71 Å; 2 Rb at 3.38–3.43 Å |
| Cl32 | 1 | 1 Ca at 2.67 Å; 1 Sr at 2.81 Å; 2 Rb at 3.31–3.36 Å |
| Cl33 | 1 | 1 Ca at 2.67 Å; 1 Sr at 2.82 Å; 2 Rb at 3.31–3.34 Å |
| Cl34 | 1 | 1 Ca at 2.67 Å; 1 Sr at 2.81 Å; 2 Rb at 3.34–3.36 Å |
| Cl35 | 1 | 1 Ca at 2.67 Å; 1 Sr at 2.81 Å; 2 Rb at 3.32–3.33 Å |
| Cl36 | 1 | 1 Cd at 2.59 Å; 1 Sr at 2.84 Å; 2 Rb at 3.34–3.43 Å |
| Ca1 | 1 | 6 Cl at 2.66–2.78 Å |
| Ca2 | 1 | 6 Cl at 2.66–2.74 Å |
| Ca3 | 1 | 6 Cl at 2.69–2.74 Å |
| Ca4 | 1 | 6 Cl at 2.67–2.74 Å |
| Rb1 | 1 | 8 Cl at 3.34–3.75 Å |
| Rb2 | 1 | 8 Cl at 3.32–3.79 Å |
| Rb3 | 1 | 8 Cl at 3.29–3.94 Å |
| Rb4 | 1 | 8 Cl at 3.32–3.72 Å |
| Rb5 | 1 | 8 Cl at 3.27–3.80 Å |
| Rb6 | 1 | 8 Cl at 3.30–3.77 Å |
| Rb7 | 1 | 8 Cl at 3.33–3.90 Å |
| Rb8 | 1 | 8 Cl at 3.34–3.74 Å |
| Rb9 | 1 | 4 Cl at 3.31–3.33 Å; 4 Cl at 3.69–3.73 Å |
| Rb10 | 1 | 8 Cl at 3.34–3.72 Å |
| Rb11 | 1 | 8 Cl at 3.30–3.88 Å |
| Rb12 | 1 | 8 Cl at 3.31–3.89 Å |
| Sr1 | 1 | 6 Cl at 2.81–2.83 Å |
| Sr2 | 1 | 6 Cl at 2.80–2.83 Å |
| Sr3 | 1 | 6 Cl at 2.81–2.86 Å |
| Sr4 | 1 | 6 Cl at 2.81–2.84 Å |
| Cd1 | 1 | 6 Cl at 2.58–2.66 Å |
| Cd2 | 1 | 6 Cl at 2.58–2.69 Å |
| Cd3 | 1 | 6 Cl at 2.58–2.70 Å |
| Cd4 | 1 | 6 Cl at 2.61–2.66 Å |

The main mesh makes the crystal repeat after at least 12.1 Å, with 2 k-points. On it r²SCAN-L's least direct gap is 4.68 eV. The ground state ran out of cycles before it met its tolerance, and is used because its last five changed the energy by at most 1.5 μeV per atom. VASP's susceptibility, in 10⁻⁶ cm³ per mole of cells, and its tensors, in ppm, are:

```
Approximate magnetic susceptibility, vGv (10^-6 cm^3/mole)
     1      -1082.776297          0.240603          0.092669
     2          0.352725      -1088.735042         -0.218125
     3         -0.904570          0.319137      -1064.934688

CSA tensor (J. Mason, Solid State Nucl. Magn. Reson. 2, 285 (1993))
  for chemical shielding  (including the isotropic core contribution)
  BDIR labels direction of applied magnetic field (i.e. B0)
  For BDIR==1, B0 along x-axis, etc.
  Induced field listed along cartesian directions for each BDIR
 ------------------------------------------------------------------------------------------
                 EXCLUDING G=0 CONTRIBUTION              INCLUDING G=0 CONTRIBUTION
 ------------------------------------------------------------------------------------------
  ion  BDIR            X           Y           Z                X           Y           Z
          (   iso_shield        span        skew ) (   iso_shield        span        skew )
 ------------------------------------------------------------------------------------------
    1     1     787.4340     -5.3282    -13.1515         798.2312     -5.3304    -13.1490
          2      -8.5716    994.8976      6.7677          -8.5708   1005.7196      6.7724
          3     -21.2359      6.0909    819.4056         -21.2270      6.0858    829.9819
          (     867.2457    215.5359      0.5678 ) (     877.9776    215.5909      0.5694 )
    2     1     785.3214     -5.5830     13.4701         796.1186     -5.5852     13.4726
          2      -8.5935    994.4692     -4.2622          -8.5927   1005.2911     -4.2575
          3      15.4587     -7.5249    803.7075          15.4676     -7.5300    814.2838
          (     861.1660    217.6002      0.6881 ) (     871.8978    217.6803      0.6893 )
    3     1     777.5215     -7.2068      1.8375         788.3187     -7.2090      1.8399
          2      -5.0977    997.0644      3.8873          -5.0969   1007.8864      3.8920
          3      -1.9433      2.4478    781.6053          -1.9344      2.4426    792.1816
          (     852.0637    219.9342      0.9617 ) (     862.7956    219.9591      0.9637 )
    4     1     835.3822     -6.3339      2.2932         846.1794     -6.3361      2.2957
          2     -14.7333    808.9885     -5.0595         -14.7325    819.8105     -5.0548
          3      -3.2307     -2.9043    944.0361          -3.2218     -2.9094    954.6124
          (     862.8023    138.9639      0.5125 ) (     873.5341    138.7217      0.5119 )
    5     1     958.6948    -12.7232      3.6536         969.4920    -12.7253      3.6561
          2      -8.5137    789.3314     -3.7016          -8.5129    800.1534     -3.6969
          3       8.3044     -6.6998    792.8328           8.3133     -6.7049    803.4091
          (     846.9530    174.1633      0.8806 ) (     857.6848    174.2165      0.8817 )
    6     1     953.7069    -12.2286    -12.6634         964.5041    -12.2308    -12.6609
          2     -10.6174    757.0631      2.6575         -10.6166    767.8851      2.6622
          3     -23.0479      2.0166    805.4838         -23.0390      2.0115    816.0600
          (     838.7513    200.1383      0.5302 ) (     849.4831    200.1096      0.5325 )
    7     1     776.8253     -3.8307     10.2763         787.6225     -3.8329     10.2788
          2      -4.3568    746.5772      4.4048          -4.3560    757.3992      4.4095
          3       1.7592      5.8701    960.8040           1.7681      5.8650    971.3803
          (     828.0688    215.2462      0.7087 ) (     838.8006    215.0021      0.7086 )
    8     1     955.2238     -8.0585    -10.4458         966.0210     -8.0606    -10.4434
          2      -6.4263    759.9784      1.5486          -6.4255    770.8004      1.5532
          3     -20.2694      2.6617    796.5922         -20.2605      2.6566    807.1685
          (     837.2648    197.3315      0.6399 ) (     847.9966    197.3043      0.6423 )
    9     1     749.5101      1.0129      2.7259         760.3073      1.0107      2.7284
          2       1.0039    757.9188     -3.5845           1.0047    768.7407     -3.5798
          3      -1.2384     -3.8977    963.0251          -1.2295     -3.9028    973.6014
          (     823.4846    213.7114      0.9196 ) (     834.2165    213.4902      0.9193 )
   10     1     838.7479     -2.6696     -0.1739         849.5451     -2.6718     -0.1714
          2      -6.8799    975.7652     -0.4906          -6.8791    986.5872     -0.4859
          3      -0.0182     -1.9882    839.1595          -0.0093     -1.9933    849.7358
          (     884.5576    137.3931      0.9908 ) (     895.2894    137.4311      0.9936 )
   11     1     796.6279     -1.4546      5.8504         807.4251     -1.4567      5.8528
          2     -10.8280    988.1046      2.3107         -10.8272    998.9266      2.3154
          3      -1.5487      0.2322    811.4007          -1.5399      0.2271    821.9770
          (     865.3777    192.1926      0.8378 ) (     876.1095    192.2235      0.8400 )
   12     1     790.9379     -1.4981     -2.7471         801.7350     -1.5003     -2.7447
          2     -10.0746    992.5682     -1.7238         -10.0738   1003.3902     -1.7191
          3       2.3163      0.3093    817.9438           2.3252      0.3041    828.5201
          (     867.1500    201.9671      0.7309 ) (     877.8818    201.9918      0.7331 )
   13     1     944.5571     -5.4674     -0.5967         955.3543     -5.4696     -0.5942
          2      -5.3481    746.8939     -2.0156          -5.3473    757.7159     -2.0109
          3       1.3809     -2.5037    752.7831           1.3898     -2.5088    763.3594
          (     814.7447    198.7052      0.9242 ) (     825.4765    198.7057      0.9262 )
   14     1     953.6847     -3.5726     -4.6482         964.4819     -3.5748     -4.6457
          2      -4.7521    740.8791      0.5437          -4.7513    751.7011      0.5483
          3      -4.6041      0.7235    752.0010          -4.5952      0.7184    762.5773
          (     815.5216    213.1014      0.8954 ) (     826.2534    213.0769      0.8976 )
   15     1     791.3730     -5.4871    -12.4023         802.1702     -5.4893    -12.3998
          2      -7.3467    776.0201     -3.0354          -7.3459    786.8420     -3.0307
          3      -1.9026     -4.3265    945.7042          -1.8937     -4.3317    956.2804
          (     837.6991    172.6148      0.7680 ) (     848.4309    172.3729      0.7679 )
   16     1     791.1973     -4.0911    -17.7681         801.9945     -4.0933    -17.7657
          2     -11.2615    763.8338      6.2576         -11.2607    774.6558      6.2623
          3      -3.5615      4.1585    951.7928          -3.5526      4.1534    962.3691
          (     835.6080    190.8725      0.6798 ) (     846.3398    190.6292      0.6796 )
   17     1     758.5781      3.9528      4.3292         769.3753      3.9506      4.3317
          2      -2.0269    755.5249      2.1795          -2.0261    766.3469      2.1842
          3       2.7984      2.5886    946.2935           2.8073      2.5835    956.8697
          (     820.1322    191.1538      0.9631 ) (     830.8640    190.9099      0.9633 )
   18     1     947.8363      0.1660      6.5139         958.6335      0.1639      6.5163
          2       0.3258    764.0899     -2.9934           0.3266    774.9118     -2.9888
          3      12.8311     -0.2690    786.5145          12.8400     -0.2741    797.0908
          (     832.8136    184.4475      0.7604 ) (     843.5454    184.4240      0.7630 )
   19     1     812.2872     -7.0135     -2.2511         823.0844     -7.0156     -2.2487
          2      -4.7848    969.4218     -2.8027          -4.7840    980.2438     -2.7980
          3      -1.6734     -0.2330    814.7724          -1.6645     -0.2382    825.3487
          (     865.4938    158.6696      0.9388 ) (     876.2256    158.7405      0.9405 )
   20     1     791.0546     -6.5558      1.0204         801.8518     -6.5580      1.0229
          2      -5.3428    968.5657     -0.7277          -5.3420    979.3877     -0.7230
          3       0.6747     -0.8597    801.5274           0.6836     -0.8648    812.1036
          (     853.7159    177.9762      0.8787 ) (     864.4477    178.0032      0.8812 )
   21     1     778.6068     -5.7059     -1.7432         789.4040     -5.7080     -1.7407
          2      -1.9777    996.9990     -3.2058          -1.9769   1007.8210     -3.2011
          3       0.5401     -3.0237    778.2632           0.5490     -3.0289    788.8395
          (     851.2897    219.4068      0.9877 ) (     862.0215    219.5710      0.9872 )
   22     1     752.0374     -4.6499      0.6950         762.8346     -4.6520      0.6975
          2      -0.1653    759.9779     -1.3422          -0.1645    770.7999     -1.3375
          3      -1.7234      1.3772    966.9670          -1.7145      1.3721    977.5433
          (     826.3274    215.6049      0.9138 ) (     837.0593    215.3825      0.9136 )
   23     1     953.2838     -7.2470     -1.1491         964.0810     -7.2492     -1.1466
          2      -4.5147    790.5962     -3.6033          -4.5139    801.4182     -3.5986
          3       7.8014     -4.0068    793.0921           7.8102     -4.0120    803.6684
          (     845.6574    165.7802      0.9057 ) (     856.3892    165.8390      0.9066 )
   24     1     962.5495      1.1056      4.3757         973.3467      1.1034      4.3781
          2       0.7059    781.1826      0.3505           0.7067    792.0046      0.3552
          3      -0.6478     -2.2368    781.5759          -0.6389     -2.2419    792.1522
          (     841.7693    182.1768      0.9787 ) (     852.5012    182.2589      0.9790 )
   25     1     787.9029     -1.5686     10.7005         798.7001     -1.5708     10.7030
          2      -6.5376    743.4982     -0.5256          -6.5368    754.3202     -0.5209
          3       0.5392     -2.3076    957.4908           0.5481     -2.3128    968.0671
          (     829.6306    214.5606      0.5810 ) (     840.3625    214.3159      0.5808 )
   26     1     965.7249     -9.3127      2.7807         976.5221     -9.3148      2.7831
          2      -6.4613    782.4575      3.2630          -6.4605    793.2795      3.2677
          3      -7.3048      2.6571    794.6565          -7.2959      2.6520    805.2328
          (     847.6130    184.6013      0.8510 ) (     858.3448    184.5878      0.8534 )
   27     1     822.6587    -17.1378      0.5931         833.4559    -17.1399      0.5956
          2     -13.7039    812.6642      1.0429         -13.7031    823.4862      1.0476
          3      -1.2090      1.6087    946.3578          -1.2001      1.6035    956.9341
          (     860.5602    144.9270      0.5526 ) (     871.2921    144.6906      0.5520 )
   28     1     791.8904     -1.2693      3.3746         802.6876     -1.2715      3.3770
          2     -14.4116    997.8709      0.2058         -14.4109   1008.6929      0.2105
          3       2.5339     -2.5064    832.1753           2.5428     -2.5116    842.7516
          (     873.9789    206.7935      0.6036 ) (     884.7107    206.8203      0.6057 )
   29     1     801.9687     -3.5179     -5.6400         812.7658     -3.5201     -5.6375
          2      -7.5578    988.7010      0.0150          -7.5570    999.5229      0.0197
          3       0.8833     -5.1758    796.1382           0.8922     -5.1809    806.7145
          (     862.2693    193.7029      0.9224 ) (     873.0011    193.9188      0.9208 )
   30     1     814.5681     -8.4530      4.3934         825.3653     -8.4551      4.3959
          2     -12.5017    984.2749      1.3304         -12.5009    995.0969      1.3351
          3      -2.6285      6.5113    796.5769          -2.6196      6.5062    807.1532
          (     865.1400    188.5724      0.8137 ) (     875.8718    188.8176      0.8116 )
   31     1     957.4788      4.6548     -1.4591         968.2760      4.6526     -1.4566
          2      -0.9751    755.0571     -2.9762          -0.9743    765.8791     -2.9715
          3      -4.7066     -2.7147    756.9376          -4.6977     -2.7199    767.5138
          (     823.1578    204.5436      0.9420 ) (     833.8896    204.6057      0.9427 )
   32     1     951.7652      2.3653      1.4237         962.5624      2.3631      1.4262
          2      -2.5723    747.9799      3.1480          -2.5715    758.8019      3.1527
          3       3.2830      2.5709    743.2264           3.2919      2.5658    753.8027
          (     814.3238    209.9294      0.9290 ) (     825.0556    210.1074      0.9275 )
   33     1     753.5158     -1.2053      0.3339         764.3129     -1.2075      0.3364
          2      -4.9464    753.9209     -2.8444          -4.9456    764.7429     -2.8398
          3       2.6680      0.0211    949.6302           2.6769      0.0160    960.2065
          (     819.0223    199.0165      0.9383 ) (     829.7541    198.7848      0.9382 )
   34     1     751.9717     -3.2241      4.0034         762.7689     -3.2263      4.0058
          2      -0.3997    745.8845     -1.5315          -0.3989    756.7065     -1.5268
          3       3.0265     -4.5745    953.0641           3.0354     -4.5796    963.6404
          (     816.9735    207.8051      0.9325 ) (     827.7053    207.5618      0.9326 )
   35     1     750.7438     -5.0454     -3.7509         761.5410     -5.0476     -3.7484
          2      -5.6033    753.5590     -3.1832          -5.6025    764.3810     -3.1785
          3      -2.1494     -2.9062    952.2402          -2.1405     -2.9114    962.8165
          (     818.8477    205.7691      0.8921 ) (     829.5795    205.5395      0.8919 )
   36     1     964.4052    -12.6178      5.9953         975.2023    -12.6200      5.9978
          2     -11.9683    780.5286     -7.8981         -11.9675    791.3506     -7.8934
          3      15.3285     -7.5838    810.6914          15.3374     -7.5889    821.2677
          (     851.8751    187.8599      0.6458 ) (     862.6069    187.8466      0.6482 )
   37     1    1068.0422     -0.7098     -6.9289        1078.8394     -0.7119     -6.9264
          2      -0.4401   1039.8114     -0.4637          -0.4393   1050.6334     -0.4590
          3      -1.2403      0.8369   1067.2386          -1.2314      0.8318   1077.8149
          (    1058.3641     31.9549     -0.4858 ) (    1069.0959     31.8265     -0.4829 )
   38     1    1050.2248     -0.0654     -9.3484        1061.0220     -0.0675     -9.3459
          2      -0.9470   1059.8222      6.1382          -0.9462   1070.6442      6.1429
          3     -28.9564      0.1178   1123.6359         -28.9475      0.1126   1134.2122
          (    1077.8943     82.9535      0.6587 ) (    1088.6261     82.7530      0.6570 )
   39     1    1070.2867     -1.0126      4.7881        1081.0839     -1.0148      4.7906
          2      -0.5902   1060.2052     -0.9360          -0.5895   1071.0272     -0.9313
          3      -2.3710     -2.1416   1066.8601          -2.3621     -2.1468   1077.4363
          (    1065.7840     10.9775     -0.2490 ) (    1076.5158     10.9442     -0.2153 )
   40     1    1061.6652      0.0803      5.2020        1072.4624      0.0782      5.2045
          2      -0.1567   1051.7525      2.5318          -0.1559   1062.5745      2.5365
          3      10.1710      2.3376   1073.2684          10.1799      2.3324   1083.8447
          (    1062.2287     25.9040      0.4864 ) (    1072.9605     25.7139      0.4874 )
   41     1    3221.3702     -3.2075     -0.6459        3232.1674     -3.2096     -0.6434
          2      -0.4916   3246.1049      0.6080          -0.4908   3256.9268      0.6127
          3       1.3435      1.4478   3189.3903           1.3524      1.4426   3199.9665
          (    3218.9551     56.8929     -0.1204 ) (    3229.6869     57.1385     -0.1233 )
   42     1    3200.9263      2.0670      3.6723        3211.7234      2.0648      3.6747
          2     -14.6052   3230.3227     -7.2978         -14.6044   3241.1446     -7.2931
          3       0.6900     -5.4592   3218.2058           0.6989     -5.4643   3228.7821
          (    3216.4849     34.7704      0.0867 ) (    3227.2167     34.7604      0.0971 )
   43     1    3182.8991      2.3722     -0.0898        3193.6963      2.3700     -0.0874
          2     -14.1261   3229.5150      7.0205         -14.1253   3240.3369      7.0252
          3       0.0600      6.6026   3208.9026           0.0689      6.5974   3219.4789
          (    3207.1056     50.0641      0.0084 ) (    3217.8374     50.0697      0.0165 )
   44     1    3206.9330      5.7675      2.7846        3217.7302      5.7653      2.7871
          2       3.3156   3239.2883     -3.5947           3.3164   3250.1102     -3.5900
          3       2.9915     -4.1254   3209.8491           3.0004     -4.1305   3220.4254
          (    3218.6901     36.1395      0.5884 ) (    3229.4219     36.2291      0.5939 )
   45     1    3184.3963     -8.9165     -0.2238        3195.1935     -8.9187     -0.2214
          2      -6.7303   3244.0442      4.3075          -6.7295   3254.8662      4.3122
          3      -1.0811      4.9849   3195.2632          -1.0722      4.9797   3205.8395
          (    3207.9012     62.1044      0.6316 ) (    3218.6331     62.1264      0.6388 )
   46     1    3185.6036      2.6018     -2.8165        3196.4008      2.5996     -2.8140
          2       0.4272   3240.8548     -0.7780           0.4280   3251.6768     -0.7734
          3      -1.3653     -0.2420   3190.0606          -1.3564     -0.2471   3200.6369
          (    3205.5063     56.1530      0.7821 ) (    3216.2382     56.2039      0.7883 )
   47     1    3206.0786      5.5265     -2.9360        3216.8758      5.5244     -2.9335
          2     -16.2853   3228.1149     -1.7137         -16.2845   3238.9369     -1.7090
          3      -0.8484     -4.9803   3218.5121          -0.8395     -4.9855   3229.0884
          (    3217.5686     25.7216     -0.0839 ) (    3228.3004     25.7365     -0.0679 )
   48     1    3225.4529     -3.9665     -0.6518        3236.2501     -3.9687     -0.6494
          2      -6.0489   3246.5474      0.3677          -6.0481   3257.3693      0.3724
          3      -2.6511     -0.6409   3194.4221          -2.6422     -0.6460   3204.9984
          (    3222.1408     53.3455     -0.1279 ) (    3232.8726     53.5890     -0.1309 )
   49     1    3215.9407     -5.9101      0.3242        3226.7379     -5.9123      0.3267
          2      -2.0934   3242.0414     -1.8526          -2.0926   3252.8634     -1.8479
          3       0.2711     -1.4917   3173.0103           0.2800     -1.4968   3183.5866
          (    3210.3308     69.7137     -0.2156 ) (    3221.0626     69.9589     -0.2177 )
   50     1    3214.1823     -1.5741     -2.9627        3224.9794     -1.5763     -2.9603
          2      -5.5625   3239.4573     -3.9299          -5.5617   3250.2793     -3.9252
          3      -2.7066     -3.9085   3205.9781          -2.6978     -3.9137   3216.5544
          (    3219.8726     35.8851      0.4174 ) (    3230.6044     36.0978      0.4118 )
   51     1    3194.7576     -5.5679     -1.5749        3205.5548     -5.5701     -1.5725
          2      -3.9632   3238.8488      1.2891          -3.9624   3249.6708      1.2938
          3      -2.6849     -0.4813   3186.1318          -2.6760     -0.4865   3196.7081
          (    3206.5794     53.7402      0.6605 ) (    3217.3112     53.9714      0.6548 )
   52     1    3196.8164     -2.6159      4.0292        3207.6136     -2.6181      4.0317
          2      -5.3120   3238.4131     -0.6433          -5.3112   3249.2351     -0.6386
          3       2.9699      0.2342   3193.7147           2.9788      0.2291   3204.2910
          (    3209.6481     47.4431      0.6860 ) (    3220.3799     47.6253      0.6832 )
   53     1    2812.6939     -1.5372      5.7826        2823.4911     -1.5394      5.7850
          2      -2.8343   2828.0729    -11.5064          -2.8335   2838.8949    -11.5017
          3      52.8307      0.3948   2927.5621          52.8396      0.3897   2938.1384
          (    2856.1096    129.3162      0.6573 ) (    2866.8415    129.1252      0.6562 )
   54     1    2803.4465     -2.1311      0.8515        2814.2437     -2.1332      0.8540
          2      -2.9126   2832.4547     -1.6360          -2.9119   2843.2767     -1.6314
          3      29.5607      3.8431   2857.5808          29.5696      3.8380   2868.1571
          (    2831.1607     62.3211     -0.0727 ) (    2841.8925     62.1340     -0.0773 )
   55     1    2841.6646     -1.2023     14.8002        2852.4618     -1.2044     14.8027
          2      -1.8983   2809.8805     -3.4739          -1.8975   2820.7024     -3.4692
          3      -3.1339     -2.3679   2838.3256          -3.1250     -2.3731   2848.9018
          (    2829.9569     36.7558     -0.3305 ) (    2840.6887     36.6584     -0.3250 )
   56     1    2808.9842      0.2946     -1.8370        2819.7814      0.2924     -1.8346
          2      -0.4737   2843.3010     11.7775          -0.4729   2854.1229     11.7822
          3     -34.2746      8.0169   2876.6449         -34.2657      8.0118   2887.2212
          (    2842.9767     79.1454      0.0699 ) (    2853.7085     78.9580      0.0670 )
   57     1    3707.8735      0.9320     27.1506        3718.6707      0.9298     27.1531
          2      -2.4844   3633.3930     -1.9101          -2.4836   3644.2150     -1.9054
          3       6.9809     -3.0099   3666.5425           6.9898     -3.0150   3677.1187
          (    3669.2697     80.8316      0.3232 ) (    3680.0015     80.7867      0.3283 )
   58     1    3709.2435      0.3975    -21.1226        3720.0407      0.3953    -21.1201
          2      -1.9806   3614.5134     -6.0670          -1.9798   3625.3354     -6.0623
          3      -1.1417     -5.3547   3689.1885          -1.1328     -5.3598   3699.7648
          (    3670.9818    100.1738     -0.4099 ) (    3681.7136    100.1095     -0.4068 )
   59     1    3724.3842      3.8481     27.5344        3735.1814      3.8459     27.5369
          2       0.1794   3616.9518      1.4410           0.1802   3627.7738      1.4457
          3       6.8047      0.2781   3686.0055           6.8136      0.2730   3696.5817
          (    3675.7805    114.0764     -0.0964 ) (    3686.5123    114.0273     -0.0930 )
   60     1    3728.7102     -0.5389    -19.4875        3739.5074     -0.5411    -19.4850
          2      -1.5900   3695.1302     -3.9984          -1.5892   3705.9521     -3.9937
          3       4.6958     -3.1340   3693.0713           4.7047     -3.1392   3703.6476
          (    3705.6372     40.9295      0.5989 ) (    3716.3691     41.0637      0.5952 )
```

The susceptibility's mean is -1078.8. For a cell of 1794.9 Å³ that is -0.998×10⁻⁶ by volume, so the sample's own field adds −(8π/3) × (-0.998) = 8.36 ppm. Atom 1's tensor without that term has the diagonal 787.43, 994.90, 819.41, whose mean is 867.25. With the term, and averaged over like atoms, Cl1 has 875.61 ppm. Like atoms differ by at most 0.00 ppm before they are averaged.

| Site | σ₁₁ | σ₂₂ | σ₃₃ | Isotropic |
| --- | --- | --- | --- | --- |
| Cl1 | 788.2 | 834.7 | 1003.8 | 875.6 |
| Cl2 | 785.7 | 819.5 | 1003.4 | 869.5 |
| Cl3 | 785.7 | 789.8 | 1005.7 | 860.4 |
| Cl4 | 813.6 | 847.5 | 952.4 | 871.2 |
| Cl5 | 793.8 | 804.1 | 968.0 | 855.3 |
| Cl6 | 764.8 | 811.6 | 964.9 | 847.1 |
| Cl7 | 754.3 | 785.6 | 969.4 | 836.4 |
| Cl8 | 768.1 | 803.4 | 965.4 | 845.6 |
| Cl9 | 757.8 | 766.4 | 971.3 | 831.8 |
| Cl10 | 846.9 | 847.4 | 984.4 | 892.9 |
| Cl11 | 804.5 | 820.0 | 996.7 | 873.7 |
| Cl12 | 799.2 | 826.2 | 1001.2 | 875.5 |
| Cl13 | 754.4 | 761.8 | 953.1 | 823.1 |
| Cl14 | 749.2 | 760.2 | 962.3 | 823.9 |
| Cl15 | 781.9 | 801.9 | 954.4 | 846.1 |
| Cl16 | 770.2 | 800.8 | 960.9 | 844.0 |
| Cl17 | 763.7 | 767.2 | 954.6 | 828.5 |
| Cl18 | 772.4 | 794.3 | 956.8 | 841.2 |
| Cl19 | 819.3 | 824.1 | 978.1 | 873.9 |
| Cl20 | 799.2 | 809.8 | 977.2 | 862.1 |
| Cl21 | 786.0 | 787.4 | 1005.5 | 859.7 |
| Cl22 | 759.8 | 769.1 | 975.2 | 834.7 |
| Cl23 | 796.2 | 803.9 | 962.0 | 854.0 |
| Cl24 | 788.8 | 790.7 | 971.0 | 850.1 |
| Cl25 | 751.6 | 796.5 | 965.9 | 838.0 |
| Cl26 | 789.9 | 803.5 | 974.5 | 856.0 |
| Cl27 | 809.9 | 842.3 | 954.6 | 868.9 |
| Cl28 | 799.8 | 840.6 | 1006.6 | 882.3 |
| Cl29 | 803.5 | 811.1 | 997.3 | 870.6 |
| Cl30 | 804.7 | 822.4 | 993.4 | 873.5 |
| Cl31 | 761.4 | 767.2 | 965.9 | 831.5 |
| Cl32 | 750.1 | 757.7 | 960.2 | 822.7 |
| Cl33 | 759.0 | 765.2 | 957.9 | 827.4 |
| Cl34 | 753.8 | 760.8 | 961.4 | 825.3 |
| Cl35 | 755.0 | 766.1 | 960.6 | 827.2 |
| Cl36 | 786.6 | 819.7 | 974.4 | 860.2 |
| Ca1 | 1048.2 | 1071.9 | 1080.1 | 1066.7 |
| Ca2 | 1053.9 | 1068.1 | 1136.7 | 1086.3 |
| Ca3 | 1068.3 | 1075.0 | 1079.2 | 1074.1 |
| Ca4 | 1059.8 | 1066.4 | 1085.6 | 1070.6 |
| Rb1 | 3197.6 | 3229.6 | 3254.7 | 3227.3 |
| Rb2 | 3208.0 | 3223.8 | 3242.8 | 3224.8 |
| Rb3 | 3190.5 | 3215.2 | 3240.6 | 3215.5 |
| Rb4 | 3212.5 | 3219.9 | 3248.7 | 3227.1 |
| Rb5 | 3191.8 | 3203.1 | 3253.9 | 3216.3 |
| Rb6 | 3193.1 | 3199.1 | 3249.3 | 3213.9 |
| Rb7 | 3212.7 | 3226.6 | 3238.5 | 3225.9 |
| Rb8 | 3202.6 | 3232.8 | 3256.1 | 3230.5 |
| Rb9 | 3181.2 | 3223.7 | 3251.1 | 3218.7 |
| Rb10 | 3212.7 | 3223.3 | 3248.7 | 3228.2 |
| Rb11 | 3193.9 | 3203.1 | 3247.8 | 3214.9 |
| Rb12 | 3199.6 | 3207.2 | 3247.2 | 3218.0 |
| Sr1 | 2814.0 | 2836.2 | 2943.2 | 2864.5 |
| Sr2 | 2807.6 | 2841.1 | 2869.8 | 2839.5 |
| Sr3 | 2818.0 | 2842.3 | 2854.7 | 2838.3 |
| Sr4 | 2812.7 | 2849.6 | 2891.7 | 2851.3 |
| Cd1 | 3641.6 | 3668.8 | 3722.4 | 3677.6 |
| Cd2 | 3622.5 | 3693.0 | 3722.6 | 3679.3 |
| Cd3 | 3625.3 | 3687.7 | 3739.4 | 3684.1 |
| Cd4 | 3697.6 | 3705.9 | 3738.6 | 3714.0 |

The coarser mesh makes the crystal repeat after at least 10.5 Å, with 1 k-points. On it r²SCAN-L's least direct gap is 4.77 eV. The ground state ran out of cycles before it met its tolerance, and is used because its last five changed the energy by at most 0.43 μeV per atom. VASP's susceptibility, in 10⁻⁶ cm³ per mole of cells, and its tensors, in ppm, are:

```
Approximate magnetic susceptibility, vGv (10^-6 cm^3/mole)
     1      -1082.172569         -1.348996         -0.050965
     2         -1.287329      -1071.868423          2.127951
     3         -0.439135          2.405926      -1046.317991

CSA tensor (J. Mason, Solid State Nucl. Magn. Reson. 2, 285 (1993))
  for chemical shielding  (including the isotropic core contribution)
  BDIR labels direction of applied magnetic field (i.e. B0)
  For BDIR==1, B0 along x-axis, etc.
  Induced field listed along cartesian directions for each BDIR
 ------------------------------------------------------------------------------------------
                 EXCLUDING G=0 CONTRIBUTION              INCLUDING G=0 CONTRIBUTION
 ------------------------------------------------------------------------------------------
  ion  BDIR            X           Y           Z                X           Y           Z
          (   iso_shield        span        skew ) (   iso_shield        span        skew )
 ------------------------------------------------------------------------------------------
    1     1     772.3656    -10.7938     -6.5878         783.1788    -10.7784     -6.5820
          2     -15.9079   1002.8179     10.7864         -15.8810   1013.3938     10.7659
          3      -7.9748     10.4759    788.2091          -7.9703     10.4505    798.6447
          (     854.4642    234.9544      0.8226 ) (     865.0724    234.7529      0.8249 )
    2     1     772.0527     -9.4600      7.2700         782.8659     -9.4446      7.2759
          2     -15.5531   1003.3101     -7.8569         -15.5262   1013.8860     -7.8774
          3       3.3796    -11.3963    777.5998           3.3841    -11.4217    788.0354
          (     850.9875    235.7442      0.9050 ) (     861.5958    235.6036      0.9065 )
    3     1     766.8007    -13.8794      6.6386         777.6139    -13.8640      6.6445
          2      -8.2908   1006.2133      6.1899          -8.2638   1016.7892      6.1694
          3     -20.6551      2.2172    824.6305         -20.6506      2.1918    835.0662
          (     865.8815    241.3340      0.5044 ) (     876.4898    241.0967      0.5070 )
    4     1     824.6336    -12.6512      1.6544         835.4468    -12.6358      1.6602
          2     -21.8009    972.4797      1.7285         -21.7739    983.0557      1.7079
          3      -5.1402      1.8189    949.1737          -5.1357      1.7935    959.6094
          (     915.4290    151.9769     -0.6635 ) (     926.0373    151.7319     -0.6612 )
    5     1     946.9000    -18.4995     -0.4613         957.7133    -18.4841     -0.4555
          2     -10.8380    875.4366     -4.2901         -10.8110    886.0126     -4.3106
          3       0.8362    -10.3091    800.2012           0.8407    -10.3344    810.6369
          (     874.1793    150.3216      0.0188 ) (     884.7876    150.6853      0.0190 )
    6     1     948.2994    -14.6418    -11.6799         959.1127    -14.6264    -11.6740
          2      -9.3751    843.6091      3.0012          -9.3481    854.1850      2.9807
          3     -20.8039      1.6180    826.0217         -20.7995      1.5926    836.4573
          (     872.6434    127.9254      0.7125 ) (     883.2517    128.2780      0.7111 )
    7     1     760.0440     -3.9358      8.0267         770.8572     -3.9204      8.0325
          2     -11.0146    809.7676      2.3103         -10.9877    820.3436      2.2898
          3       3.0866      7.5605    965.3401           3.0911      7.5351    975.7758
          (     845.0506    206.8771      0.4973 ) (     855.6589    206.4983      0.4986 )
    8     1     944.0000    -12.4090     -7.0662         954.8132    -12.3936     -7.0603
          2     -11.2343    844.8874      1.2522         -11.2074    855.4633      1.2316
          3     -12.2190      5.1224    802.8612         -12.2145      5.0970    813.2969
          (     863.9162    144.0116      0.4233 ) (     874.5245    144.3730      0.4228 )
    9     1     745.3382     -3.9325      1.8724         756.1514     -3.9171      1.8783
          2      -0.1537    768.0325     -4.0780          -0.1268    778.6084     -4.0985
          3      -2.6167     -4.4964    957.5432          -2.6123     -4.5218    967.9789
          (     823.6380    212.4876      0.7838 ) (     834.2462    212.1092      0.7857 )
   10     1     818.8781     -4.8118     -2.8752         829.6913     -4.7964     -2.8693
          2     -12.8726    989.7127      0.0618         -12.8457   1000.2887      0.0413
          3      -3.3761      2.9467    944.6625          -3.3717      2.9213    955.0982
          (     917.7511    171.8817     -0.4699 ) (     928.3594    171.6395     -0.4676 )
   11     1     777.9937     -4.1577      7.4854         788.8070     -4.1423      7.4912
          2     -19.8245    996.2944      3.7143         -19.7976   1006.8704      3.6938
          3       3.5693     -0.8896    794.8188           3.5737     -0.9150    805.2545
          (     856.3690    221.2585      0.8124 ) (     866.9773    221.0504      0.8151 )
   12     1     774.4343     -3.0436     -5.6772         785.2476     -3.0282     -5.6714
          2     -19.4210   1001.7464     -3.6742         -19.3941   1012.3224     -3.6948
          3      -3.4189      0.4184    798.8761          -3.4145      0.3930    809.3118
          (     858.3523    229.2569      0.7676 ) (     868.9606    229.0275      0.7705 )
   13     1     936.9389     -6.3658     -1.6319         947.7521     -6.3504     -1.6261
          2      -6.3764    797.8501     -3.9253          -6.3495    808.4261     -3.9458
          3       1.3375     -2.3072    752.3939           1.3419     -2.3326    762.8296
          (     829.0610    185.0506      0.5072 ) (     839.6692    185.4282      0.5066 )
   14     1     945.3991     -3.5355     -4.1683         956.2123     -3.5201     -4.1624
          2      -6.0649    796.0632     -0.8116          -6.0380    806.6391     -0.8321
          3      -5.1279     -0.8561    752.0931          -5.1235     -0.8815    762.5288
          (     831.1851    193.7025      0.5460 ) (     841.7934    194.0784      0.5454 )
   15     1     772.0236     -5.9769    -11.4058         782.8368     -5.9615    -11.4000
          2     -15.7563    866.9120      3.6343         -15.7293    877.4880      3.6138
          3      -5.7153     -3.3110    952.2185          -5.7109     -3.3364    962.6542
          (     863.7180    182.2309     -0.0726 ) (     874.3263    181.8522     -0.0722 )
   16     1     782.2376     -5.9022    -17.6248         793.0509     -5.8868    -17.6190
          2     -15.5590    831.8454      5.0124         -15.5321    842.4213      4.9919
          3      -2.7878      3.7330    952.4618          -2.7833      3.7076    962.8975
          (     855.5149    173.7447      0.3761 ) (     866.1232    173.3682      0.3775 )
   17     1     754.9428      0.8884      4.3032         765.7560      0.9038      4.3090
          2      -4.4785    744.7003      2.6226          -4.4516    755.2763      2.6021
          3       2.0047      2.7605    946.7440           2.0091      2.7351    957.1797
          (     815.4624    202.4863      0.8927 ) (     826.0706    202.3313      0.8905 )
   18     1     933.3517     -3.1351     -4.6969         944.1649     -3.1197     -4.6910
          2      -6.5420    840.0736     -8.0681          -6.5151    850.6495     -8.0886
          3       0.5576     -7.7842    789.8211           0.5620     -7.8095    800.2568
          (     854.4154    145.0742      0.2758 ) (     865.0237    145.4520      0.2756 )
   19     1     801.5834    -13.2031     -8.8895         812.3966    -13.1877     -8.8836
          2      -8.7399    977.9049     -6.7418          -8.7130    988.4809     -6.7624
          3      14.8351     -1.4097    858.2835          14.8395     -1.4351    868.7192
          (     879.2572    177.9602      0.3539 ) (     889.8655    177.7222      0.3573 )
   20     1     780.7312    -12.6392      6.4078         791.5444    -12.6238      6.4136
          2      -8.7567    976.9158      3.1860          -8.7298    987.4917      3.1654
          3     -16.7491      1.9165    835.7185         -16.7447      1.8911    846.1542
          (     864.4551    197.8553      0.4297 ) (     875.0634    197.6162      0.4328 )
   21     1     769.0752    -12.4990     -7.5909         779.8884    -12.4836     -7.5850
          2      -4.8922   1005.6783     -5.3386          -4.8653   1016.2543     -5.3591
          3      16.8864     -6.7830    820.1823          16.8908     -6.8084    830.6180
          (     864.9786    237.8287      0.5629 ) (     875.5869    237.5939      0.5656 )
   22     1     745.5384     -5.4428     -3.5904         756.3516     -5.4274     -3.5845
          2      -3.4516    772.4247     -3.4046          -3.4246    783.0007     -3.4251
          3      -3.0094     -1.4935    967.9658          -3.0049     -1.5189    978.4015
          (     828.6430    223.2816      0.7460 ) (     839.2513    222.9040      0.7477 )
   23     1     941.9837    -14.4687     -8.1407         952.7969    -14.4533     -8.1349
          2      -9.8561    877.7328     -5.1775          -9.8291    888.3088     -5.1980
          3       1.3023     -7.6497    799.4423           1.3068     -7.6751    809.8780
          (     873.0529    145.4589     -0.0635 ) (     883.6612    145.8232     -0.0630 )
   24     1     948.1072     -3.8174     16.9594         958.9204     -3.8020     16.9652
          2      -6.9182    879.9034      3.9860          -6.8912    890.4794      3.9655
          3      10.6701      4.1750    783.2148          10.6745      4.1497    793.6505
          (     870.4085    167.7599     -0.1671 ) (     881.0168    168.1275     -0.1661 )
   25     1     783.4526     -6.9896     12.4803         794.2659     -6.9742     12.4861
          2     -10.0914    806.1013      0.7628         -10.0644    816.6772      0.7422
          3       1.9690      0.7297    957.8337           1.9734      0.7043    968.2694
          (     849.1292    177.8235      0.6780 ) (     859.7375    177.4583      0.6797 )
   26     1     954.2647    -16.1567     10.6353         965.0779    -16.1413     10.6411
          2      -9.4360    881.6536      4.9410          -9.4091    892.2296      4.9204
          3      -0.9920      4.1970    800.4878          -0.9875      4.1716    810.9235
          (     878.8020    156.5250     -0.0195 ) (     889.4103    156.8857     -0.0190 )
   27     1     804.7365    -18.6600      0.0371         815.5497    -18.6446      0.0429
          2     -27.5619    980.7047     -2.3103         -27.5350    991.2806     -2.3308
          3      -1.1525      0.5947    955.2006          -1.1481      0.5693    965.6363
          (     913.5473    181.9617     -0.6864 ) (     924.1555    181.7226     -0.6845 )
   28     1     771.6082     -3.5951      4.9302         782.4214     -3.5797      4.9361
          2     -26.2008   1007.8475      1.0350         -26.1739   1018.4235      1.0145
          3       3.5624     -0.5174    791.1239           3.5668     -0.5428    801.5596
          (     856.8599    238.9606      0.8146 ) (     867.4682    238.7361      0.8173 )
   29     1     786.3745     -6.2387     -8.1694         797.1877     -6.2233     -8.1635
          2     -14.1001    999.3380     -1.9059         -14.0732   1009.9140     -1.9265
          3      12.6530    -10.6019    830.6724          12.6574    -10.6273    841.1081
          (     872.1283    214.2553      0.5826 ) (     882.7366    214.0177      0.5857 )
   30     1     795.9212    -10.8456      7.4621         806.7344    -10.8303      7.4680
          2     -20.7705    995.4936      4.5727         -20.7436   1006.0696      4.5522
          3     -23.2737     10.2457    843.7287         -23.2692     10.2203    854.1644
          (     878.3812    203.5497      0.5011 ) (     888.9895    203.3130      0.5041 )
   31     1     946.3374      3.4814     -2.4605         957.1506      3.4968     -2.4547
          2      -4.6713    801.4970     -0.5146          -4.6444    812.0730     -0.5351
          3      -5.3061     -2.3622    754.0415          -5.3017     -2.3876    764.4771
          (     833.9586    192.4991      0.5052 ) (     844.5669    192.8770      0.5047 )
   32     1     941.5161      1.6040      0.6302         952.3293      1.6194      0.6360
          2      -5.9050    808.9713      3.6932          -5.8781    819.5473      3.6727
          3       4.9175      2.6330    736.5913           4.9219      2.6076    747.0269
          (     829.0262    205.1739      0.2917 ) (     839.6345    205.5486      0.2916 )
   33     1     748.2350     -4.3711     -2.9093         759.0482     -4.3557     -2.9034
          2      -6.8874    743.7034     -4.9250          -6.8605    754.2793     -4.9455
          3       0.2131     -3.1440    947.0808           0.2175     -3.1694    957.5165
          (     813.0064    207.3485      0.8822 ) (     823.6147    207.1175      0.8816 )
   34     1     745.4199     -2.4640      3.6577         756.2332     -2.4486      3.6635
          2      -4.4300    739.7260     -2.1563          -4.4031    750.3020     -2.1768
          3       1.6095     -4.1695    957.5685           1.6140     -4.1948    968.0041
          (     814.2381    219.5599      0.9190 ) (     824.8464    219.3633      0.9178 )
   35     1     744.8365     -5.2422     -3.2257         755.6497     -5.2268     -3.2199
          2      -8.9797    748.2229     -2.5423          -8.9528    758.7989     -2.5628
          3      -2.3411     -2.6924    953.5931          -2.3366     -2.7178    964.0288
          (     815.5508    214.5088      0.8631 ) (     826.1591    214.2037      0.8638 )
   36     1     956.4225    -14.6410      2.4849         967.2358    -14.6256      2.4907
          2     -10.6173    864.7622     -9.9719         -10.5904    875.3382     -9.9924
          3      13.1639     -8.3126    832.7883          13.1684     -8.3379    843.2240
          (     884.6577    128.5698      0.4588 ) (     895.2660    128.9389      0.4579 )
   37     1    1068.6739     -0.9112     -8.0892        1079.4872     -0.8958     -8.0834
          2      -0.5310   1048.7664     -0.9923          -0.5041   1059.3424     -1.0128
          3      -1.9801      0.5129   1065.4007          -1.9756      0.4876   1075.8364
          (    1060.9470     23.6108     -0.1049 ) (    1071.5553     23.7142     -0.0993 )
   38     1    1050.0594     -0.6351     -4.1913        1060.8726     -0.6197     -4.1855
          2      -2.2336   1075.4545      9.4417          -2.2067   1086.0305      9.4212
          3     -15.2701      1.9108   1078.7583         -15.2656      1.8854   1089.1940
          (    1068.0907     38.1729     -0.3043 ) (    1078.6990     37.8596     -0.3041 )
   39     1    1070.5364     -1.1490      5.9974        1081.3496     -1.1336      6.0032
          2      -0.3887   1066.4382     -0.2516          -0.3618   1077.0142     -0.2722
          3      -1.0116     -1.9253   1063.2909          -1.0071     -1.9507   1073.7266
          (    1066.7552      9.1837      0.1220 ) (    1077.3634      9.4966      0.1193 )
   40     1    1062.3229      0.1302      3.5981        1073.1361      0.1456      3.6040
          2      -0.4706   1062.9045      2.5324          -0.4437   1073.4805      2.5118
          3       9.6493      2.8162   1069.5939           9.6537      2.7908   1080.0296
          (    1064.9405     16.0480      0.3736 ) (    1075.5487     15.8799      0.3803 )
   41     1    3213.4680     -5.9790     -0.4777        3224.2812     -5.9636     -0.4718
          2      -2.2670   3261.3584      0.5196          -2.2401   3271.9344      0.4991
          3      -1.0812      0.3457   3188.0903          -1.0767      0.3203   3198.5259
          (    3220.9722     73.6491      0.3191 ) (    3231.5805     73.7864      0.3102 )
   42     1    3174.1269      8.1655      3.3210        3184.9401      8.1809      3.3268
          2     -28.4125   3242.7882     -7.9916         -28.3855   3253.3642     -8.0122
          3      -0.9856     -5.9686   3226.5483          -0.9812     -5.9940   3236.9840
          (    3214.4878     74.0653     -0.3881 ) (    3225.0961     73.8252     -0.3823 )
   43     1    3159.0379      6.0277      0.0260        3169.8511      6.0431      0.0318
          2     -27.2752   3237.8471      7.4523         -27.2483   3248.4231      7.4317
          3       0.5999      7.0251   3215.6143           0.6043      6.9997   3226.0500
          (    3204.1664     83.6388     -0.3403 ) (    3214.7747     83.3770     -0.3360 )
   44     1    3198.0804      4.3213      2.2776        3208.8936      4.3366      2.2835
          2       1.0943   3251.0278     -4.2672           1.1212   3261.6038     -4.2878
          3       2.3821     -4.6136   3211.4013           2.3865     -4.6390   3221.8370
          (    3220.1699     54.1677      0.4848 ) (    3230.7781     53.9555      0.4955 )
   45     1    3177.6986    -10.1532     -0.6706        3188.5118    -10.1379     -0.6647
          2      -9.8428   3253.2494      4.9598          -9.8159   3263.8254      4.9393
          3       0.5367      5.0381   3197.2832           0.5411      5.0128   3207.7189
          (    3209.4104     78.5959      0.4786 ) (    3220.0187     78.3512      0.4865 )
   46     1    3177.2785      0.9560     -2.0464        3188.0917      0.9714     -2.0405
          2      -1.5430   3250.0582     -0.6225          -1.5160   3260.6342     -0.6431
          3      -5.0432     -0.9751   3193.8978          -5.0388     -1.0005   3204.3335
          (    3207.0781     73.5191      0.5087 ) (    3217.6864     73.2956      0.5168 )
   47     1    3181.8829      8.6819     -3.8754        3192.6961      8.6973     -3.8695
          2     -29.3898   3238.5734     -2.5038         -29.3629   3249.1493     -2.5243
          3      -1.1447     -5.5245   3226.2445          -1.1403     -5.5499   3236.6802
          (    3215.5669     61.4052     -0.4916 ) (    3226.1752     61.1723     -0.4849 )
   48     1    3216.6800     -6.9029     -1.1825        3227.4932     -6.8875     -1.1767
          2      -7.7626   3262.2752     -0.5992          -7.7357   3272.8512     -0.6197
          3      -0.6494     -0.5807   3192.5630          -0.6450     -0.6061   3202.9987
          (    3223.8394     70.9110      0.3497 ) (    3234.4477     71.0503      0.3404 )
   49     1    3207.2158     -9.3117      0.4507        3218.0290     -9.2963      0.4565
          2      -3.8962   3253.0927     -1.2525          -3.8693   3263.6687     -1.2730
          3       0.1388     -1.3992   3168.2562           0.1433     -1.4246   3178.6919
          (    3209.5216     85.8112      0.1132 ) (    3220.1299     85.9517      0.1058 )
   50     1    3206.5225     -1.7421     -3.0184        3217.3357     -1.7267     -3.0126
          2      -7.8190   3249.9780     -4.9243          -7.7921   3260.5539     -4.9448
          3      -3.2388     -4.2488   3209.6814          -3.2343     -4.2742   3220.1171
          (    3222.0606     47.2461      0.6666 ) (    3232.6689     47.1228      0.6723 )
   51     1    3187.0794     -6.2096     -0.4123        3197.8926     -6.1942     -0.4065
          2      -6.7962   3248.3887      2.0437          -6.7693   3258.9647      2.0232
          3      -4.3495     -0.7431   3191.1150          -4.3451     -0.7685   3201.5507
          (    3208.8610     63.6250      0.7932 ) (    3219.4693     63.4381      0.8011 )
   52     1    3188.3295     -4.1947      3.1114        3199.1427     -4.1794      3.1173
          2      -7.9246   3249.4786     -1.1228          -7.8977   3260.0546     -1.1433
          3       6.1061      1.2760   3196.1688           6.1105      1.2506   3206.6045
          (    3211.3257     64.3607      0.6125 ) (    3221.9339     64.1853      0.6192 )
   53     1    2813.5899     -3.2235     -5.2749        2824.4032     -3.2081     -5.2690
          2      -5.3095   2849.2569    -19.3426          -5.2826   2859.8329    -19.3632
          3      16.9863     -1.3256   2836.8437          16.9907     -1.3510   2847.2794
          (    2833.2302     44.0336      0.1212 ) (    2843.8385     43.7983      0.1315 )
   54     1    2805.0193     -2.7638     -1.7463        2815.8325     -2.7485     -1.7405
          2      -2.4624   2852.8439     -3.4748          -2.4355   2863.4199     -3.4953
          3      17.8531      3.4617   2814.7782          17.8576      3.4363   2825.2139
          (    2824.2138     52.6079      0.2821 ) (    2834.8221     52.4631      0.2874 )
   55     1    2842.0991     -1.9855     17.7179        2852.9124     -1.9701     17.7237
          2      -2.4469   2829.9138     -3.0285          -2.4199   2840.4898     -3.0490
          3      -1.0164     -2.1755   2828.8585          -1.0120     -2.2009   2839.2942
          (    2833.6238     22.2768      0.5274 ) (    2844.2321     22.5292      0.5215 )
   56     1    2808.4098      0.0534      6.6947        2819.2230      0.0688      6.7005
          2      -2.6217   2881.0698     14.5577          -2.5948   2891.6458     14.5372
          3     -20.1150      9.8911   2840.8996         -20.1106      9.8658   2851.3353
          (    2843.4597     77.5601      0.1842 ) (    2854.0680     77.3127      0.1900 )
   57     1    3702.8203      1.9721     30.0808        3713.6335      1.9874     30.0866
          2      -5.9539   3667.6105     -0.0415          -5.9270   3678.1864     -0.0620
          3       2.7852     -3.5983   3673.4922           2.7896     -3.6237   3683.9278
          (    3681.3076     44.6142      0.9037 ) (    3691.9159     44.8855      0.8993 )
   58     1    3705.2242      0.1970    -24.2827        3716.0374      0.2124    -24.2769
          2      -4.4468   3657.9261     -6.7868          -4.4198   3668.5020     -6.8073
          3       1.9396     -5.9652   3694.2999           1.9440     -5.9906   3704.7356
          (    3685.8167     55.7477     -0.1556 ) (    3696.4250     55.8829     -0.1524 )
   59     1    3720.5239      3.3956     31.2634        3731.3372      3.4110     31.2692
          2      -3.3987   3651.9620      4.6385          -3.3718   3662.5380      4.6180
          3       8.2313     -0.7369   3691.2678           8.2357     -0.7623   3701.7034
          (    3687.9179     78.6316      0.2478 ) (    3698.5262     78.7942      0.2512 )
   60     1    3724.6980     -2.7914    -23.7790        3735.5112     -2.7760    -23.7732
          2      -4.3916   3702.5280     -7.0270          -4.3647   3713.1040     -7.0475
          3      -0.6304     -1.2095   3682.5868          -0.6260     -1.2349   3693.0225
          (    3703.2709     49.9025     -0.0017 ) (    3713.8792     50.2196     -0.0001 )
```

The susceptibility's mean is -1066.8. For a cell of 1794.9 Å³ that is -0.987×10⁻⁶ by volume, so the sample's own field adds −(8π/3) × (-0.987) = 8.27 ppm. Atom 1's tensor without that term has the diagonal 772.37, 1002.82, 788.21, whose mean is 854.46. With the term, and averaged over like atoms, Cl1 has 862.73 ppm. Like atoms differ by at most 0.00 ppm before they are averaged.

| Site | σ₁₁ | σ₂₂ | σ₃₃ | Isotropic |
| --- | --- | --- | --- | --- |
| Cl1 | 777.6 | 798.2 | 1012.5 | 862.7 |
| Cl2 | 777.0 | 788.1 | 1012.7 | 859.3 |
| Cl3 | 773.9 | 833.4 | 1015.1 | 874.1 |
| Cl4 | 831.0 | 957.2 | 982.9 | 923.7 |
| Cl5 | 807.6 | 881.6 | 958.2 | 882.4 |
| Cl6 | 832.0 | 850.6 | 960.2 | 880.9 |
| Cl7 | 767.1 | 819.1 | 973.7 | 853.3 |
| Cl8 | 810.2 | 851.9 | 954.5 | 872.2 |
| Cl9 | 753.5 | 776.4 | 965.8 | 831.9 |
| Cl10 | 826.7 | 952.8 | 998.5 | 926.0 |
| Cl11 | 784.1 | 804.6 | 1005.3 | 864.6 |
| Cl12 | 781.4 | 807.8 | 1010.6 | 866.6 |
| Cl13 | 760.3 | 806.1 | 945.6 | 837.3 |
| Cl14 | 760.1 | 804.2 | 954.0 | 839.5 |
| Cl15 | 778.8 | 876.4 | 960.7 | 872.0 |
| Cl16 | 787.9 | 842.0 | 961.4 | 863.8 |
| Cl17 | 752.7 | 763.6 | 954.9 | 823.7 |
| Cl18 | 796.7 | 849.4 | 942.0 | 862.7 |
| Cl19 | 809.2 | 866.4 | 987.0 | 887.5 |
| Cl20 | 788.1 | 844.2 | 985.9 | 872.7 |
| Cl21 | 776.8 | 828.5 | 1014.5 | 873.2 |
| Cl22 | 753.2 | 781.4 | 976.2 | 836.9 |
| Cl23 | 806.9 | 884.4 | 952.6 | 881.3 |
| Cl24 | 790.0 | 888.1 | 958.0 | 878.7 |
| Cl25 | 788.7 | 817.3 | 966.2 | 857.4 |
| Cl26 | 808.1 | 888.1 | 964.9 | 887.1 |
| Cl27 | 810.1 | 963.3 | 992.0 | 921.8 |
| Cl28 | 778.2 | 800.1 | 1017.1 | 865.1 |
| Cl29 | 794.2 | 838.6 | 1008.4 | 880.4 |
| Cl30 | 802.0 | 852.5 | 1005.5 | 886.6 |
| Cl31 | 762.0 | 809.8 | 954.8 | 842.2 |
| Cl32 | 744.5 | 817.4 | 950.0 | 837.3 |
| Cl33 | 748.2 | 760.4 | 955.3 | 821.3 |
| Cl34 | 746.4 | 755.3 | 965.8 | 822.5 |
| Cl35 | 747.5 | 762.2 | 961.8 | 823.8 |
| Cl36 | 838.3 | 873.3 | 967.2 | 892.9 |
| Ca1 | 1057.0 | 1070.0 | 1080.6 | 1069.2 |
| Ca2 | 1055.4 | 1080.2 | 1093.4 | 1076.4 |
| Ca3 | 1070.5 | 1074.7 | 1079.9 | 1075.0 |
| Ca4 | 1066.2 | 1071.3 | 1082.1 | 1073.2 |
| Rb1 | 3196.2 | 3221.5 | 3270.0 | 3229.2 |
| Rb2 | 3181.1 | 3232.2 | 3255.0 | 3222.8 |
| Rb3 | 3166.0 | 3221.8 | 3249.5 | 3212.4 |
| Rb4 | 3205.8 | 3219.5 | 3259.9 | 3228.4 |
| Rb5 | 3184.8 | 3205.0 | 3263.3 | 3217.7 |
| Rb6 | 3184.9 | 3202.7 | 3258.4 | 3215.3 |
| Rb7 | 3188.2 | 3233.7 | 3249.5 | 3223.8 |
| Rb8 | 3200.6 | 3224.0 | 3271.7 | 3232.1 |
| Rb9 | 3176.3 | 3214.7 | 3262.4 | 3217.8 |
| Rb10 | 3212.0 | 3219.8 | 3259.2 | 3230.3 |
| Rb11 | 3193.8 | 3200.2 | 3257.4 | 3217.1 |
| Rb12 | 3194.1 | 3206.3 | 3258.4 | 3219.6 |
| Sr1 | 2820.5 | 2839.6 | 2864.4 | 2841.5 |
| Sr2 | 2808.7 | 2827.4 | 2861.3 | 2832.5 |
| Sr3 | 2832.6 | 2838.0 | 2855.1 | 2841.9 |
| Sr4 | 2815.4 | 2846.8 | 2892.9 | 2851.7 |
| Cd1 | 3673.9 | 3676.2 | 3718.7 | 3689.6 |
| Cd2 | 3664.8 | 3696.9 | 3720.6 | 3694.1 |
| Cd3 | 3660.2 | 3689.6 | 3738.8 | 3696.2 |
| Cd4 | 3686.4 | 3711.6 | 3736.6 | 3711.5 |

| Site | Atoms | Isotropic shielding (ppm) | Span (ppm) | Skew |
| --- | --- | --- | --- | --- |
| Cl1 | 1 | 875.6 ± 12.9 | 215.6 ± 19.3 | +0.57 |
| Cl2 | 1 | 869.5 ± 10.3 | 217.7 ± 18.1 | +0.69 |
| Cl3 | 1 | 860.4 ± 13.7 | 220.0 ± 21.3 | +0.96 |
| Cl4 | 1 | 871.2 ± 52.5 | 138.8 ± 13.1 | +0.51 |
| Cl5 | 1 | 855.3 ± 27.1 | 174.2 ± 23.6 | +0.88 |
| Cl6 | 1 | 847.1 ± 33.8 | 200.1 ± 71.9 | +0.53 |
| Cl7 | 1 | 836.4 ± 16.9 | 215.1 ± 8.5 | +0.71 |
| Cl8 | 1 | 845.6 ± 26.6 | 197.3 ± 53.0 | +0.64 |
| Cl9 | 1 | 831.8 ± 0.1 | 213.6 ± 1.4 | +0.92 |
| Cl10 | 1 | 892.9 ± 33.1 | 137.4 ± 34.4 | +0.99 |
| Cl11 | 1 | 873.7 ± 9.1 | 192.2 ± 29.0 | +0.84 |
| Cl12 | 1 | 875.5 ± 8.9 | 202.0 ± 27.2 | +0.73 |
| Cl13 | 1 | 823.1 ± 14.2 | 198.7 ± 13.3 | +0.93 |
| Cl14 | 1 | 823.9 ± 15.6 | 213.1 ± 19.1 | +0.90 |
| Cl15 | 1 | 846.1 ± 25.9 | 172.4 ± 9.5 | +0.77 |
| Cl16 | 1 | 844.0 ± 19.8 | 190.7 ± 17.2 | +0.68 |
| Cl17 | 1 | 828.5 ± 4.8 | 191.0 ± 11.3 | +0.96 |
| Cl18 | 1 | 841.2 ± 21.5 | 184.4 ± 39.1 | +0.76 |
| Cl19 | 1 | 873.9 ± 13.7 | 158.7 ± 19.1 | +0.94 |
| Cl20 | 1 | 862.1 ± 10.6 | 178.0 ± 19.8 | +0.88 |
| Cl21 | 1 | 859.7 ± 13.6 | 219.5 ± 18.2 | +0.99 |
| Cl22 | 1 | 834.7 ± 2.2 | 215.5 ± 7.5 | +0.91 |
| Cl23 | 1 | 854.0 ± 27.3 | 165.8 ± 20.1 | +0.91 |
| Cl24 | 1 | 850.1 ± 28.5 | 182.2 ± 14.2 | +0.98 |
| Cl25 | 1 | 838.0 ± 19.4 | 214.4 ± 36.8 | +0.58 |
| Cl26 | 1 | 856.0 ± 31.1 | 184.6 ± 27.8 | +0.85 |
| Cl27 | 1 | 868.9 ± 52.9 | 144.8 ± 37.1 | +0.55 |
| Cl28 | 1 | 882.3 ± 17.2 | 206.8 ± 32.0 | +0.60 |
| Cl29 | 1 | 870.6 ± 9.8 | 193.9 ± 20.3 | +0.92 |
| Cl30 | 1 | 873.5 ± 13.1 | 188.8 ± 14.7 | +0.81 |
| Cl31 | 1 | 831.5 ± 10.7 | 204.6 ± 11.8 | +0.94 |
| Cl32 | 1 | 822.7 ± 14.6 | 210.0 ± 4.6 | +0.93 |
| Cl33 | 1 | 827.4 ± 6.1 | 198.9 ± 8.3 | +0.94 |
| Cl34 | 1 | 825.3 ± 2.8 | 207.6 ± 11.7 | +0.93 |
| Cl35 | 1 | 827.2 ± 3.4 | 205.6 ± 8.6 | +0.89 |
| Cl36 | 1 | 860.2 ± 32.7 | 187.8 ± 59.0 | +0.65 |
| Ca1 | 1 | 1066.7 ± 2.5 | 31.8 ± 8.2 | -0.48 |
| Ca2 | 1 | 1086.3 ± 9.9 | 82.8 ± 44.9 | +0.66 |
| Ca3 | 1 | 1074.1 ± 0.9 | 10.9 ± 1.5 | -0.23 |
| Ca4 | 1 | 1070.6 ± 2.6 | 25.8 ± 9.8 | +0.49 |
| Rb1 | 1 | 3227.3 ± 1.9 | 57.1 ± 16.8 | -0.12 |
| Rb2 | 1 | 3224.8 ± 2.1 | 34.8 ± 39.2 | +0.09 |
| Rb3 | 1 | 3215.5 ± 3.0 | 50.1 ± 33.4 | +0.01 |
| Rb4 | 1 | 3227.1 ± 1.4 | 36.2 ± 17.9 | +0.59 |
| Rb5 | 1 | 3216.3 ± 1.4 | 62.1 ± 16.4 | +0.64 |
| Rb6 | 1 | 3213.9 ± 1.5 | 56.2 ± 17.2 | +0.79 |
| Rb7 | 1 | 3225.9 ± 2.1 | 25.8 ± 35.6 | -0.07 |
| Rb8 | 1 | 3230.5 ± 1.6 | 53.5 ± 17.6 | -0.13 |
| Rb9 | 1 | 3218.7 ± 0.9 | 69.9 ± 16.1 | -0.22 |
| Rb10 | 1 | 3228.2 ± 2.1 | 36.0 ± 11.2 | +0.41 |
| Rb11 | 1 | 3214.9 ± 2.2 | 53.9 ± 9.7 | +0.66 |
| Rb12 | 1 | 3218.0 ± 1.6 | 47.6 ± 16.7 | +0.68 |
| Sr1 | 1 | 2864.5 ± 23.0 | 129.2 ± 85.3 | +0.66 |
| Sr2 | 1 | 2839.5 ± 7.0 | 62.2 ± 9.6 | -0.08 |
| Sr3 | 1 | 2838.3 ± 3.6 | 36.7 ± 14.2 | -0.33 |
| Sr4 | 1 | 2851.3 ± 0.4 | 79.0 ± 1.6 | +0.07 |
| Cd1 | 1 | 3677.6 ± 11.9 | 80.8 ± 36.0 | +0.33 |
| Cd2 | 1 | 3679.3 ± 14.7 | 100.1 ± 44.3 | -0.41 |
| Cd3 | 1 | 3684.1 ± 12.0 | 114.0 ± 35.4 | -0.09 |
| Cd4 | 1 | 3714.0 ± 2.5 | 41.0 ± 9.1 | +0.60 |

### Rb3SrCaCdCl9, polymorph F4, ordering F4-1518

Within 0.02 Å its space group is P1, and its cell of 60 atoms has these vectors in Å, which fix x, y and z: a₁ = (10.4951, 0.0000, 0.0000); a₂ = (5.2118, 10.8458, 0.0000); a₃ = (5.0971, 0.0961, 15.7800). Each atom's number in VASP's tables for this cell (a supercell has its own), its site and its fractional coordinates are:

```
  1 Cl1   0.67308 0.99630 0.17350
  2 Cl2   0.50307 0.98873 0.48270
  3 Cl3   0.33753 0.98698 0.84611
  4 Cl4   0.19845 0.24917 0.00375
  5 Cl5   0.27548 0.23891 0.20820
  6 Cl6   0.92669 0.24127 0.89290
  7 Cl7   0.24004 0.21902 0.65980
  8 Cl8   0.16159 0.25934 0.43963
  9 Cl9   0.52760 0.25364 0.33187
 10 Cl10  0.06098 0.51066 0.84672
 11 Cl11  0.41804 0.50193 0.16558
 12 Cl12  0.25582 0.48551 0.50895
 13 Cl13  0.83983 0.77141 0.53526
 14 Cl14  0.06533 0.73795 0.13404
 15 Cl15  0.09187 0.72856 0.67695
 16 Cl16  0.82361 0.76024 0.99939
 17 Cl17  0.16308 0.75059 0.32346
 18 Cl18  0.71783 0.73788 0.80611
 19 Cl19  0.16487 0.99118 0.16130
 20 Cl20  0.04970 0.99632 0.50434
 21 Cl21  0.81835 0.98709 0.82358
 22 Cl22  0.54611 0.24415 0.00638
 23 Cl23  0.80945 0.25254 0.12416
 24 Cl24  0.47550 0.26197 0.77126
 25 Cl25  0.87481 0.26012 0.67081
 26 Cl26  0.61383 0.22783 0.54114
 27 Cl27  0.89562 0.24504 0.32772
 28 Cl28  0.55733 0.51305 0.83233
 29 Cl29  0.91572 0.49763 0.16276
 30 Cl30  0.75738 0.51336 0.51310
 31 Cl31  0.42490 0.72149 0.46049
 32 Cl32  0.52125 0.75386 0.19248
 33 Cl33  0.48430 0.76779 0.66682
 34 Cl34  0.41790 0.74089 0.00031
 35 Cl35  0.76995 0.73560 0.33462
 36 Cl36  0.17946 0.76409 0.86410
 37 Ca1   0.38267 0.23831 0.49638
 38 Ca2   0.54115 0.24824 0.16810
 39 Ca3   0.79258 0.74719 0.16807
 40 Ca4   0.04434 0.24470 0.16444
 41 Rb1   0.14680 0.98260 0.68797
 42 Rb2   0.00160 0.98642 0.00919
 43 Rb3   0.33998 0.98897 0.33403
 44 Rb4   0.09787 0.50236 0.31623
 45 Rb5   0.74366 0.51192 0.00012
 46 Rb6   0.92749 0.51369 0.66321
 47 Rb7   0.62141 0.98912 0.67619
 48 Rb8   0.48995 0.98552 0.01259
 49 Rb9   0.82875 0.99279 0.33384
 50 Rb10  0.59626 0.49910 0.31627
 51 Rb11  0.24817 0.51121 0.99451
 52 Rb12  0.43595 0.51099 0.65258
 53 Sr1   0.20222 0.24994 0.83311
 54 Sr2   0.13284 0.74378 0.49940
 55 Sr3   0.69892 0.24915 0.83483
 56 Sr4   0.88334 0.25224 0.50021
 57 Cd1   0.29265 0.74688 0.16234
 58 Cd2   0.94781 0.74968 0.83646
 59 Cd3   0.45052 0.74948 0.83313
 60 Cd4   0.62783 0.75100 0.49926
```

| Site | Atoms in the cell | Neighbours (within 1.2 times either atom's nearest, as they are or scaled by covalent radii, with no atom but hydrogen between; a cation among anions lists only those) |
| --- | --- | --- |
| Cl1 | 1 | 2 Ca at 2.70–2.74 Å; 4 Rb at 3.51–3.78 Å |
| Cl2 | 1 | 1 Cd at 2.59 Å; 1 Ca at 2.72 Å; 3 Rb at 3.41–3.78 Å |
| Cl3 | 1 | 1 Cd at 2.59 Å; 1 Sr at 2.86 Å; 4 Rb at 3.42–3.77 Å |
| Cl4 | 1 | 1 Ca at 2.67 Å; 1 Sr at 2.82 Å; 2 Rb at 3.34–3.39 Å |
| Cl5 | 1 | 2 Ca at 2.71 Å; 2 Rb at 3.34–3.35 Å |
| Cl6 | 1 | 2 Sr at 2.80 Å; 2 Rb at 3.31–3.40 Å |
| Cl7 | 1 | 1 Ca at 2.70 Å; 1 Sr at 2.83 Å; 3 Rb at 3.32–3.82 Å |
| Cl8 | 1 | 1 Ca at 2.66 Å; 1 Sr at 2.82 Å; 2 Rb at 3.27–3.38 Å |
| Cl9 | 1 | 2 Ca at 2.68–2.71 Å; 2 Rb at 3.29–3.36 Å |
| Cl10 | 1 | 1 Cd at 2.60 Å; 1 Sr at 2.84 Å; 3 Rb at 3.51–3.71 Å |
| Cl11 | 1 | 1 Cd at 2.66 Å; 1 Ca at 2.75 Å; 4 Rb at 3.52–3.75 Å |
| Cl12 | 1 | 1 Ca at 2.69 Å; 1 Sr at 2.80 Å; 2 Rb at 3.51–3.58 Å |
| Cl13 | 1 | 1 Cd at 2.59 Å; 1 Sr at 2.82 Å; 2 Rb at 3.28–3.45 Å; 1 Rb at 3.97 Å |
| Cl14 | 1 | 1 Cd at 2.62 Å; 1 Ca at 2.70 Å; 2 Rb at 3.31–3.33 Å; 1 Rb at 3.83 Å |
| Cl15 | 1 | 1 Cd at 2.60 Å; 1 Sr at 2.83 Å; 2 Rb at 3.36–3.38 Å; 1 Rb at 3.74 Å |
| Cl16 | 1 | 1 Cd at 2.61 Å; 1 Ca at 2.71 Å; 2 Rb at 3.34–3.43 Å; 1 Rb at 3.95 Å |
| Cl17 | 1 | 1 Cd at 2.60 Å; 1 Sr at 2.83 Å; 2 Rb at 3.37–3.43 Å |
| Cl18 | 1 | 2 Cd at 2.65–2.68 Å; 2 Rb at 3.34–3.42 Å; 1 Rb at 3.91 Å |
| Cl19 | 1 | 1 Cd at 2.65 Å; 1 Ca at 2.75 Å; 4 Rb at 3.48–3.84 Å |
| Cl20 | 1 | 2 Sr at 2.78–2.81 Å; 2 Rb at 3.44–3.46 Å |
| Cl21 | 1 | 1 Cd at 2.59 Å; 1 Sr at 2.85 Å; 3 Rb at 3.47–3.89 Å |
| Cl22 | 1 | 1 Ca at 2.67 Å; 1 Sr at 2.81 Å; 2 Rb at 3.39–3.41 Å |
| Cl23 | 1 | 2 Ca at 2.70 Å; 2 Rb at 3.42 Å |
| Cl24 | 1 | 2 Sr at 2.79 Å; 2 Rb at 3.29–3.35 Å |
| Cl25 | 1 | 2 Sr at 2.80–2.82 Å; 2 Rb at 3.31–3.37 Å |
| Cl26 | 1 | 1 Ca at 2.70 Å; 1 Sr at 2.83 Å; 2 Rb at 3.38–3.55 Å |
| Cl27 | 1 | 1 Ca at 2.68 Å; 1 Sr at 2.84 Å; 2 Rb at 3.34–3.38 Å |
| Cl28 | 1 | 1 Cd at 2.57 Å; 1 Sr at 2.86 Å; 3 Rb at 3.53–3.86 Å |
| Cl29 | 1 | 2 Ca at 2.71–2.74 Å; 4 Rb at 3.53–3.79 Å |
| Cl30 | 1 | 1 Cd at 2.59 Å; 1 Sr at 2.84 Å; 2 Rb at 3.46–3.48 Å |
| Cl31 | 1 | 1 Cd at 2.58 Å; 1 Sr at 2.83 Å; 3 Rb at 3.33–3.78 Å |
| Cl32 | 1 | 1 Cd at 2.63 Å; 1 Ca at 2.72 Å; 2 Rb at 3.38–3.40 Å; 1 Rb at 3.78 Å |
| Cl33 | 1 | 2 Cd at 2.66–2.71 Å; 3 Rb at 3.30–3.57 Å |
| Cl34 | 1 | 2 Cd at 2.60–2.68 Å; 2 Rb at 3.33–3.39 Å; 1 Rb at 3.91 Å |
| Cl35 | 1 | 1 Cd at 2.67 Å; 1 Ca at 2.69 Å; 2 Rb at 3.32–3.41 Å |
| Cl36 | 1 | 2 Cd at 2.66–2.69 Å; 3 Rb at 3.34–3.64 Å |
| Ca1 | 1 | 6 Cl at 2.66–2.72 Å |
| Ca2 | 1 | 6 Cl at 2.67–2.75 Å |
| Ca3 | 1 | 6 Cl at 2.69–2.72 Å |
| Ca4 | 1 | 6 Cl at 2.67–2.75 Å |
| Rb1 | 1 | 8 Cl at 3.30–3.77 Å |
| Rb2 | 1 | 8 Cl at 3.31–3.95 Å |
| Rb3 | 1 | 8 Cl at 3.35–3.84 Å |
| Rb4 | 1 | 7 Cl at 3.27–3.83 Å |
| Rb5 | 1 | 9 Cl at 3.33–3.91 Å |
| Rb6 | 1 | 8 Cl at 3.31–3.74 Å |
| Rb7 | 1 | 9 Cl at 3.28–3.82 Å |
| Rb8 | 1 | 9 Cl at 3.34–3.89 Å |
| Rb9 | 1 | 8 Cl at 3.36–3.97 Å |
| Rb10 | 1 | 6 Cl at 3.29–3.54 Å |
| Rb11 | 1 | 9 Cl at 3.31–3.91 Å |
| Rb12 | 1 | 8 Cl at 3.29–3.78 Å |
| Sr1 | 1 | 6 Cl at 2.79–2.86 Å |
| Sr2 | 1 | 6 Cl at 2.78–2.83 Å |
| Sr3 | 1 | 6 Cl at 2.79–2.86 Å |
| Sr4 | 1 | 6 Cl at 2.81–2.84 Å |
| Cd1 | 1 | 6 Cl at 2.60–2.66 Å |
| Cd2 | 1 | 6 Cl at 2.59–2.69 Å |
| Cd3 | 1 | 6 Cl at 2.57–2.68 Å |
| Cd4 | 1 | 6 Cl at 2.58–2.71 Å |

The main mesh makes the crystal repeat after at least 12 Å, with 2 k-points. On it r²SCAN-L's least direct gap is 4.54 eV. VASP's susceptibility, in 10⁻⁶ cm³ per mole of cells, and its tensors, in ppm, are:

```
Approximate magnetic susceptibility, vGv (10^-6 cm^3/mole)
     1      -1070.883746         -0.671005          1.150526
     2         -0.102093      -1080.695542          0.043353
     3          0.447320          0.055818      -1042.688865

CSA tensor (J. Mason, Solid State Nucl. Magn. Reson. 2, 285 (1993))
  for chemical shielding  (including the isotropic core contribution)
  BDIR labels direction of applied magnetic field (i.e. B0)
  For BDIR==1, B0 along x-axis, etc.
  Induced field listed along cartesian directions for each BDIR
 ------------------------------------------------------------------------------------------
                 EXCLUDING G=0 CONTRIBUTION              INCLUDING G=0 CONTRIBUTION
 ------------------------------------------------------------------------------------------
  ion  BDIR            X           Y           Z                X           Y           Z
          (   iso_shield        span        skew ) (   iso_shield        span        skew )
 ------------------------------------------------------------------------------------------
    1     1     786.8702     -3.5680      6.6749         797.5673     -3.5521      6.6551
          2      -7.7828    977.7711     -2.2629          -7.7831    988.5519     -2.2579
          3       7.2183     -0.8931    820.4546           7.2070     -0.8992    830.8486
          (     861.6986    192.6137      0.6216 ) (     872.3226    192.7018      0.6248 )
    2     1     805.6902     -4.9105      7.3325         816.3873     -4.8946      7.3127
          2      -8.5791    969.9151     -4.5723          -8.5795    980.6960     -4.5672
          3       4.7730     -0.3276    799.9495           4.7618     -0.3337    810.3435
          (     858.5183    174.1273      0.8495 ) (     869.1423    174.4127      0.8485 )
    3     1     790.4724     -4.2929     -4.0056         801.1695     -4.2770     -4.0253
          2      -2.5985    971.2495     -2.0239          -2.5988    982.0303     -2.0189
          3     -10.3319     11.5394    840.4733         -10.3431     11.5332    850.8673
          (     867.3984    182.0751      0.4304 ) (     878.0224    182.1677      0.4338 )
    4     1     753.4541     -2.7228     -0.7812         764.1513     -2.7069     -0.8009
          2      -4.3442    738.9258     -1.7470          -4.3445    749.7067     -1.7420
          3      -3.7159     -3.1143    944.5690          -3.7271     -3.1205    954.9630
          (     812.3163    206.5512      0.8433 ) (     822.9403    206.1659      0.8438 )
    5     1     937.5060      1.1570      2.3543         948.2031      1.1729      2.3346
          2      -2.3487    760.4652     -0.0038          -2.3491    771.2461      0.0013
          3       0.7222     -0.2765    745.0307           0.7110     -0.2827    755.4248
          (     814.3340    192.5030      0.8395 ) (     824.9580    192.8055      0.8358 )
    6     1     951.1065      0.9107      4.8418         961.8036      0.9266      4.8221
          2      -1.2471    753.0299     -4.6965          -1.2474    763.8108     -4.6914
          3       6.7270     -4.9984    757.5527           6.7157     -5.0045    767.9467
          (     820.5630    201.3815      0.8946 ) (     831.1870    201.4141      0.8961 )
    7     1     769.0457      5.7239      3.8761         779.7428      5.7398      3.8564
          2       1.9880    749.6777     -0.5330           1.9877    760.4585     -0.5280
          3       1.0489      1.9923    954.0807           1.0377      1.9862    964.4748
          (     824.2680    205.1786      0.7971 ) (     834.8920    204.7973      0.7975 )
    8     1     941.2330     -6.6656      2.0306         951.9302     -6.6497      2.0108
          2      -6.0913    731.7333     -6.8130          -6.0916    742.5142     -6.8079
          3       6.3844     -8.0821    755.9153           6.3732     -8.0882    766.3094
          (     809.6272    212.0276      0.7327 ) (     820.2512    211.9709      0.7357 )
    9     1     751.2569      1.3470     -2.4136         761.9541      1.3629     -2.4333
          2       1.4642    763.9454     -5.3300           1.4639    774.7262     -5.3250
          3      -2.8785     -4.4229    938.8253          -2.8897     -4.4290    949.2193
          (     818.0092    187.9202      0.8630 ) (     828.6332    187.6190      0.8619 )
   10     1     765.6836    -12.7021      1.1257         776.3808    -12.6862      1.1060
          2     -11.9485    983.8910     -5.4913         -11.9488    994.6718     -5.4862
          3       1.4288     -7.5340    811.7656           1.4176     -7.5402    822.1596
          (     853.7801    219.8628      0.5764 ) (     864.4041    219.9431      0.5794 )
   11     1     801.0354     -8.2336     -1.5212         811.7326     -8.2177     -1.5409
          2      -9.3652    971.0433     -5.1276          -9.3656    981.8242     -5.1226
          3      -8.9861     -1.3467    801.5406          -8.9974     -1.3528    811.9347
          (     857.8731    175.9458      0.8765 ) (     868.4971    176.1841      0.8766 )
   12     1     788.7818      7.3583     -1.3190         799.4789      7.3743     -1.3388
          2     -11.7405    989.1165      3.2274         -11.7409    999.8973      3.2324
          3       3.8911      7.7551    821.0656           3.8798      7.7489    831.4597
          (     866.3213    200.6172      0.6786 ) (     876.9453    200.6993      0.6817 )
   13     1     965.9375    -14.3864      2.2969         976.6347    -14.3705      2.2771
          2     -15.2795    784.0277      1.7993         -15.2798    794.8085      1.8043
          3      -9.7100      3.2551    777.3440          -9.7213      3.2490    787.7380
          (     842.4364    190.7321      0.9254 ) (     853.0604    190.9941      0.9223 )
   14     1     949.9576     -9.6852     -4.1458         960.6547     -9.6693     -4.1655
          2      -5.6967    760.0163      2.8959          -5.6971    770.7971      2.9009
          3     -14.0010      2.6206    786.2063         -14.0123      2.6145    796.6003
          (     832.0600    191.2923      0.7237 ) (     842.6841    191.2115      0.7276 )
   15     1     794.6179    -21.3320      2.5031         805.3151    -21.3161      2.4833
          2     -17.8603    781.1995      3.6710         -17.8607    791.9803      3.6761
          3      -3.6387     -2.8989    975.3359          -3.6500     -2.9050    985.7300
          (     850.3844    208.1429      0.6020 ) (     861.0084    207.7772      0.6017 )
   16     1     788.8149    -31.2421     10.2593         799.5120    -31.2262     10.2395
          2     -15.3417    804.0757     -1.9099         -15.3421    814.8565     -1.9048
          3       4.4165    -11.5168    976.4127           4.4053    -11.5229    986.8068
          (     856.4344    205.1247      0.5278 ) (     867.0584    204.7854      0.5269 )
   17     1     778.9147     -7.4246      9.4924         789.6118     -7.4087      9.4727
          2      -4.1651    778.8051      0.7006          -4.1655    789.5860      0.7056
          3       1.4802      1.4437    976.8816           1.4690      1.4376    987.2756
          (     844.8671    204.0782      0.8859 ) (     855.4911    203.7247      0.8858 )
   18     1     962.8235    -23.6303      7.4632         973.5206    -23.6144      7.4434
          2      -9.0327    824.4944      1.7701          -9.0331    835.2752      1.7751
          3       0.3519      1.9890    805.1931           0.3406      1.9829    815.5871
          (     864.1703    160.0028      0.7739 ) (     874.7943    160.2966      0.7697 )
   19     1     800.6958     -5.5892     -3.8919         811.3930     -5.5733     -3.9116
          2      -7.0769    973.9408      2.1254          -7.0772    984.7216      2.1304
          3      -6.4333     -0.6191    809.7738          -6.4445     -0.6252    820.1678
          (     861.4701    175.9872      0.8426 ) (     872.0941    176.1320      0.8447 )
   20     1     762.9682      0.6733     11.9997         773.6654      0.6892     11.9799
          2      -4.5049    989.8556     -4.6547          -4.5052   1000.6365     -4.6497
          3      17.2350      4.2367    832.5589          17.2238      4.2305    842.9529
          (     861.7942    229.8646      0.3431 ) (     872.4183    229.9539      0.3459 )
   21     1     803.2078     -3.1608     -3.8285         813.9049     -3.1448     -3.8482
          2      -6.9160    990.0792     -1.2834          -6.9164   1000.8601     -1.2783
          3      -5.2924     -4.0118    807.8673          -5.3036     -4.0179    818.2613
          (     867.0514    190.0034      0.8904 ) (     877.6754    190.1840      0.8916 )
   22     1     751.1675      1.2489     -7.9919         761.8646      1.2649     -8.0116
          2      -1.9352    747.6642      0.3296          -1.9356    758.4450      0.3347
          3      -2.9643     -0.3859    954.6834          -2.9756     -0.3921    965.0775
          (     817.8384    207.2014      0.9669 ) (     828.4624    206.8150      0.9677 )
   23     1     952.1757     -2.8244     -1.5167         962.8729     -2.8084     -1.5365
          2      -4.6445    750.7564      0.2400          -4.6449    761.5373      0.2451
          3      -0.2947      0.9320    763.7857          -0.3060      0.9259    774.1798
          (     822.2393    201.5869      0.8696 ) (     832.8633    201.5035      0.8734 )
   24     1     951.2958      3.8780     -1.4440         961.9930      3.8939     -1.4637
          2      -2.8945    734.1358     -5.1474          -2.8948    744.9166     -5.1423
          3      -1.9565     -6.1700    757.8979          -1.9678     -6.1762    768.2919
          (     814.4432    218.4551      0.7592 ) (     825.0672    218.3910      0.7623 )
   25     1     766.8363     -0.2213    -14.3893         777.5334     -0.2054    -14.4090
          2      -2.1163    738.1903     -6.1297          -2.1166    748.9711     -6.1247
          3     -15.9196     -3.8665    947.8077         -15.9308     -3.8726    958.2018
          (     817.6114    211.1941      0.7379 ) (     828.2354    210.8120      0.7382 )
   26     1     974.1619      8.2149     -3.1925         984.8590      8.2309     -3.2123
          2       0.7902    758.7996     -5.8859           0.7898    769.5804     -5.8808
          3      -6.3332     -5.9911    767.9842          -6.3445     -5.9973    778.3782
          (     833.6485    218.5043      0.8642 ) (     844.2725    218.4975      0.8663 )
   27     1     756.1687     -1.9692      7.3801         766.8658     -1.9533      7.3603
          2      -5.2554    772.1485     -0.3392          -5.2558    782.9293     -0.3341
          3       4.4512      0.8935    954.1943           4.4399      0.8874    964.5884
          (     827.5038    199.1525      0.8222 ) (     838.1278    198.8413      0.8212 )
   28     1     804.0241      4.2074     -5.3500         814.7212      4.2233     -5.3697
          2      -2.4958    987.1441      1.7259          -2.4962    997.9249      1.7310
          3       3.5026      7.1112    856.0985           3.4914      7.1051    866.4925
          (     882.4222    183.2937      0.4330 ) (     893.0462    183.3777      0.4365 )
   29     1     797.4467      5.0504      1.7695         808.1439      5.0664      1.7498
          2      -7.6806    974.8658      2.8394          -7.6809    985.6466      2.8444
          3       8.1597      7.1514    824.3539           8.1484      7.1452    834.7479
          (     865.5555    178.5055      0.6800 ) (     876.1795    178.5927      0.6835 )
   30     1     800.3342    -15.0880      9.0084         811.0313    -15.0721      8.9887
          2     -17.0333    979.1702     -4.6788         -17.0336    989.9511     -4.6737
          3       2.9510      1.4579    768.1268           2.9397      1.4518    778.5209
          (     849.2104    213.5778      0.6917 ) (     859.8344    213.9474      0.6897 )
   31     1     966.3903    -17.5509      7.1076         977.0875    -17.5350      7.0879
          2     -12.0641    788.0699      6.5767         -12.0644    798.8507      6.5817
          3       1.7977      4.4689    802.3308           1.7864      4.4627    812.7248
          (     852.2637    182.8418      0.7883 ) (     862.8877    182.7950      0.7916 )
   32     1     965.2007    -13.6424     -0.0473         975.8979    -13.6264     -0.0671
          2      -5.8989    794.7075      3.4862          -5.8992    805.4884      3.4913
          3      -3.7185      3.6987    797.4864          -3.7298      3.6925    807.8804
          (     852.4649    173.8324      0.9113 ) (     863.0889    173.8612      0.9132 )
   33     1     830.5112    -38.0606    -11.4399         841.2084    -38.0447    -11.4597
          2     -20.7342    824.8764      7.4252         -20.7345    835.6572      7.4302
          3      -7.2855     11.6898    961.2001          -7.2968     11.6837    971.5942
          (     872.1959    164.7342      0.3034 ) (     882.8199    164.3854      0.3023 )
   34     1     819.6764    -22.0918     -1.4841         830.3735    -22.0759     -1.5038
          2     -20.7604    809.8839      2.7175         -20.7607    820.6647      2.7225
          3      -2.4920      6.3307    959.4568          -2.5032      6.3246    969.8508
          (     863.0057    166.8742      0.4747 ) (     873.6297    166.5131      0.4739 )
   35     1     768.2717     -6.2800      2.3921         778.9688     -6.2641      2.3723
          2     -11.7875    751.8666      4.0838         -11.7879    762.6475      4.0888
          3      -2.0845      3.8688    958.4312          -2.0957      3.8627    968.8252
          (     826.1898    210.7055      0.7679 ) (     836.8138    210.3267      0.7681 )
   36     1     956.1291    -16.4113     -0.0130         966.8263    -16.3954     -0.0327
          2      -4.3552    807.3908     10.3445          -4.3555    818.1717     10.3495
          3      -2.4318     10.7895    825.0505          -2.4431     10.7834    835.4446
          (     862.8568    154.9453      0.6409 ) (     873.4808    154.9262      0.6441 )
   37     1    1067.7455     -4.5805      7.3657        1078.4426     -4.5646      7.3460
          2      -3.4359   1054.5063      0.8921          -3.4362   1065.2872      0.8971
          3       1.2068     -2.0137   1060.8036           1.1956     -2.0199   1071.1976
          (    1061.0185     17.3880      0.3462 ) (    1071.6425     17.2540      0.3782 )
   38     1    1068.8745      1.9456      4.8540        1079.5717      1.9615      4.8342
          2       1.3775   1049.3997      0.2649           1.3772   1060.1805      0.2699
          3      11.4548      1.4460   1078.5973          11.4435      1.4398   1088.9914
          (    1065.6238     34.0439      0.1156 ) (    1076.2478     33.7220      0.1157 )
   39     1    1059.4779     -5.3604      2.1012        1070.1750     -5.3444      2.0814
          2      -2.6921   1064.5183     -3.0158          -2.6925   1075.2991     -3.0108
          3      17.5765     -4.6019   1108.3419          17.5652     -4.6080   1118.7360
          (    1077.4460     54.4393      0.6640 ) (    1088.0700     54.1304      0.6604 )
   40     1    1068.0731     -2.7942     -6.5651        1078.7702     -2.7783     -6.5848
          2      -2.0202   1048.1815      0.7347          -2.0206   1058.9624      0.7398
          3     -12.6501      0.3818   1078.9211         -12.6613      0.3756   1089.3152
          (    1065.0586     36.7278      0.1939 ) (    1075.6826     36.4334      0.1971 )
   41     1    3204.1982     -4.0593     -5.6060        3214.8953     -4.0434     -5.6257
          2      -4.2747   3213.5809     -3.8087          -4.2751   3224.3617     -3.8037
          3      -2.8670     -3.5131   3174.6601          -2.8783     -3.5193   3185.0541
          (    3197.4797     41.6427     -0.4382 ) (    3208.1037     42.0072     -0.4402 )
   42     1    3192.1123      4.1129      4.9312        3202.8094      4.1289      4.9115
          2     -12.8514   3232.0870     -5.5168         -12.8518   3242.8679     -5.5117
          3       3.0263     -5.2680   3219.2562           3.0150     -5.2741   3229.6502
          (    3214.4851     43.5365     -0.2061 ) (    3225.1092     43.5670     -0.1936 )
   43     1    3208.9252      2.2911      0.1452        3219.6224      2.3070      0.1255
          2     -12.4216   3216.3994      2.7702         -12.4220   3227.1802      2.7752
          3       2.0322      1.1156   3229.8378           2.0210      1.1095   3240.2319
          (    3218.3875     23.8977     -0.0543 ) (    3229.0115     23.5772     -0.0711 )
   44     1    3193.4016     -5.0521     -7.9017        3204.0987     -5.0361     -7.9214
          2      -8.1551   3236.7980     -9.9855          -8.1554   3247.5789     -9.9804
          3      -6.5388    -10.9744   3179.9641          -6.5501    -10.9806   3190.3581
          (    3203.3879     64.8698      0.3198 ) (    3214.0119     65.1898      0.3167 )
   45     1    3225.1737    -12.1211     -6.5495        3235.8709    -12.1052     -6.5692
          2     -15.2573   3238.5335      0.9290         -15.2576   3249.3143      0.9340
          3      -4.1077      1.2216   3203.8540          -4.1189      1.2155   3214.2481
          (    3222.5204     44.9682      0.3209 ) (    3233.1444     45.3064      0.3126 )
   46     1    3203.8133      9.9855      1.9401        3214.5104     10.0014      1.9203
          2      11.5241   3230.2992     12.9369          11.5237   3241.0800     12.9420
          3       1.7507     13.7649   3218.2196           1.7394     13.7588   3228.6136
          (    3217.4440     42.1637      0.4401 ) (    3228.0680     42.1566      0.4488 )
   47     1    3183.2578      4.9605    -10.3026        3193.9549      4.9765    -10.3223
          2      -6.7878   3222.8097      9.5516          -6.7882   3233.5906      9.5566
          3      -9.5697      5.6542   3208.4216          -9.5809      5.6480   3218.8157
          (    3204.8297     46.9104     -0.2087 ) (    3215.4537     46.9648     -0.2013 )
   48     1    3227.7028     -8.3654     -4.5099        3238.3999     -8.3494     -4.5296
          2      -8.4890   3237.6986      0.4824          -8.4893   3248.4795      0.4874
          3      -3.1283     -1.2730   3188.5063          -3.1396     -1.2792   3198.9003
          (    3217.9692     54.4359     -0.2914 ) (    3228.5932     54.7951     -0.2950 )
   49     1    3237.6808     -3.6788     -3.0509        3248.3779     -3.6628     -3.0707
          2      -2.3616   3247.9918     -0.4763          -2.3620   3258.7726     -0.4713
          3      -0.9083     -0.7604   3202.6042          -0.9195     -0.7665   3212.9982
          (    3229.4256     46.3323     -0.4895 ) (    3240.0496     46.7102     -0.4909 )
   50     1    3190.5484     -2.0751      3.1689        3201.2455     -2.0592      3.1492
          2      -1.7795   3236.6133      8.2602          -1.7799   3247.3942      8.2652
          3       3.3717     10.5042   3198.8978           3.3604     10.4980   3209.2919
          (    3208.6865     49.9966      0.6192 ) (    3219.3105     50.0963      0.6284 )
   51     1    3202.1759     -2.5908     -2.0524        3212.8730     -2.5749     -2.0721
          2      -1.8670   3237.7835      8.0172          -1.8674   3248.5643      8.0222
          3      -0.6327      7.4713   3221.6299          -0.6439      7.4651   3232.0239
          (    3220.5298     39.0701      0.1538 ) (    3231.1538     39.1010      0.1670 )
   52     1    3211.7775     -5.5361     -4.5949        3222.4746     -5.5202     -4.6146
          2      -8.9938   3222.4470    -17.2342          -8.9942   3233.2278    -17.2292
          3      -6.0700    -17.3633   3190.1473          -6.0813    -17.3695   3200.5414
          (    3208.1239     50.4453     -0.2669 ) (    3218.7479     50.6980     -0.2688 )
   53     1    2828.9639      4.5013    -32.5459        2839.6610      4.5172    -32.5656
          2       5.0859   2793.2303     12.7069           5.0856   2804.0112     12.7119
          3     -18.6593     13.5788   2838.5440         -18.6706     13.5727   2848.9381
          (    2820.2461     74.6992      0.2389 ) (    2830.8701     74.5162      0.2391 )
   54     1    2803.3719     -6.1971     -6.4965        2814.0690     -6.1812     -6.5163
          2       0.2307   2844.0759    -17.4991           0.2303   2854.8567    -17.4941
          3      36.4352    -16.2329   2919.2950          36.4239    -16.2390   2929.6890
          (    2855.5809    123.3689      0.3675 ) (    2866.2049    123.0837      0.3649 )
   55     1    2833.5622     -8.7031     12.9545        2844.2593     -8.6872     12.9347
          2      -3.7364   2785.0054     -1.3311          -3.7368   2795.7862     -1.3261
          3       0.6881     -3.3409   2833.7551           0.6768     -3.3470   2844.1492
          (    2817.4409     56.9576     -0.5040 ) (    2828.0649     56.7143     -0.5025 )
   56     1    2836.4707      2.8184     -3.4268        2847.1679      2.8344     -3.4466
          2       0.6127   2817.5532     13.0854           0.6123   2828.3340     13.0904
          3       8.9118     13.8742   2832.0881           8.9006     13.8680   2842.4822
          (    2828.7040     32.5133     -0.5427 ) (    2839.3280     32.3748     -0.5477 )
   57     1    3671.4580      3.3501     -7.1030        3682.1551      3.3661     -7.1228
          2       0.4085   3645.4580      6.6365           0.4081   3656.2388      6.6415
          3     -24.9285      5.3278   3723.5250         -24.9397      5.3216   3733.9191
          (    3680.1470     83.7901      0.4545 ) (    3690.7710     83.4422      0.4546 )
   58     1    3621.5915    -11.2587     -9.8884        3632.2887    -11.2428     -9.9081
          2     -10.8880   3720.2464     -0.8869         -10.8884   3731.0273     -0.8819
          3     -50.9726      7.6195   3804.9047         -50.9839      7.6133   3815.2987
          (    3715.5809    194.4765     -0.0834 ) (    3726.2049    194.1972     -0.0859 )
   59     1    3670.2606    -18.8736    -18.3753        3680.9578    -18.8576    -18.3951
          2      -6.4478   3756.2084     -1.3707          -6.4482   3766.9893     -1.3657
          3      23.8184     -7.2386   3755.2890          23.8072     -7.2447   3765.6830
          (    3727.2527     93.1415     -0.7922 ) (    3737.8767     93.0801     -0.7897 )
   60     1    3694.9779     20.2889     37.1978        3705.6751     20.3049     37.1780
          2      10.7162   3695.2376    -10.9460          10.7158   3706.0184    -10.9410
          3      23.9456     -6.7068   3593.5607          23.9344     -6.7129   3603.9548
          (    3661.2587    129.4271     -0.5999 ) (    3671.8827    129.7212     -0.6007 )
```

The susceptibility's mean is -1064.8. For a cell of 1796.2 Å³ that is -0.984×10⁻⁶ by volume, so the sample's own field adds −(8π/3) × (-0.984) = 8.25 ppm. Atom 1's tensor without that term has the diagonal 786.87, 977.77, 820.45, whose mean is 861.70. With the term, and averaged over like atoms, Cl1 has 869.95 ppm. Like atoms differ by at most 0.00 ppm before they are averaged.

| Site | σ₁₁ | σ₂₂ | σ₃₃ | Isotropic |
| --- | --- | --- | --- | --- |
| Cl1 | 793.6 | 829.9 | 986.3 | 869.9 |
| Cl2 | 804.3 | 817.4 | 978.6 | 866.8 |
| Cl3 | 797.7 | 849.4 | 979.9 | 875.6 |
| Cl4 | 746.4 | 762.6 | 952.7 | 820.6 |
| Cl5 | 753.1 | 768.8 | 945.8 | 822.6 |
| Cl6 | 758.2 | 768.7 | 959.6 | 828.8 |
| Cl7 | 757.3 | 778.0 | 962.2 | 832.5 |
| Cl8 | 737.9 | 765.9 | 949.8 | 817.9 |
| Cl9 | 759.4 | 772.3 | 947.1 | 826.3 |
| Cl10 | 773.3 | 819.6 | 993.2 | 862.0 |
| Cl11 | 803.8 | 814.6 | 979.9 | 866.1 |
| Cl12 | 797.0 | 829.0 | 997.7 | 874.6 |
| Cl13 | 784.6 | 791.9 | 975.5 | 850.7 |
| Cl14 | 767.9 | 794.0 | 959.1 | 840.3 |
| Cl15 | 775.5 | 816.9 | 983.4 | 858.6 |
| Cl16 | 780.2 | 828.7 | 985.1 | 864.7 |
| Cl17 | 781.3 | 792.9 | 985.1 | 853.1 |
| Cl18 | 812.9 | 831.3 | 973.1 | 872.4 |
| Cl19 | 806.4 | 820.2 | 982.5 | 869.7 |
| Cl20 | 768.3 | 843.6 | 998.2 | 870.0 |
| Cl21 | 808.5 | 818.8 | 998.6 | 875.3 |
| Cl22 | 756.0 | 759.3 | 962.9 | 826.1 |
| Cl23 | 759.0 | 771.9 | 960.5 | 830.5 |
| Cl24 | 741.2 | 767.3 | 959.6 | 822.7 |
| Cl25 | 746.4 | 774.0 | 957.3 | 825.9 |
| Cl26 | 764.2 | 778.8 | 982.7 | 841.9 |
| Cl27 | 763.5 | 781.3 | 962.4 | 835.8 |
| Cl28 | 812.3 | 864.0 | 995.7 | 890.7 |
| Cl29 | 804.8 | 833.2 | 983.4 | 873.8 |
| Cl30 | 775.1 | 808.2 | 989.0 | 857.5 |
| Cl31 | 793.2 | 812.3 | 976.0 | 860.5 |
| Cl32 | 800.2 | 807.8 | 974.1 | 860.7 |
| Cl33 | 806.5 | 863.9 | 971.0 | 880.4 |
| Cl34 | 801.1 | 844.9 | 967.7 | 871.3 |
| Cl35 | 756.2 | 780.6 | 966.6 | 834.4 |
| Cl36 | 810.3 | 837.9 | 965.2 | 871.1 |
| Ca1 | 1061.7 | 1067.1 | 1079.0 | 1069.3 |
| Ca2 | 1057.6 | 1072.6 | 1091.4 | 1073.9 |
| Ca3 | 1064.6 | 1073.7 | 1118.8 | 1085.7 |
| Ca4 | 1056.3 | 1070.9 | 1092.7 | 1073.3 |
| Rb1 | 3181.7 | 3211.9 | 3223.6 | 3205.7 |
| Rb2 | 3199.5 | 3225.6 | 3243.1 | 3222.7 |
| Rb3 | 3214.5 | 3227.2 | 3238.2 | 3226.6 |
| Rb4 | 3182.5 | 3204.7 | 3247.6 | 3211.6 |
| Rb5 | 3210.5 | 3226.0 | 3255.8 | 3230.8 |
| Rb6 | 3207.7 | 3219.4 | 3249.9 | 3225.7 |
| Rb7 | 3188.0 | 3216.3 | 3235.0 | 3213.1 |
| Rb8 | 3196.2 | 3231.6 | 3250.9 | 3226.2 |
| Rb9 | 3210.6 | 3245.3 | 3257.2 | 3237.7 |
| Rb10 | 3197.1 | 3206.5 | 3247.2 | 3216.9 |
| Rb11 | 3210.3 | 3226.6 | 3249.4 | 3228.8 |
| Rb12 | 3188.8 | 3220.9 | 3239.4 | 3216.4 |
| Sr1 | 2794.2 | 2822.6 | 2868.7 | 2828.5 |
| Sr2 | 2809.7 | 2848.8 | 2932.9 | 2863.8 |
| Sr3 | 2792.5 | 2835.2 | 2849.3 | 2825.7 |
| Sr4 | 2817.8 | 2842.8 | 2850.2 | 2837.0 |
| Cd1 | 3653.0 | 3675.7 | 3736.5 | 3688.4 |
| Cd2 | 3623.9 | 3729.4 | 3818.2 | 3723.8 |
| Cd3 | 3676.7 | 3760.0 | 3769.8 | 3735.5 |
| Cd4 | 3591.7 | 3695.5 | 3721.4 | 3669.5 |

The coarser mesh makes the crystal repeat after at least 10.5 Å, with 1 k-points. On it r²SCAN-L's least direct gap is 4.68 eV. VASP's susceptibility, in 10⁻⁶ cm³ per mole of cells, and its tensors, in ppm, are:

```
Approximate magnetic susceptibility, vGv (10^-6 cm^3/mole)
     1      -1084.436377         -0.740066         -0.137538
     2         -1.247616      -1081.412563          2.626836
     3         -1.787979          1.941431      -1061.224264

CSA tensor (J. Mason, Solid State Nucl. Magn. Reson. 2, 285 (1993))
  for chemical shielding  (including the isotropic core contribution)
  BDIR labels direction of applied magnetic field (i.e. B0)
  For BDIR==1, B0 along x-axis, etc.
  Induced field listed along cartesian directions for each BDIR
 ------------------------------------------------------------------------------------------
                 EXCLUDING G=0 CONTRIBUTION              INCLUDING G=0 CONTRIBUTION
 ------------------------------------------------------------------------------------------
  ion  BDIR            X           Y           Z                X           Y           Z
          (   iso_shield        span        skew ) (   iso_shield        span        skew )
 ------------------------------------------------------------------------------------------
    1     1     773.3064     -8.1870      0.4034         784.1262     -8.1733      0.4036
          2     -15.6822    987.1253     -6.3333         -15.6553    997.8480     -6.3599
          3      -1.8372     -7.1171    804.2330          -1.8237     -7.1421    814.8181
          (     854.8882    215.4273      0.7083 ) (     865.5974    215.3279      0.7103 )
    2     1     791.5073    -11.9191     12.7787         802.3271    -11.9055     12.7788
          2     -16.7169    981.4294      8.5606         -16.6900    992.1521      8.5340
          3     -21.6628      8.8650    858.4187         -21.6494      8.8400    869.0037
          (     877.1184    192.9321      0.2976 ) (     887.8276    192.8258      0.2997 )
    3     1     773.7820    -10.6307     -6.0513         784.6018    -10.6171     -6.0511
          2     -13.1534    976.4207     -3.0868         -13.1266    987.1434     -3.1134
          3     -36.6725      6.7019    835.9464         -36.6590      6.6768    846.5315
          (     862.0497    210.5932      0.2803 ) (     872.7589    210.5082      0.2819 )
    4     1     738.4728     -1.6528      0.2675         749.2927     -1.6391      0.2677
          2     -11.7426    736.7145     -1.2293         -11.7157    747.4372     -1.2558
          3      -4.3803     -3.3570    946.8981          -4.3669     -3.3820    957.4832
          (     807.3618    216.1474      0.8746 ) (     818.0710    215.9485      0.8747 )
    5     1     926.1078      1.3774      0.9409         936.9276      1.3911      0.9411
          2      -7.1235    801.3362      0.5846          -7.0967    812.0589      0.5581
          3      -0.6369     -0.8868    738.5980          -0.6234     -0.9119    749.1830
          (     822.0140    187.5765      0.3318 ) (     832.7232    187.8104      0.3311 )
    6     1     942.0981      1.8496      4.5704         952.9179      1.8633      4.5706
          2      -4.9045    812.3108     -7.1748          -4.8777    823.0335     -7.2014
          3       4.4615     -6.1364    764.0506           4.4749     -6.1615    774.6357
          (     839.4865    179.1871      0.4405 ) (     850.1957    179.4262      0.4396 )
    7     1     763.9847      2.8896      3.8686         774.8045      2.9033      3.8687
          2      -0.4611    739.1925      1.8496          -0.4342    749.9152      1.8230
          3      -0.0576      1.3315    953.5292          -0.0442      1.3064    964.1142
          (     818.9021    214.4376      0.7678 ) (     829.6113    214.3011      0.7667 )
    8     1     935.4119     -7.4539      1.2037         946.2317     -7.4403      1.2038
          2      -5.3542    835.0885     -3.6992          -5.3274    845.8112     -3.7258
          3       6.0953      1.2407    753.4247           6.1088      1.2157    764.0098
          (     841.3084    182.5582      0.1087 ) (     852.0176    182.7911      0.1083 )
    9     1     743.6624      1.5081     -3.0358         754.4823      1.5218     -3.0357
          2      -1.4836    763.7851     -2.4137          -1.4568    774.5078     -2.4403
          3      -4.0655     -4.5277    942.2710          -4.0520     -4.5527    952.8561
          (     816.5729    198.8030      0.7976 ) (     827.2821    198.5690      0.7984 )
   10     1     741.3915    -14.7551      8.0254         752.2113    -14.7414      8.0256
          2     -27.1617    991.9711     -1.1711         -27.1349   1002.6938     -1.1976
          3      34.0968     10.1163    790.5010          34.1103     10.0913    801.0861
          (     841.2879    261.8822      0.4930 ) (     851.9971    261.8098      0.4942 )
   11     1     779.8827     -9.5990     -1.8087         790.7025     -9.5854     -1.8085
          2     -17.8771    985.5757     -2.8046         -17.8503    996.2984     -2.8311
          3     -23.9845      4.2729    846.8187         -23.9711      4.2478    857.4038
          (     870.7590    209.8799      0.3090 ) (     881.4683    209.7835      0.3108 )
   12     1     776.8469      5.3262     -2.1954         787.6667      5.3398     -2.1952
          2     -19.3194    999.1506      2.7044         -19.2926   1009.8734      2.6779
          3       0.8513      7.2540    815.1147           0.8647      7.2290    825.6998
          (     863.7041    222.8861      0.6557 ) (     874.4133    222.7850      0.6577 )
   13     1     955.8789    -17.7531      7.5488         966.6987    -17.7394      7.5490
          2     -15.6881    852.1160     -1.6054         -15.6613    862.8387     -1.6320
          3      -6.6528      1.5468    797.4461          -6.6393      1.5218    808.0312
          (     868.4803    161.0631      0.3538 ) (     879.1896    161.2894      0.3528 )
   14     1     938.5722    -17.7711      1.6373         949.3920    -17.7574      1.6375
          2      -7.0941    816.8552      5.7098          -7.0673    827.5779      5.6832
          3      -9.8082      6.7664    788.3146          -9.7948      6.7414    798.8997
          (     847.9140    152.9783      0.6107 ) (     858.6232    153.1915      0.6098 )
   15     1     779.3234    -42.9141      4.7587         790.1432    -42.9005      4.7588
          2     -26.5773    799.9880     -1.5065         -26.5505    810.7107     -1.5331
          3      -0.7589    -14.3047    967.6534          -0.7455    -14.3298    978.2385
          (     848.9883    214.7374      0.3281 ) (     859.6975    214.5217      0.3280 )
   16     1     761.6380    -51.6954      7.5659         772.4579    -51.6817      7.5661
          2     -30.6157    838.4777     -3.6975         -30.5889    849.2005     -3.7241
          3       8.1520    -23.0941    970.8811           8.1654    -23.1192    981.4661
          (     856.9989    229.1947      0.0351 ) (     867.7082    228.9697      0.0350 )
   17     1     765.9540     -9.0302      7.1075         776.7738     -9.0166      7.1077
          2     -13.5821    846.7770     -3.3722         -13.5553    857.4997     -3.3987
          3       1.2982      0.5198    980.9502           1.3116      0.4947    991.5353
          (     864.5604    216.7232      0.2251 ) (     875.2696    216.4860      0.2252 )
   18     1     940.5367    -49.4082     11.6413         951.3565    -49.3946     11.6415
          2     -15.5406    850.4005      9.3637         -15.5138    861.1232      9.3371
          3      -1.0990      6.7535    799.3782          -1.0856      6.7285    809.9633
          (     863.4385    153.7491      0.4194 ) (     874.1477    153.9471      0.4185 )
   19     1     786.1689     -9.7636     -1.4554         796.9888     -9.7499     -1.4552
          2     -14.3772    985.3679      2.1725         -14.3504    996.0906      2.1459
          3     -22.0843     -1.7541    851.0047         -22.0709     -1.7791    861.5898
          (     874.1805    202.7002      0.3129 ) (     884.8897    202.6038      0.3148 )
   20     1     749.4536     -3.3107      7.9405         760.2735     -3.2970      7.9406
          2     -12.7915    996.2512     -7.3160         -12.7646   1006.9739     -7.3426
          3       6.9258      0.8585    813.5229           6.9392      0.8335    824.1080
          (     853.0759    248.2120      0.4689 ) (     863.7851    248.1178      0.4705 )
   21     1     787.5638     -6.9928      5.8879         798.3836     -6.9791      5.8881
          2     -15.6668    999.9269      4.9021         -15.6400   1010.6496      4.8755
          3      28.2294      4.9715    762.8749          28.2428      4.9465    773.4600
          (     850.1219    246.8081      0.6581 ) (     860.8311    246.8962      0.6571 )
   22     1     745.4340      0.0486     -7.8679         756.2538      0.0622     -7.8677
          2      -4.2635    744.0532      0.2957          -4.2367    754.7759      0.2691
          3      -3.6573     -0.9472    955.7483          -3.6439     -0.9723    966.3333
          (     815.0785    213.4441      0.9587 ) (     825.7877    213.2531      0.9588 )
   23     1     945.2567     -2.1289     -2.8043         956.0765     -2.1152     -2.8041
          2      -6.3556    800.5632     -0.1021          -6.3288    811.2859     -0.1287
          3      -0.1367      1.5526    765.2661          -0.1232      1.5276    775.8512
          (     837.0287    180.1528      0.6091 ) (     847.7379    180.3850      0.6081 )
   24     1     944.3605      5.8918     -1.3967         955.1803      5.9055     -1.3966
          2      -8.2191    819.8961      0.1523          -8.1923    830.6188      0.1257
          3       0.9189     -1.9257    768.6831           0.9323     -1.9507    779.2682
          (     844.3132    175.7043      0.4168 ) (     855.0225    175.9395      0.4160 )
   25     1     757.5766     -0.6524    -16.1158         768.3964     -0.6387    -16.1157
          2      -6.0044    739.3620     -5.3710          -5.9776    750.0847     -5.3976
          3     -18.3437     -4.5010    947.2448         -18.3302     -4.5260    957.8298
          (     814.7278    210.4423      0.8254 ) (     825.4370    210.2965      0.8246 )
   26     1     965.2867      9.2911     -4.2732         976.1065      9.3048     -4.2730
          2      -4.9006    782.1853     -5.9480          -4.8737    792.9080     -5.9746
          3      -8.0834    -11.4886    770.0426          -8.0699    -11.5136    780.6277
          (     839.1715    200.1255      0.7879 ) (     849.8807    200.3515      0.7870 )
   27     1     751.7960     -3.2256      7.2325         762.6158     -3.2119      7.2327
          2      -6.8190    765.8749      0.0198          -6.7922    776.5976     -0.0067
          3       3.0006      0.7674    956.2118           3.0140      0.7423    966.7969
          (     824.6276    206.2731      0.8312 ) (     835.3368    206.0361      0.8320 )
   28     1     791.8118      2.1192     -4.4403         802.6316      2.1329     -4.4401
          2     -12.7501    996.6127      1.7481         -12.7233   1007.3354      1.7216
          3     -10.8742      1.3574    859.9401         -10.8608      1.3323    870.5252
          (     882.7882    205.9383      0.3209 ) (     893.4974    205.8401      0.3229 )
   29     1     780.7301      2.1872      1.0021         791.5499      2.2008      1.0023
          2     -16.6604    986.2322      3.2964         -16.6336    996.9549      3.2698
          3       5.5463      7.5951    808.5404           5.5598      7.5701    819.1255
          (     858.5009    206.5937      0.7217 ) (     869.2101    206.4971      0.7237 )
   30     1     772.7518    -18.4128     15.4808         783.5716    -18.3991     15.4809
          2     -34.1322    990.5632     -0.1313         -34.1054   1001.2859     -0.1579
          3     -17.0462     13.5286    807.9014         -17.0328     13.5036    818.4865
          (     857.0721    224.3043      0.6609 ) (     867.7813    224.1983      0.6629 )
   31     1     951.4759    -30.9138     24.5151         962.2957    -30.9001     24.5152
          2     -19.7176    893.7961      3.0811         -19.6908    904.5188      3.0545
          3      11.7841      3.0046    806.5414          11.7976      2.9796    817.1264
          (     883.9378    158.7772     -0.0258 ) (     894.6470    158.9815     -0.0263 )
   32     1     954.3606    -25.1405      3.9099         965.1805    -25.1268      3.9100
          2     -11.3038    915.0132      3.6231         -11.2770    925.7360      3.5966
          3       2.1300      7.1973    804.1383           2.1434      7.1722    814.7234
          (     891.1707    157.7357     -0.3245 ) (     901.8799    157.9410     -0.3248 )
   33     1     800.9028    -54.2840     -9.4381         811.7226    -54.2703     -9.4379
          2     -45.0416    910.1698      5.4998         -45.0148    920.8926      5.4732
          3      -5.4818     16.6762    959.4466          -5.4683     16.6511    970.0317
          (     890.1731    182.6952     -0.5639 ) (     900.8823    182.4592     -0.5649 )
   34     1     800.1712    -38.8016      1.8868         810.9910    -38.7879      1.8870
          2     -35.2693    913.5707      0.2323         -35.2425    924.2934      0.2058
          3      -3.4512      8.9515    957.9380          -3.4378      8.9265    968.5231
          (     890.5600    169.4238     -0.5915 ) (     901.2692    169.1812     -0.5926 )
   35     1     763.6443    -13.1539      4.1796         774.4641    -13.1402      4.1798
          2     -22.9102    828.9106     -2.2697         -22.8834    839.6333     -2.2963
          3       1.0428      2.8685    956.2085           1.0563      2.8435    966.7936
          (     849.5878    197.2846      0.2437 ) (     860.2970    197.0464      0.2439 )
   36     1     938.4198    -37.3760      4.4312         949.2396    -37.3623      4.4314
          2      -7.9726    823.7787     18.0174          -7.9458    834.5015     17.9908
          3      -2.0980     23.5466    826.0352          -2.0846     23.5215    836.6202
          (     862.7446    140.9778      0.4075 ) (     873.4538    141.0918      0.4089 )
   37     1    1068.0950     -4.4360      8.2033        1078.9148     -4.4223      8.2035
          2      -2.6214   1063.4818      2.3095          -2.5946   1074.2045      2.2829
          3       2.2460     -0.6153   1057.8363           2.2595     -0.6403   1068.4214
          (    1063.1377     16.3509      0.0351 ) (    1073.8469     16.4859      0.0364 )
   38     1    1069.0907      1.8135      3.6955        1079.9105      1.8272      3.6956
          2       0.7152   1060.7106     -0.3313           0.7421   1071.4334     -0.3579
          3      11.7756      1.0380   1076.9871          11.7890      1.0129   1087.5722
          (    1068.9295     21.3058      0.6154 ) (    1079.6387     21.2478      0.6101 )
   39     1    1059.2273     -7.6131     -0.9764        1070.0472     -7.5994     -0.9762
          2      -2.9751   1081.3596     -4.8438          -2.9483   1092.0823     -4.8703
          3       7.4860     -0.9804   1069.2365           7.4994     -1.0055   1079.8215
          (    1069.9411     26.0089      0.1204 ) (    1080.6503     25.9210      0.1343 )
   40     1    1068.3836     -2.9401     -5.1797        1079.2035     -2.9264     -5.1795
          2      -1.8970   1060.7651      1.1144          -1.8702   1071.4878      1.0878
          3     -11.8150      0.6358   1076.1178         -11.8015      0.6108   1086.7029
          (    1068.4222     21.9934      0.6460 ) (    1079.1314     21.8938      0.6448 )
   41     1    3195.7628     -7.7704     -5.6465        3206.5826     -7.7568     -5.6463
          2      -6.1879   3229.1019     -5.4054          -6.1610   3239.8247     -5.4320
          3      -5.5111     -6.3184   3173.6155          -5.4976     -6.3434   3184.2006
          (    3199.4934     59.5453      0.1636 ) (    3210.2026     59.6667      0.1584 )
   42     1    3169.5769      8.0420      3.9304        3180.3967      8.0557      3.9306
          2     -25.7550   3242.0489     -6.7980         -25.7282   3252.7716     -6.8246
          3       2.1352     -6.2742   3228.5594           2.1487     -6.2992   3239.1445
          (    3213.3951     77.4154     -0.4852 ) (    3224.1043     77.3119     -0.4811 )
   43     1    3188.2682      4.9714     -0.7443        3199.0881      4.9851     -0.7441
          2     -24.5975   3222.6682      1.7859         -24.5707   3233.3909      1.7593
          3       2.0785      0.7988   3237.4458           2.0920      0.7737   3248.0308
          (    3216.1274     51.9113     -0.5229 ) (    3226.8366     51.6694     -0.5262 )
   44     1    3184.7520     -6.6427     -8.6581        3195.5718     -6.6290     -8.6579
          2     -11.3616   3245.3874    -10.7019         -11.3348   3256.1101    -10.7285
          3      -8.1970    -11.8436   3182.2164          -8.1836    -11.8686   3192.8015
          (    3204.1186     76.1045      0.4776 ) (    3214.8278     76.1402      0.4772 )
   45     1    3217.7039    -12.5655     -6.8480        3228.5237    -12.5518     -6.8478
          2     -17.0059   3249.6997      1.5389         -16.9791   3260.4225      1.5123
          3      -4.4840      0.5047   3210.3848          -4.4706      0.4797   3220.9699
          (    3225.9295     49.6087      0.5993 ) (    3236.6387     49.6454      0.5977 )
   46     1    3195.9953      8.9944      0.0904        3206.8151      9.0081      0.0906
          2       8.8006   3241.9362     10.4549           8.8274   3252.6589     10.4283
          3       1.1676     10.6868   3219.7604           1.1811     10.6618   3230.3454
          (    3219.2306     53.3159      0.1895 ) (    3229.9398     53.2053      0.1949 )
   47     1    3165.2000      7.8478    -10.8547        3176.0199      7.8615    -10.8546
          2     -16.9766   3230.2501      9.6212         -16.9498   3240.9729      9.5946
          3      -9.1194      6.4239   3214.5388          -9.1060      6.3989   3225.1239
          (    3203.3297     71.4732     -0.3753 ) (    3214.0389     71.3333     -0.3729 )
   48     1    3218.5118    -12.2258     -5.5717        3229.3316    -12.2121     -5.5715
          2      -9.7203   3251.8628     -2.6982          -9.6934   3262.5856     -2.7248
          3      -5.5330     -2.1254   3185.3415          -5.5196     -2.1504   3195.9266
          (    3218.5720     70.9859      0.0923 ) (    3229.2812     71.1133      0.0877 )
   49     1    3229.3698     -6.9042     -3.2261        3240.1897     -6.8905     -3.2259
          2      -4.1748   3265.2673     -1.1729          -4.1480   3275.9900     -1.1995
          3      -2.3100     -0.5823   3200.3348          -2.2965     -0.6073   3210.9199
          (    3231.6573     66.0628      0.1287 ) (    3242.3665     66.1944      0.1234 )
   50     1    3181.6059     -3.5427      1.3457        3192.4257     -3.5290      1.3459
          2      -4.3717   3245.9717      6.8769          -4.3449   3256.6944      6.8503
          3       3.6396      8.7832   3199.5441           3.6530      8.7582   3210.1292
          (    3209.0406     66.5750      0.4610 ) (    3219.7498     66.4699      0.4665 )
   51     1    3194.1359     -3.7579     -2.3358        3204.9557     -3.7442     -2.3356
          2      -4.9257   3249.4327      7.9822          -4.8989   3260.1555      7.9556
          3      -0.0809      6.6318   3221.9305          -0.0675      6.6068   3232.5156
          (    3221.8331     57.8245      0.0894 ) (    3232.5423     57.7022      0.0950 )
   52     1    3205.3478     -8.3760     -7.0316        3216.1677     -8.3624     -7.0315
          2     -10.3074   3235.7549    -21.7860         -10.2806   3246.4776    -21.8125
          3      -7.4075    -20.0052   3193.1797          -7.3940    -20.0302   3203.7648
          (    3211.4275     64.8484      0.1260 ) (    3222.1367     64.9347      0.1229 )
   53     1    2833.0824      4.7289    -33.2760        2843.9023      4.7426    -33.2759
          2       6.3322   2808.0656     11.0959           6.3590   2818.7883     11.0693
          3     -14.9951     14.1089   2851.5619         -14.9816     14.0838   2862.1470
          (    2830.9033     69.7417      0.2832 ) (    2841.6125     69.6600      0.2812 )
   54     1    2803.0475    -10.9909    -15.4906        2813.8673    -10.9773    -15.4904
          2       1.1312   2874.3648    -23.9010           1.1581   2885.0876    -23.9276
          3       0.5318     -8.1243   2818.9223           0.5452     -8.1493   2829.5074
          (    2832.1115     80.2894      0.4863 ) (    2842.8208     80.2359      0.4899 )
   55     1    2839.3468     -8.6856     14.5261        2850.1666     -8.6720     14.5263
          2       1.6227   2819.2583      1.9137           1.6495   2829.9810      1.8871
          3      -2.2056     -1.2550   2840.6135          -2.1921     -1.2801   2851.1986
          (    2833.0729     27.7786     -0.1337 ) (    2843.7821     27.7461     -0.1316 )
   56     1    2836.7993      3.6839     -6.5659        2847.6192      3.6976     -6.5657
          2      -1.7752   2842.5182      9.8280          -1.7483   2853.2410      9.8014
          3       9.8419     12.3285   2815.9212           9.8553     12.3035   2826.5062
          (    2831.7462     34.8899     -0.4212 ) (    2842.4555     34.9709     -0.4290 )
   57     1    3669.1799      3.3652     -4.3161        3679.9997      3.3789     -4.3159
          2      -2.9329   3671.8398      8.1268          -2.9060   3682.5625      8.1002
          3     -21.8499      4.3031   3717.8751         -21.8365      4.2781   3728.4602
          (    3686.2983     56.5058      0.7784 ) (    3697.0075     56.3040      0.7792 )
   58     1    3610.1362    -25.3809     -5.6068        3620.9560    -25.3672     -5.6066
          2     -21.0413   3712.6329      3.1571         -21.0145   3723.3556      3.1305
          3     -24.7650     -6.2839   3688.0546         -24.7515     -6.3089   3698.6397
          (    3670.2746    115.3109     -0.5299 ) (    3680.9838    115.2089     -0.5274 )
   59     1    3659.4145    -32.1037    -21.9150        3670.2343    -32.0900    -21.9148
          2     -14.6359   3729.7673     -6.4558         -14.6091   3740.4900     -6.4824
          3      -1.6841      5.8675   3641.6066          -1.6706      5.8424   3652.1917
          (    3676.9295    102.5994      0.5087 ) (    3687.6387    102.6642      0.5069 )
   60     1    3691.1407     21.4212     41.0733        3701.9605     21.4349     41.0734
          2       4.7829   3718.1401     -7.4319           4.8097   3728.8628     -7.4585
          3      23.1316     -7.1586   3605.5762          23.1450     -7.1837   3616.1612
          (    3671.6190    129.8857     -0.5912 ) (    3682.3282    130.0373     -0.5920 )
```

The susceptibility's mean is -1075.7. For a cell of 1796.2 Å³ that is -0.994×10⁻⁶ by volume, so the sample's own field adds −(8π/3) × (-0.994) = 8.33 ppm. Atom 1's tensor without that term has the diagonal 773.31, 987.13, 804.23, whose mean is 854.89. With the term, and averaged over like atoms, Cl1 has 863.22 ppm. Like atoms differ by at most 0.00 ppm before they are averaged.

| Site | σ₁₁ | σ₂₂ | σ₃₃ | Isotropic |
| --- | --- | --- | --- | --- |
| Cl1 | 781.0 | 812.2 | 996.4 | 863.2 |
| Cl2 | 798.6 | 866.2 | 991.5 | 885.4 |
| Cl3 | 775.0 | 850.6 | 985.6 | 870.4 |
| Cl4 | 739.2 | 752.7 | 955.2 | 815.7 |
| Cl5 | 746.8 | 809.6 | 934.6 | 830.3 |
| Cl6 | 771.3 | 821.6 | 950.6 | 847.8 |
| Cl7 | 747.5 | 772.4 | 961.8 | 827.2 |
| Cl8 | 761.6 | 843.1 | 944.3 | 849.6 |
| Cl9 | 752.0 | 772.1 | 950.6 | 824.9 |
| Cl10 | 740.2 | 806.5 | 1002.1 | 849.6 |
| Cl11 | 785.0 | 857.4 | 994.9 | 879.1 |
| Cl12 | 785.0 | 823.2 | 1007.9 | 872.0 |
| Cl13 | 805.7 | 857.9 | 966.9 | 876.8 |
| Cl14 | 795.2 | 825.1 | 948.4 | 856.2 |
| Cl15 | 761.8 | 833.9 | 976.3 | 857.3 |
| Cl16 | 752.1 | 862.7 | 981.2 | 865.3 |
| Cl17 | 772.7 | 856.7 | 989.3 | 872.9 |
| Cl18 | 805.5 | 850.3 | 959.5 | 871.8 |
| Cl19 | 791.8 | 861.3 | 994.5 | 882.5 |
| Cl20 | 756.8 | 822.5 | 1005.0 | 861.4 |
| Cl21 | 762.0 | 804.3 | 1009.0 | 858.5 |
| Cl22 | 750.9 | 755.3 | 964.1 | 823.4 |
| Cl23 | 773.5 | 808.8 | 953.8 | 845.4 |
| Cl24 | 776.9 | 828.3 | 952.8 | 852.6 |
| Cl25 | 746.8 | 765.2 | 957.1 | 823.1 |
| Cl26 | 773.6 | 795.0 | 973.9 | 847.5 |
| Cl27 | 758.5 | 775.8 | 964.6 | 833.0 |
| Cl28 | 799.2 | 869.0 | 1005.1 | 891.1 |
| Cl29 | 788.4 | 817.0 | 995.0 | 866.8 |
| Cl30 | 778.0 | 815.9 | 1002.3 | 865.4 |
| Cl31 | 812.1 | 893.7 | 971.0 | 892.3 |
| Cl32 | 812.0 | 916.6 | 969.9 | 899.5 |
| Cl33 | 790.1 | 932.9 | 972.6 | 898.5 |
| Cl34 | 797.5 | 932.3 | 966.8 | 898.9 |
| Cl35 | 767.4 | 841.9 | 964.5 | 857.9 |
| Cl36 | 810.2 | 851.9 | 951.2 | 871.1 |
| Ca1 | 1063.3 | 1071.3 | 1079.8 | 1071.5 |
| Ca2 | 1068.8 | 1072.9 | 1090.0 | 1077.3 |
| Ca3 | 1065.8 | 1077.1 | 1091.8 | 1078.3 |
| Ca4 | 1068.2 | 1072.0 | 1090.1 | 1076.8 |
| Rb1 | 3179.6 | 3204.6 | 3239.3 | 3207.8 |
| Rb2 | 3176.8 | 3234.1 | 3254.2 | 3221.7 |
| Rb3 | 3194.0 | 3233.6 | 3245.8 | 3224.5 |
| Rb4 | 3180.4 | 3200.3 | 3256.6 | 3212.4 |
| Rb5 | 3214.4 | 3224.3 | 3264.1 | 3234.3 |
| Rb6 | 3202.7 | 3224.1 | 3255.9 | 3227.6 |
| Rb7 | 3171.5 | 3220.5 | 3242.9 | 3211.7 |
| Rb8 | 3192.4 | 3224.8 | 3263.5 | 3226.9 |
| Rb9 | 3208.3 | 3237.2 | 3274.5 | 3240.0 |
| Rb10 | 3189.3 | 3207.0 | 3255.8 | 3217.4 |
| Rb11 | 3202.2 | 3228.3 | 3260.0 | 3230.2 |
| Rb12 | 3188.6 | 3217.1 | 3253.6 | 3219.8 |
| Sr1 | 2807.7 | 2832.7 | 2877.3 | 2839.2 |
| Sr2 | 2806.8 | 2827.3 | 2887.1 | 2840.4 |
| Sr3 | 2826.9 | 2842.6 | 2854.7 | 2841.4 |
| Sr4 | 2820.1 | 2845.0 | 2855.1 | 2840.1 |
| Cd1 | 3673.8 | 3680.0 | 3730.1 | 3694.6 |
| Cd2 | 3610.8 | 3698.9 | 3726.1 | 3678.6 |
| Cd3 | 3642.6 | 3667.9 | 3745.3 | 3685.3 |
| Cd4 | 3602.1 | 3705.6 | 3732.1 | 3680.0 |

| Site | Atoms | Isotropic shielding (ppm) | Span (ppm) | Skew |
| --- | --- | --- | --- | --- |
| Cl1 | 1 | 869.9 ± 6.7 | 192.7 ± 22.7 | +0.62 |
| Cl2 | 1 | 866.8 ± 18.7 | 174.4 ± 18.6 | +0.85 |
| Cl3 | 1 | 875.6 ± 5.3 | 182.2 ± 28.4 | +0.43 |
| Cl4 | 1 | 820.6 ± 4.9 | 206.3 ± 9.7 | +0.84 |
| Cl5 | 1 | 822.6 ± 7.8 | 192.7 ± 5.0 | +0.84 |
| Cl6 | 1 | 828.8 ± 19.0 | 201.4 ± 22.0 | +0.90 |
| Cl7 | 1 | 832.5 ± 5.3 | 204.9 ± 9.4 | +0.80 |
| Cl8 | 1 | 817.9 ± 31.8 | 212.0 ± 29.2 | +0.73 |
| Cl9 | 1 | 826.3 ± 1.4 | 187.7 ± 10.9 | +0.86 |
| Cl10 | 1 | 862.0 ± 12.4 | 219.9 ± 41.9 | +0.58 |
| Cl11 | 1 | 866.1 ± 13.0 | 176.1 ± 33.7 | +0.88 |
| Cl12 | 1 | 874.6 ± 2.5 | 200.7 ± 22.2 | +0.68 |
| Cl13 | 1 | 850.7 ± 26.1 | 190.9 ± 29.7 | +0.92 |
| Cl14 | 1 | 840.3 ± 15.9 | 191.2 ± 38.1 | +0.73 |
| Cl15 | 1 | 858.6 ± 1.3 | 207.9 ± 6.7 | +0.60 |
| Cl16 | 1 | 864.7 ± 0.6 | 204.9 ± 24.1 | +0.53 |
| Cl17 | 1 | 853.1 ± 19.8 | 203.8 ± 12.7 | +0.89 |
| Cl18 | 1 | 872.4 ± 0.6 | 160.2 ± 6.3 | +0.77 |
| Cl19 | 1 | 869.7 ± 12.8 | 176.1 ± 26.6 | +0.84 |
| Cl20 | 1 | 870.0 ± 8.6 | 229.9 ± 18.2 | +0.35 |
| Cl21 | 1 | 875.3 ± 16.8 | 190.1 ± 56.8 | +0.89 |
| Cl22 | 1 | 826.1 ± 2.7 | 206.9 ± 6.4 | +0.97 |
| Cl23 | 1 | 830.5 ± 14.9 | 201.5 ± 21.2 | +0.87 |
| Cl24 | 1 | 822.7 ± 30.0 | 218.4 ± 42.5 | +0.76 |
| Cl25 | 1 | 825.9 ± 2.8 | 210.9 ± 0.6 | +0.74 |
| Cl26 | 1 | 841.9 ± 5.6 | 218.5 ± 18.2 | +0.87 |
| Cl27 | 1 | 835.8 ± 2.8 | 198.9 ± 7.2 | +0.82 |
| Cl28 | 1 | 890.7 ± 0.5 | 183.4 ± 22.5 | +0.44 |
| Cl29 | 1 | 873.8 ± 7.0 | 178.6 ± 28.0 | +0.68 |
| Cl30 | 1 | 857.5 ± 7.9 | 213.9 ± 10.4 | +0.69 |
| Cl31 | 1 | 860.5 ± 31.8 | 182.8 ± 23.8 | +0.79 |
| Cl32 | 1 | 860.7 ± 38.8 | 173.8 ± 15.9 | +0.91 |
| Cl33 | 1 | 880.4 ± 18.1 | 164.5 ± 18.0 | +0.30 |
| Cl34 | 1 | 871.3 ± 27.6 | 166.6 ± 2.6 | +0.47 |
| Cl35 | 1 | 834.4 ± 23.5 | 210.4 ± 13.3 | +0.77 |
| Cl36 | 1 | 871.1 ± <0.1 | 154.9 ± 13.9 | +0.64 |
| Ca1 | 1 | 1069.3 ± 2.2 | 17.3 ± 0.8 | +0.37 |
| Ca2 | 1 | 1073.9 ± 3.4 | 33.8 ± 12.6 | +0.12 |
| Ca3 | 1 | 1085.7 ± 7.4 | 54.2 ± 28.2 | +0.66 |
| Ca4 | 1 | 1073.3 ± 3.4 | 36.5 ± 14.6 | +0.20 |
| Rb1 | 1 | 3205.7 ± 2.1 | 41.9 ± 17.8 | -0.44 |
| Rb2 | 1 | 3222.7 ± 1.0 | 43.6 ± 33.8 | -0.20 |
| Rb3 | 1 | 3226.6 ± 2.2 | 23.7 ± 28.1 | -0.07 |
| Rb4 | 1 | 3211.6 ± 0.8 | 65.1 ± 11.1 | +0.32 |
| Rb5 | 1 | 3230.8 ± 3.5 | 45.2 ± 4.5 | +0.32 |
| Rb6 | 1 | 3225.7 ± 1.9 | 42.2 ± 11.1 | +0.45 |
| Rb7 | 1 | 3213.1 ± 1.4 | 47.0 ± 24.5 | -0.20 |
| Rb8 | 1 | 3226.2 ± 0.7 | 54.7 ± 16.4 | -0.29 |
| Rb9 | 1 | 3237.7 ± 2.3 | 46.6 ± 19.6 | -0.49 |
| Rb10 | 1 | 3216.9 ± 0.4 | 50.1 ± 16.5 | +0.63 |
| Rb11 | 1 | 3228.8 ± 1.4 | 39.1 ± 18.7 | +0.16 |
| Rb12 | 1 | 3216.4 ± 3.4 | 50.6 ± 14.3 | -0.27 |
| Sr1 | 1 | 2828.5 ± 10.7 | 74.5 ± 4.9 | +0.24 |
| Sr2 | 1 | 2863.8 ± 23.4 | 123.2 ± 42.9 | +0.37 |
| Sr3 | 1 | 2825.7 ± 15.7 | 56.8 ± 29.1 | -0.50 |
| Sr4 | 1 | 2837.0 ± 3.1 | 32.4 ± 2.6 | -0.55 |
| Cd1 | 1 | 3688.4 ± 6.2 | 83.5 ± 27.2 | +0.45 |
| Cd2 | 1 | 3723.8 ± 45.2 | 194.3 ± 79.0 | -0.09 |
| Cd3 | 1 | 3735.5 ± 50.2 | 93.1 ± 9.6 | -0.79 |
| Cd4 | 1 | 3669.5 ± 10.4 | 129.6 ± 0.4 | -0.60 |

### RbCaCl3, a competing phase

Within 0.02 Å its space group is Pnma, and its cell of 20 atoms has these vectors in Å, which fix x, y and z: a₁ = (0.0000, 0.0000, 7.3494); a₂ = (7.5598, 0.0000, 0.0000); a₃ = (0.0000, 10.5714, 0.0000). Each atom's number in VASP's tables for this cell (a supercell has its own), its site and its fractional coordinates are:

```
  1 Cl1   0.79789 0.20444 0.96206
  2 Cl1   0.29789 0.29556 0.46206
  3 Cl1   0.29789 0.29556 0.03794
  4 Cl1   0.20211 0.79556 0.46206
  5 Cl1   0.20211 0.79556 0.03794
  6 Cl1   0.70211 0.70444 0.53794
  7 Cl1   0.70211 0.70444 0.96206
  8 Cl1   0.79789 0.20444 0.53794
  9 Cl2   0.92718 0.48780 0.25000
 10 Cl2   0.42718 0.01220 0.75000
 11 Cl2   0.07282 0.51220 0.75000
 12 Cl2   0.57282 0.98780 0.25000
 13 Ca1   0.50000 0.00000 0.00000
 14 Ca1   0.00000 0.50000 0.50000
 15 Ca1   0.00000 0.50000 0.00000
 16 Ca1   0.50000 0.00000 0.50000
 17 Rb1   0.48518 0.55555 0.25000
 18 Rb1   0.98518 0.94445 0.75000
 19 Rb1   0.51482 0.44445 0.75000
 20 Rb1   0.01482 0.05555 0.25000
```

| Site | Atoms in the cell | Neighbours (within 1.2 times either atom's nearest, as they are or scaled by covalent radii, with no atom but hydrogen between; a cation among anions lists only those) |
| --- | --- | --- |
| Cl1 | 8 | 2 Ca at 2.71 Å; 3 Rb at 3.28–3.62 Å |
| Cl2 | 4 | 2 Ca at 2.70 Å; 2 Rb at 3.29–3.33 Å |
| Ca1 | 4 | 6 Cl at 2.70–2.71 Å |
| Rb1 | 4 | 8 Cl at 3.28–3.62 Å |

The main mesh makes the crystal repeat after at least 29.4 Å, with 48 k-points. On it r²SCAN-L's least direct gap is 6.28 eV. VASP's susceptibility, in 10⁻⁶ cm³ per mole of cells, and its tensors, in ppm, are:

```
Approximate magnetic susceptibility, vGv (10^-6 cm^3/mole)
     1       -347.266914          0.000000         -0.000000
     2          0.000000       -344.404294          0.000000
     3          0.000000          0.000000       -348.093379

CSA tensor (J. Mason, Solid State Nucl. Magn. Reson. 2, 285 (1993))
  for chemical shielding  (including the isotropic core contribution)
  BDIR labels direction of applied magnetic field (i.e. B0)
  For BDIR==1, B0 along x-axis, etc.
  Induced field listed along cartesian directions for each BDIR
 ------------------------------------------------------------------------------------------
                 EXCLUDING G=0 CONTRIBUTION              INCLUDING G=0 CONTRIBUTION
 ------------------------------------------------------------------------------------------
  ion  BDIR            X           Y           Z                X           Y           Z
          (   iso_shield        span        skew ) (   iso_shield        span        skew )
 ------------------------------------------------------------------------------------------
    1     1     861.8131      9.7135     92.3129         872.0630      9.7135     92.3129
          2      10.5660    762.0116     -3.7003          10.5660    772.2092     -3.7003
          3      93.5808     -3.9929    857.7225          93.5808     -3.9929    867.9892
          (     827.1824    198.6333      0.7959 ) (     837.4205    198.6709      0.7957 )
    2     1     861.8131     -9.7135    -92.3129         872.0630     -9.7135    -92.3129
          2     -10.5660    762.0116     -3.7003         -10.5660    772.2092     -3.7003
          3     -93.5808     -3.9929    857.7225         -93.5808     -3.9929    867.9892
          (     827.1824    198.6333      0.7959 ) (     837.4205    198.6709      0.7957 )
    3     1     861.8131      9.7135    -92.3129         872.0630      9.7135    -92.3129
          2      10.5660    762.0116      3.7003          10.5660    772.2092      3.7003
          3     -93.5808      3.9929    857.7225         -93.5808      3.9929    867.9892
          (     827.1824    198.6333      0.7959 ) (     837.4205    198.6709      0.7957 )
    4     1     861.8131     -9.7135     92.3129         872.0630     -9.7135     92.3129
          2     -10.5660    762.0116      3.7003         -10.5660    772.2092      3.7003
          3      93.5808      3.9929    857.7225          93.5808      3.9929    867.9892
          (     827.1824    198.6333      0.7959 ) (     837.4205    198.6709      0.7957 )
    5     1     861.8131      9.7135     92.3129         872.0630      9.7135     92.3129
          2      10.5660    762.0116     -3.7003          10.5660    772.2092     -3.7003
          3      93.5808     -3.9929    857.7225          93.5808     -3.9929    867.9892
          (     827.1824    198.6333      0.7959 ) (     837.4205    198.6709      0.7957 )
    6     1     861.8131     -9.7135    -92.3129         872.0630     -9.7135    -92.3129
          2     -10.5660    762.0116     -3.7003         -10.5660    772.2092     -3.7003
          3     -93.5808     -3.9929    857.7225         -93.5808     -3.9929    867.9892
          (     827.1824    198.6333      0.7959 ) (     837.4205    198.6709      0.7957 )
    7     1     861.8131      9.7135    -92.3129         872.0630      9.7135    -92.3129
          2      10.5660    762.0116      3.7003          10.5660    772.2092      3.7003
          3     -93.5808      3.9929    857.7225         -93.5808      3.9929    867.9892
          (     827.1824    198.6333      0.7959 ) (     837.4205    198.6709      0.7957 )
    8     1     861.8131     -9.7135     92.3129         872.0630     -9.7135     92.3129
          2     -10.5660    762.0116      3.7003         -10.5660    772.2092      3.7003
          3      93.5808      3.9929    857.7225          93.5808      3.9929    867.9892
          (     827.1824    198.6333      0.7959 ) (     837.4205    198.6709      0.7957 )
    9     1     749.1487      0.0000     -5.8064         759.3986      0.0000     -5.8064
          2       0.0000    947.9227      0.0000           0.0000    958.1203      0.0000
          3      -6.7818      0.0000    761.8310          -6.7818      0.0000    772.0977
          (     819.6342    201.3673      0.8225 ) (     829.8722    201.3126      0.8224 )
   10     1     749.1487      0.0000      5.8064         759.3986      0.0000      5.8064
          2       0.0000    947.9227      0.0000           0.0000    958.1203      0.0000
          3       6.7818      0.0000    761.8310           6.7818      0.0000    772.0977
          (     819.6342    201.3673      0.8225 ) (     829.8722    201.3126      0.8224 )
   11     1     749.1487      0.0000     -5.8064         759.3986      0.0000     -5.8064
          2       0.0000    947.9227      0.0000           0.0000    958.1203      0.0000
          3      -6.7818      0.0000    761.8310          -6.7818      0.0000    772.0977
          (     819.6342    201.3673      0.8225 ) (     829.8722    201.3126      0.8224 )
   12     1     749.1487      0.0000      5.8064         759.3986      0.0000      5.8064
          2       0.0000    947.9227      0.0000           0.0000    958.1203      0.0000
          3       6.7818      0.0000    761.8310           6.7818      0.0000    772.0977
          (     819.6342    201.3673      0.8225 ) (     829.8722    201.3126      0.8224 )
   13     1    1062.5678     -2.6012      2.9352        1072.8177     -2.6012      2.9352
          2      -2.1062   1065.6557      1.0706          -2.1062   1075.8533      1.0706
          3      -0.7759     -3.3302   1060.5382          -0.7759     -3.3302   1070.8049
          (    1062.9206      7.1976      0.6221 ) (    1073.1587      7.1462      0.6271 )
   14     1    1062.5678      2.6012     -2.9352        1072.8177      2.6012     -2.9352
          2       2.1062   1065.6557      1.0706           2.1062   1075.8533      1.0706
          3       0.7759     -3.3302   1060.5382           0.7759     -3.3302   1070.8049
          (    1062.9206      7.1976      0.6221 ) (    1073.1587      7.1462      0.6271 )
   15     1    1062.5678     -2.6012     -2.9352        1072.8177     -2.6012     -2.9352
          2      -2.1062   1065.6557     -1.0706          -2.1062   1075.8533     -1.0706
          3       0.7759      3.3302   1060.5382           0.7759      3.3302   1070.8049
          (    1062.9206      7.1976      0.6221 ) (    1073.1587      7.1462      0.6271 )
   16     1    1062.5678      2.6012      2.9352        1072.8177      2.6012      2.9352
          2       2.1062   1065.6557     -1.0706           2.1062   1075.8533     -1.0706
          3      -0.7759      3.3302   1060.5382          -0.7759      3.3302   1070.8049
          (    1062.9206      7.1976      0.6221 ) (    1073.1587      7.1462      0.6271 )
   17     1    3180.7849      0.0000     19.1669        3191.0348      0.0000     19.1669
          2      -0.0000   3171.8774      0.0000          -0.0000   3182.0750      0.0000
          3      22.6640     -0.0000   3183.9971          22.6640     -0.0000   3194.2637
          (    3178.8864     41.9540      0.5012 ) (    3189.1245     41.9553      0.5041 )
   18     1    3180.7849      0.0000    -19.1669        3191.0348      0.0000    -19.1669
          2       0.0000   3171.8774      0.0000           0.0000   3182.0750      0.0000
          3     -22.6640     -0.0000   3183.9971         -22.6640     -0.0000   3194.2637
          (    3178.8864     41.9540      0.5012 ) (    3189.1245     41.9553      0.5041 )
   19     1    3180.7849      0.0000     19.1669        3191.0348      0.0000     19.1669
          2      -0.0000   3171.8774      0.0000          -0.0000   3182.0750      0.0000
          3      22.6640     -0.0000   3183.9971          22.6640     -0.0000   3194.2637
          (    3178.8864     41.9540      0.5012 ) (    3189.1245     41.9553      0.5041 )
   20     1    3180.7849      0.0000    -19.1669        3191.0348      0.0000    -19.1669
          2       0.0000   3171.8774      0.0000           0.0000   3182.0750      0.0000
          3     -22.6640     -0.0000   3183.9971         -22.6640     -0.0000   3194.2637
          (    3178.8864     41.9540      0.5012 ) (    3189.1245     41.9553      0.5041 )
```

The susceptibility's mean is -346.6. For a cell of 587.3 Å³ that is -0.980×10⁻⁶ by volume, so the sample's own field adds −(8π/3) × (-0.980) = 8.21 ppm. Atom 1's tensor without that term has the diagonal 861.81, 762.01, 857.72, whose mean is 827.18. With the term, and averaged over like atoms, Cl1 has 835.39 ppm. Like atoms differ by at most 0.00 ppm before they are averaged.

| Site | σ₁₁ | σ₂₂ | σ₃₃ | Isotropic |
| --- | --- | --- | --- | --- |
| Cl1 | 762.4 | 782.7 | 961.1 | 835.4 |
| Cl2 | 754.8 | 772.7 | 956.1 | 827.8 |
| Ca1 | 1068.3 | 1069.6 | 1075.4 | 1071.1 |
| Rb1 | 3169.6 | 3180.0 | 3211.6 | 3187.1 |

The coarser mesh makes the crystal repeat after at least 21.1 Å, with 18 k-points. On it r²SCAN-L's least direct gap is 6.35 eV. VASP's susceptibility, in 10⁻⁶ cm³ per mole of cells, and its tensors, in ppm, are:

```
Approximate magnetic susceptibility, vGv (10^-6 cm^3/mole)
     1       -345.611891          0.000000          0.000000
     2          0.000000       -344.557764          0.000000
     3          0.000000          0.000000       -345.934590

CSA tensor (J. Mason, Solid State Nucl. Magn. Reson. 2, 285 (1993))
  for chemical shielding  (including the isotropic core contribution)
  BDIR labels direction of applied magnetic field (i.e. B0)
  For BDIR==1, B0 along x-axis, etc.
  Induced field listed along cartesian directions for each BDIR
 ------------------------------------------------------------------------------------------
                 EXCLUDING G=0 CONTRIBUTION              INCLUDING G=0 CONTRIBUTION
 ------------------------------------------------------------------------------------------
  ion  BDIR            X           Y           Z                X           Y           Z
          (   iso_shield        span        skew ) (   iso_shield        span        skew )
 ------------------------------------------------------------------------------------------
    1     1     862.1225      9.7328     92.2418         872.3268      9.7328     92.2418
          2      10.5679    762.2840     -3.7330          10.5679    772.4755     -3.7330
          3      93.5005     -3.9934    858.0041          93.5005     -3.9934    868.1981
          (     827.4702    198.5619      0.7952 ) (     837.6668    198.5667      0.7952 )
    2     1     862.1225     -9.7328    -92.2418         872.3268     -9.7328    -92.2418
          2     -10.5679    762.2840     -3.7330         -10.5679    772.4755     -3.7330
          3     -93.5005     -3.9934    858.0041         -93.5005     -3.9934    868.1981
          (     827.4702    198.5619      0.7952 ) (     837.6668    198.5667      0.7952 )
    3     1     862.1225      9.7328    -92.2418         872.3268      9.7328    -92.2418
          2      10.5679    762.2840      3.7330          10.5679    772.4755      3.7330
          3     -93.5005      3.9934    858.0041         -93.5005      3.9934    868.1981
          (     827.4702    198.5619      0.7952 ) (     837.6668    198.5667      0.7952 )
    4     1     862.1225     -9.7328     92.2418         872.3268     -9.7328     92.2418
          2     -10.5679    762.2840      3.7330         -10.5679    772.4755      3.7330
          3      93.5005      3.9934    858.0041          93.5005      3.9934    868.1981
          (     827.4702    198.5619      0.7952 ) (     837.6668    198.5667      0.7952 )
    5     1     862.1225      9.7328     92.2418         872.3268      9.7328     92.2418
          2      10.5679    762.2840     -3.7330          10.5679    772.4755     -3.7330
          3      93.5005     -3.9934    858.0041          93.5005     -3.9934    868.1981
          (     827.4702    198.5619      0.7952 ) (     837.6668    198.5667      0.7952 )
    6     1     862.1225     -9.7328    -92.2418         872.3268     -9.7328    -92.2418
          2     -10.5679    762.2840     -3.7330         -10.5679    772.4755     -3.7330
          3     -93.5005     -3.9934    858.0041         -93.5005     -3.9934    868.1981
          (     827.4702    198.5619      0.7952 ) (     837.6668    198.5667      0.7952 )
    7     1     862.1225      9.7328    -92.2418         872.3268      9.7328    -92.2418
          2      10.5679    762.2840      3.7330          10.5679    772.4755      3.7330
          3     -93.5005      3.9934    858.0041         -93.5005      3.9934    868.1981
          (     827.4702    198.5619      0.7952 ) (     837.6668    198.5667      0.7952 )
    8     1     862.1225     -9.7328     92.2418         872.3268     -9.7328     92.2418
          2     -10.5679    762.2840      3.7330         -10.5679    772.4755      3.7330
          3      93.5005      3.9934    858.0041          93.5005      3.9934    868.1981
          (     827.4702    198.5619      0.7952 ) (     837.6668    198.5667      0.7952 )
    9     1     749.4553     -0.0000     -5.8017         759.6595     -0.0000     -5.8017
          2       0.0000    947.9988      0.0000           0.0000    958.1903      0.0000
          3      -6.8449      0.0000    762.0275          -6.8449      0.0000    772.2214
          (     819.8272    201.1736      0.8227 ) (     830.0238    201.1624      0.8228 )
   10     1     749.4553      0.0000      5.8017         759.6595      0.0000      5.8017
          2       0.0000    947.9988      0.0000           0.0000    958.1903      0.0000
          3       6.8449      0.0000    762.0275           6.8449      0.0000    772.2214
          (     819.8272    201.1736      0.8227 ) (     830.0238    201.1624      0.8228 )
   11     1     749.4553     -0.0000     -5.8017         759.6595     -0.0000     -5.8017
          2       0.0000    947.9988      0.0000           0.0000    958.1903      0.0000
          3      -6.8449      0.0000    762.0275          -6.8449      0.0000    772.2214
          (     819.8272    201.1736      0.8227 ) (     830.0238    201.1624      0.8228 )
   12     1     749.4553      0.0000      5.8017         759.6595      0.0000      5.8017
          2       0.0000    947.9988      0.0000           0.0000    958.1903      0.0000
          3       6.8449      0.0000    762.0275           6.8449      0.0000    772.2214
          (     819.8272    201.1736      0.8227 ) (     830.0238    201.1624      0.8228 )
   13     1    1062.6672     -2.5845      2.9394        1072.8715     -2.5845      2.9394
          2      -2.1104   1065.8677      1.1144          -2.1104   1076.0592      1.1144
          3      -0.7990     -3.3362   1060.6155          -0.7990     -3.3362   1070.8094
          (    1063.0501      7.2763      0.6134 ) (    1073.2467      7.2754      0.6121 )
   14     1    1062.6672      2.5845     -2.9394        1072.8715      2.5845     -2.9394
          2       2.1104   1065.8677      1.1144           2.1104   1076.0592      1.1144
          3       0.7990     -3.3362   1060.6155           0.7990     -3.3362   1070.8094
          (    1063.0501      7.2763      0.6134 ) (    1073.2467      7.2754      0.6121 )
   15     1    1062.6672     -2.5845     -2.9394        1072.8715     -2.5845     -2.9394
          2      -2.1104   1065.8677     -1.1144          -2.1104   1076.0592     -1.1144
          3       0.7990      3.3362   1060.6155           0.7990      3.3362   1070.8094
          (    1063.0501      7.2763      0.6134 ) (    1073.2467      7.2754      0.6121 )
   16     1    1062.6672      2.5845      2.9394        1072.8715      2.5845      2.9394
          2       2.1104   1065.8677     -1.1144           2.1104   1076.0592     -1.1144
          3      -0.7990      3.3362   1060.6155          -0.7990      3.3362   1070.8094
          (    1063.0501      7.2763      0.6134 ) (    1073.2467      7.2754      0.6121 )
   17     1    3180.7602     -0.0000     19.2456        3190.9644     -0.0000     19.2456
          2       0.0000   3171.6529      0.0000           0.0000   3181.8444      0.0000
          3      22.6191     -0.0000   3184.1477          22.6191     -0.0000   3194.3417
          (    3178.8536     42.0015      0.5143 ) (    3189.0502     42.0007      0.5147 )
   18     1    3180.7602      0.0000    -19.2456        3190.9644      0.0000    -19.2456
          2      -0.0000   3171.6529     -0.0000          -0.0000   3181.8444     -0.0000
          3     -22.6191     -0.0000   3184.1477         -22.6191     -0.0000   3194.3417
          (    3178.8536     42.0015      0.5143 ) (    3189.0502     42.0007      0.5147 )
   19     1    3180.7602     -0.0000     19.2456        3190.9644     -0.0000     19.2456
          2       0.0000   3171.6529      0.0000           0.0000   3181.8444      0.0000
          3      22.6191     -0.0000   3184.1477          22.6191     -0.0000   3194.3417
          (    3178.8536     42.0015      0.5143 ) (    3189.0502     42.0007      0.5147 )
   20     1    3180.7602      0.0000    -19.2456        3190.9644      0.0000    -19.2456
          2      -0.0000   3171.6529     -0.0000          -0.0000   3181.8444     -0.0000
          3     -22.6191     -0.0000   3184.1477         -22.6191     -0.0000   3194.3417
          (    3178.8536     42.0015      0.5143 ) (    3189.0502     42.0007      0.5147 )
```

The susceptibility's mean is -345.4. For a cell of 587.3 Å³ that is -0.976×10⁻⁶ by volume, so the sample's own field adds −(8π/3) × (-0.976) = 8.18 ppm. Atom 1's tensor without that term has the diagonal 862.12, 762.28, 858.00, whose mean is 827.47. With the term, and averaged over like atoms, Cl1 has 835.65 ppm. Like atoms differ by at most 0.00 ppm before they are averaged.

| Site | σ₁₁ | σ₂₂ | σ₃₃ | Isotropic |
| --- | --- | --- | --- | --- |
| Cl1 | 762.7 | 783.0 | 961.3 | 835.7 |
| Cl2 | 755.0 | 772.8 | 956.2 | 828.0 |
| Ca1 | 1068.3 | 1069.7 | 1075.6 | 1071.2 |
| Rb1 | 3169.6 | 3179.8 | 3211.6 | 3187.0 |

| Site | Atoms | Isotropic shielding (ppm) | Span (ppm) | Skew |
| --- | --- | --- | --- | --- |
| Cl1 | 8 | 835.4 ± 0.3 | 198.7 ± 0.1 | +0.80 |
| Cl2 | 4 | 827.8 ± 0.2 | 201.3 ± 0.1 | +0.82 |
| Ca1 | 4 | 1071.1 ± 0.1 | 7.1 ± 0.1 | +0.63 |
| Rb1 | 4 | 3187.1 ± 0.1 | 42.0 ± <0.1 | +0.50 |

### RbCdCl3, a competing phase

Within 0.02 Å its space group is Pnma, and its cell of 20 atoms has these vectors in Å, which fix x, y and z: a₁ = (0.0000, -4.0149, 0.0000); a₂ = (-8.8925, 0.0000, 0.0000); a₃ = (0.0000, 0.0000, -14.9003). Each atom's number in VASP's tables for this cell (a supercell has its own), its site and its fractional coordinates are:

```
  1 Cl1   0.25000 0.02721 0.39889
  2 Cl2   0.25000 0.66949 0.50399
  3 Cl2   0.75000 0.83051 0.00399
  4 Cl2   0.25000 0.16949 0.99601
  5 Cl3   0.75000 0.21283 0.20921
  6 Cl3   0.25000 0.78717 0.79079
  7 Cl3   0.75000 0.71283 0.29079
  8 Cl1   0.75000 0.97279 0.60111
  9 Cl1   0.25000 0.52721 0.10111
 10 Cl1   0.75000 0.47279 0.89889
 11 Cl3   0.25000 0.28717 0.70921
 12 Cl2   0.75000 0.33051 0.49601
 13 Rb1   0.25000 0.42562 0.32662
 14 Rb1   0.75000 0.57438 0.67338
 15 Rb1   0.25000 0.92562 0.17338
 16 Rb1   0.75000 0.07438 0.82662
 17 Cd1   0.25000 0.16526 0.55705
 18 Cd1   0.75000 0.83474 0.44295
 19 Cd1   0.25000 0.66526 0.94295
 20 Cd1   0.75000 0.33474 0.05705
```

| Site | Atoms in the cell | Neighbours (within 1.2 times either atom's nearest, as they are or scaled by covalent radii, with no atom but hydrogen between; a cation among anions lists only those) |
| --- | --- | --- |
| Cl1 | 4 | 3 Cd at 2.66–2.72 Å; 2 Rb at 3.48–3.70 Å |
| Cl2 | 4 | 2 Cd at 2.65 Å; 3 Rb at 3.33–3.42 Å |
| Cl3 | 4 | 1 Cd at 2.51 Å; 4 Rb at 3.27–3.29 Å |
| Rb1 | 4 | 9 Cl at 3.27–3.70 Å |
| Cd1 | 4 | 6 Cl at 2.51–2.72 Å |

The main mesh makes the crystal repeat after at least 29.8 Å, with 64 k-points. On it r²SCAN-L's least direct gap is 4.37 eV. VASP's susceptibility, in 10⁻⁶ cm³ per mole of cells, and its tensors, in ppm, are:

```
Approximate magnetic susceptibility, vGv (10^-6 cm^3/mole)
     1       -357.675902          0.000000          0.000000
     2          0.000000       -357.599675          0.000000
     3          0.000000          0.000000       -356.531163

CSA tensor (J. Mason, Solid State Nucl. Magn. Reson. 2, 285 (1993))
  for chemical shielding  (including the isotropic core contribution)
  BDIR labels direction of applied magnetic field (i.e. B0)
  For BDIR==1, B0 along x-axis, etc.
  Induced field listed along cartesian directions for each BDIR
 ------------------------------------------------------------------------------------------
                 EXCLUDING G=0 CONTRIBUTION              INCLUDING G=0 CONTRIBUTION
 ------------------------------------------------------------------------------------------
  ion  BDIR            X           Y           Z                X           Y           Z
          (   iso_shield        span        skew ) (   iso_shield        span        skew )
 ------------------------------------------------------------------------------------------
    1     1     735.3046     -0.0000     26.6891         747.6977     -0.0000     26.6891
          2      -0.0000    764.3325      0.0000          -0.0000    776.7489      0.0000
          3      26.9461      0.0000    748.7931          26.9461      0.0000    761.1948
          (     749.4767     55.3052     -0.8058 ) (     761.8805     55.3073     -0.8065 )
    2     1     816.3678     -0.0000    -31.9576         828.7609     -0.0000    -31.9576
          2       0.0000    847.8592      0.0000           0.0000    860.2757      0.0000
          3     -32.5734     -0.0000    771.9291         -32.5734     -0.0000    784.3308
          (     812.0521     92.8868     -0.6870 ) (     824.4558     92.9034     -0.6866 )
    3     1     816.3678      0.0000     31.9576         828.7609      0.0000     31.9576
          2       0.0000    847.8592     -0.0000           0.0000    860.2757     -0.0000
          3      32.5734      0.0000    771.9291          32.5734      0.0000    784.3308
          (     812.0521     92.8868     -0.6870 ) (     824.4558     92.9034     -0.6866 )
    4     1     816.3678      0.0000     31.9576         828.7609      0.0000     31.9576
          2       0.0000    847.8592     -0.0000           0.0000    860.2757     -0.0000
          3      32.5734     -0.0000    771.9291          32.5734     -0.0000    784.3308
          (     812.0521     92.8868     -0.6870 ) (     824.4558     92.9034     -0.6866 )
    5     1     854.5334     -0.0000    -15.5797         866.9264     -0.0000    -15.5797
          2      -0.0000    862.0341     -0.0000          -0.0000    874.4505     -0.0000
          3     -16.1143     -0.0000    885.2555         -16.1143     -0.0000    897.6572
          (     867.2743     44.1403      0.3562 ) (     879.6781     44.1463      0.3552 )
    6     1     854.5334      0.0000    -15.5797         866.9264      0.0000    -15.5797
          2       0.0000    862.0341     -0.0000           0.0000    874.4505     -0.0000
          3     -16.1143     -0.0000    885.2555         -16.1143     -0.0000    897.6572
          (     867.2743     44.1403      0.3562 ) (     879.6781     44.1463      0.3552 )
    7     1     854.5334     -0.0000     15.5797         866.9264     -0.0000     15.5797
          2      -0.0000    862.0341      0.0000          -0.0000    874.4505      0.0000
          3      16.1143      0.0000    885.2555          16.1143      0.0000    897.6572
          (     867.2743     44.1403      0.3562 ) (     879.6781     44.1463      0.3552 )
    8     1     735.3046     -0.0000     26.6891         747.6977     -0.0000     26.6891
          2       0.0000    764.3325      0.0000           0.0000    776.7489      0.0000
          3      26.9461      0.0000    748.7931          26.9461      0.0000    761.1948
          (     749.4767     55.3052     -0.8058 ) (     761.8805     55.3073     -0.8065 )
    9     1     735.3046      0.0000    -26.6891         747.6977      0.0000    -26.6891
          2       0.0000    764.3325      0.0000           0.0000    776.7489      0.0000
          3     -26.9461      0.0000    748.7931         -26.9461      0.0000    761.1948
          (     749.4767     55.3052     -0.8058 ) (     761.8805     55.3073     -0.8065 )
   10     1     735.3046     -0.0000    -26.6891         747.6977     -0.0000    -26.6891
          2       0.0000    764.3325      0.0000           0.0000    776.7489      0.0000
          3     -26.9461     -0.0000    748.7931         -26.9461     -0.0000    761.1948
          (     749.4767     55.3052     -0.8058 ) (     761.8805     55.3073     -0.8065 )
   11     1     854.5334     -0.0000     15.5797         866.9264     -0.0000     15.5797
          2      -0.0000    862.0341      0.0000          -0.0000    874.4505      0.0000
          3      16.1143      0.0000    885.2555          16.1143      0.0000    897.6572
          (     867.2743     44.1403      0.3562 ) (     879.6781     44.1463      0.3552 )
   12     1     816.3678     -0.0000    -31.9576         828.7609     -0.0000    -31.9576
          2       0.0000    847.8592      0.0000           0.0000    860.2757      0.0000
          3     -32.5734     -0.0000    771.9291         -32.5734     -0.0000    784.3308
          (     812.0521     92.8868     -0.6870 ) (     824.4558     92.9034     -0.6866 )
   13     1    3129.1217      0.0000     10.0919        3141.5148      0.0000     10.0919
          2      -0.0000   3126.9331      0.0000          -0.0000   3139.3495      0.0000
          3      11.9939     -0.0000   3127.0108          11.9939     -0.0000   3139.4125
          (    3127.6885     22.1864      0.1022 ) (    3140.0923     22.1856      0.1004 )
   14     1    3129.1217      0.0000     10.0919        3141.5148      0.0000     10.0919
          2      -0.0000   3126.9331     -0.0000          -0.0000   3139.3495     -0.0000
          3      11.9939     -0.0000   3127.0108          11.9939     -0.0000   3139.4125
          (    3127.6885     22.1864      0.1022 ) (    3140.0923     22.1856      0.1004 )
   15     1    3129.1217      0.0000    -10.0919        3141.5148      0.0000    -10.0919
          2       0.0000   3126.9331      0.0000           0.0000   3139.3495      0.0000
          3     -11.9939      0.0000   3127.0108         -11.9939      0.0000   3139.4125
          (    3127.6885     22.1864      0.1022 ) (    3140.0923     22.1856      0.1004 )
   16     1    3129.1217      0.0000    -10.0919        3141.5148      0.0000    -10.0919
          2       0.0000   3126.9331     -0.0000           0.0000   3139.3495     -0.0000
          3     -11.9939      0.0000   3127.0108         -11.9939      0.0000   3139.4125
          (    3127.6885     22.1864      0.1022 ) (    3140.0923     22.1856      0.1004 )
   17     1    3580.2430      0.0000     71.2982        3592.6361      0.0000     71.2982
          2       0.0000   3619.4778      0.0000           0.0000   3631.8942      0.0000
          3      71.1212     -0.0000   3705.2664          71.1212     -0.0000   3717.6681
          (    3634.9957    189.5103      0.2457 ) (    3647.3995    189.5160      0.2454 )
   18     1    3580.2430      0.0000     71.2982        3592.6361      0.0000     71.2982
          2       0.0000   3619.4778      0.0000           0.0000   3631.8942      0.0000
          3      71.1212     -0.0000   3705.2664          71.1212     -0.0000   3717.6681
          (    3634.9957    189.5103      0.2457 ) (    3647.3995    189.5160      0.2454 )
   19     1    3580.2430     -0.0000    -71.2982        3592.6361     -0.0000    -71.2982
          2      -0.0000   3619.4778      0.0000          -0.0000   3631.8942      0.0000
          3     -71.1212      0.0000   3705.2664         -71.1212      0.0000   3717.6681
          (    3634.9957    189.5103      0.2457 ) (    3647.3995    189.5160      0.2454 )
   20     1    3580.2430     -0.0000    -71.2982        3592.6361     -0.0000    -71.2982
          2       0.0000   3619.4778      0.0000           0.0000   3631.8942      0.0000
          3     -71.1212      0.0000   3705.2664         -71.1212      0.0000   3717.6681
          (    3634.9957    189.5103      0.2457 ) (    3647.3995    189.5160      0.2454 )
```

The susceptibility's mean is -357.3. For a cell of 532.0 Å³ that is -1.115×10⁻⁶ by volume, so the sample's own field adds −(8π/3) × (-1.115) = 9.34 ppm. Atom 1's tensor without that term has the diagonal 735.30, 764.33, 748.79, whose mean is 749.48. With the term, and averaged over like atoms, Cl1 has 758.82 ppm. Like atoms differ by at most 0.00 ppm before they are averaged.

| Site | σ₁₁ | σ₂₂ | σ₃₃ | Isotropic |
| --- | --- | --- | --- | --- |
| Cl1 | 723.7 | 773.7 | 779.0 | 758.8 |
| Cl2 | 764.3 | 842.7 | 857.2 | 821.4 |
| Cl3 | 857.2 | 871.4 | 901.3 | 876.6 |
| Rb1 | 3126.3 | 3136.3 | 3148.5 | 3137.0 |
| Cd1 | 3557.3 | 3628.8 | 3746.8 | 3644.3 |

The coarser mesh makes the crystal repeat after at least 24.1 Å, with 36 k-points. On it r²SCAN-L's least direct gap is 4.45 eV. VASP's susceptibility, in 10⁻⁶ cm³ per mole of cells, and its tensors, in ppm, are:

```
Approximate magnetic susceptibility, vGv (10^-6 cm^3/mole)
     1       -356.871428          0.000000          0.000000
     2         -0.000000       -358.028310          0.000000
     3          0.000000          0.000000       -357.552387

CSA tensor (J. Mason, Solid State Nucl. Magn. Reson. 2, 285 (1993))
  for chemical shielding  (including the isotropic core contribution)
  BDIR labels direction of applied magnetic field (i.e. B0)
  For BDIR==1, B0 along x-axis, etc.
  Induced field listed along cartesian directions for each BDIR
 ------------------------------------------------------------------------------------------
                 EXCLUDING G=0 CONTRIBUTION              INCLUDING G=0 CONTRIBUTION
 ------------------------------------------------------------------------------------------
  ion  BDIR            X           Y           Z                X           Y           Z
          (   iso_shield        span        skew ) (   iso_shield        span        skew )
 ------------------------------------------------------------------------------------------
    1     1     735.5547      0.0000     26.5868         747.9249      0.0000     26.5868
          2       0.0000    764.3986     -0.0000           0.0000    776.8363     -0.0000
          3      26.7654      0.0000    749.1071          26.7654      0.0000    761.5572
          (     749.6868     55.0465     -0.8018 ) (     762.1062     55.0662     -0.8025 )
    2     1     816.6129     -0.0000    -31.9726         828.9831     -0.0000    -31.9726
          2      -0.0000    847.9010      0.0000          -0.0000    860.3388      0.0000
          3     -32.7117      0.0000    772.5311         -32.7117      0.0000    784.9813
          (     812.3483     92.4674     -0.6931 ) (     824.7677     92.4725     -0.6920 )
    3     1     816.6129     -0.0000     31.9726         828.9831     -0.0000     31.9726
          2       0.0000    847.9010      0.0000           0.0000    860.3388      0.0000
          3      32.7117     -0.0000    772.5311          32.7117     -0.0000    784.9813
          (     812.3483     92.4674     -0.6931 ) (     824.7677     92.4725     -0.6920 )
    4     1     816.6129      0.0000     31.9726         828.9831      0.0000     31.9726
          2       0.0000    847.9010      0.0000           0.0000    860.3388      0.0000
          3      32.7117      0.0000    772.5311          32.7117      0.0000    784.9813
          (     812.3483     92.4674     -0.6931 ) (     824.7677     92.4725     -0.6920 )
    5     1     854.9016     -0.0000    -15.4891         867.2718     -0.0000    -15.4891
          2       0.0000    862.0703      0.0000           0.0000    874.5080      0.0000
          3     -16.0184      0.0000    885.6242         -16.0184      0.0000    898.0743
          (     867.5320     44.0068      0.3723 ) (     879.9514     44.0627      0.3706 )
    6     1     854.9016     -0.0000    -15.4891         867.2718     -0.0000    -15.4891
          2       0.0000    862.0703      0.0000           0.0000    874.5080      0.0000
          3     -16.0184      0.0000    885.6242         -16.0184      0.0000    898.0743
          (     867.5320     44.0068      0.3723 ) (     879.9514     44.0627      0.3706 )
    7     1     854.9016      0.0000     15.4891         867.2718      0.0000     15.4891
          2       0.0000    862.0703     -0.0000           0.0000    874.5080     -0.0000
          3      16.0184     -0.0000    885.6242          16.0184     -0.0000    898.0743
          (     867.5320     44.0068      0.3723 ) (     879.9514     44.0627      0.3706 )
    8     1     735.5547     -0.0000     26.5868         747.9249     -0.0000     26.5868
          2       0.0000    764.3986     -0.0000           0.0000    776.8363     -0.0000
          3      26.7654      0.0000    749.1071          26.7654      0.0000    761.5572
          (     749.6868     55.0465     -0.8018 ) (     762.1062     55.0662     -0.8025 )
    9     1     735.5547      0.0000    -26.5868         747.9249      0.0000    -26.5868
          2       0.0000    764.3986     -0.0000           0.0000    776.8363     -0.0000
          3     -26.7654     -0.0000    749.1071         -26.7654     -0.0000    761.5572
          (     749.6868     55.0465     -0.8018 ) (     762.1062     55.0662     -0.8025 )
   10     1     735.5547      0.0000    -26.5868         747.9249      0.0000    -26.5868
          2       0.0000    764.3986     -0.0000           0.0000    776.8363     -0.0000
          3     -26.7654     -0.0000    749.1071         -26.7654     -0.0000    761.5572
          (     749.6868     55.0465     -0.8018 ) (     762.1062     55.0662     -0.8025 )
   11     1     854.9016      0.0000     15.4891         867.2718      0.0000     15.4891
          2       0.0000    862.0703     -0.0000           0.0000    874.5080     -0.0000
          3      16.0184      0.0000    885.6242          16.0184      0.0000    898.0743
          (     867.5320     44.0068      0.3723 ) (     879.9514     44.0627      0.3706 )
   12     1     816.6129      0.0000    -31.9726         828.9831      0.0000    -31.9726
          2       0.0000    847.9010      0.0000           0.0000    860.3388      0.0000
          3     -32.7117      0.0000    772.5311         -32.7117      0.0000    784.9813
          (     812.3483     92.4674     -0.6931 ) (     824.7677     92.4725     -0.6920 )
   13     1    3129.1174     -0.0000     10.1198        3141.4876     -0.0000     10.1198
          2       0.0000   3126.7707      0.0000           0.0000   3139.2085      0.0000
          3      12.0367      0.0000   3126.9680          12.0367      0.0000   3139.4181
          (    3127.6187     22.2605      0.1143 ) (    3140.0381     22.2529      0.1118 )
   14     1    3129.1174     -0.0000     10.1198        3141.4876     -0.0000     10.1198
          2       0.0000   3126.7707      0.0000           0.0000   3139.2085      0.0000
          3      12.0367      0.0000   3126.9680          12.0367      0.0000   3139.4181
          (    3127.6187     22.2605      0.1143 ) (    3140.0381     22.2529      0.1118 )
   15     1    3129.1174      0.0000    -10.1198        3141.4876     -0.0000    -10.1198
          2      -0.0000   3126.7707     -0.0000          -0.0000   3139.2085     -0.0000
          3     -12.0367      0.0000   3126.9680         -12.0367      0.0000   3139.4181
          (    3127.6187     22.2605      0.1143 ) (    3140.0381     22.2529      0.1118 )
   16     1    3129.1174      0.0000    -10.1198        3141.4876     -0.0000    -10.1198
          2      -0.0000   3126.7707      0.0000          -0.0000   3139.2085      0.0000
          3     -12.0367      0.0000   3126.9680         -12.0367      0.0000   3139.4181
          (    3127.6187     22.2605      0.1143 ) (    3140.0381     22.2529      0.1118 )
   17     1    3580.4134      0.0000     71.4163        3592.7836     -0.0000     71.4163
          2       0.0000   3619.4773      0.0000           0.0000   3631.9151      0.0000
          3      71.3311      0.0000   3705.6803          71.3311      0.0000   3718.1305
          (    3635.1903    189.9175      0.2482 ) (    3647.6097    189.9702      0.2478 )
   18     1    3580.4134      0.0000     71.4163        3592.7836     -0.0000     71.4163
          2       0.0000   3619.4773      0.0000           0.0000   3631.9151      0.0000
          3      71.3311      0.0000   3705.6803          71.3311      0.0000   3718.1305
          (    3635.1903    189.9175      0.2482 ) (    3647.6097    189.9702      0.2478 )
   19     1    3580.4134     -0.0000    -71.4163        3592.7836     -0.0000    -71.4163
          2       0.0000   3619.4773      0.0000           0.0000   3631.9151      0.0000
          3     -71.3311     -0.0000   3705.6803         -71.3311     -0.0000   3718.1305
          (    3635.1903    189.9175      0.2482 ) (    3647.6097    189.9702      0.2478 )
   20     1    3580.4134     -0.0000    -71.4163        3592.7836     -0.0000    -71.4163
          2      -0.0000   3619.4773      0.0000          -0.0000   3631.9151      0.0000
          3     -71.3311     -0.0000   3705.6803         -71.3311     -0.0000   3718.1305
          (    3635.1903    189.9175      0.2482 ) (    3647.6097    189.9702      0.2478 )
```

The susceptibility's mean is -357.5. For a cell of 532.0 Å³ that is -1.116×10⁻⁶ by volume, so the sample's own field adds −(8π/3) × (-1.116) = 9.35 ppm. Atom 1's tensor without that term has the diagonal 735.55, 764.40, 749.11, whose mean is 749.69. With the term, and averaged over like atoms, Cl1 has 759.04 ppm. Like atoms differ by at most 0.00 ppm before they are averaged.

| Site | σ₁₁ | σ₂₂ | σ₃₃ | Isotropic |
| --- | --- | --- | --- | --- |
| Cl1 | 724.1 | 773.8 | 779.2 | 759.0 |
| Cl2 | 764.8 | 843.0 | 857.3 | 821.7 |
| Cl3 | 857.6 | 871.4 | 901.6 | 876.9 |
| Rb1 | 3126.3 | 3136.1 | 3148.5 | 3137.0 |
| Cd1 | 3557.4 | 3628.8 | 3747.4 | 3644.5 |

| Site | Atoms | Isotropic shielding (ppm) | Span (ppm) | Skew |
| --- | --- | --- | --- | --- |
| Cl1 | 4 | 758.8 ± 0.2 | 55.3 ± 0.2 | -0.81 |
| Cl2 | 4 | 821.4 ± 0.3 | 92.9 ± 0.4 | -0.69 |
| Cl3 | 4 | 876.6 ± 0.3 | 44.1 ± 0.1 | +0.36 |
| Rb1 | 4 | 3137.0 ± 0.1 | 22.2 ± 0.1 | +0.10 |
| Cd1 | 4 | 3644.3 ± 0.2 | 189.5 ± 0.4 | +0.25 |

### RbSr2Cl5, a competing phase

Within 0.02 Å its space group is P21/c, and its cell of 32 atoms has these vectors in Å, which fix x, y and z: a₁ = (0.0000, -7.8684, 0.0000); a₂ = (-8.9731, 0.0000, 0.0000); a₃ = (0.0575, 0.0000, -12.5691). Each atom's number in VASP's tables for this cell (a supercell has its own), its site and its fractional coordinates are:

```
  1 Cl1   0.17624 0.46254 0.42003
  2 Cl1   0.82376 0.53746 0.57997
  3 Cl1   0.67624 0.53746 0.07997
  4 Cl1   0.32376 0.46254 0.92003
  5 Cl2   0.83518 0.78672 0.31409
  6 Cl2   0.16482 0.21329 0.68591
  7 Cl2   0.33518 0.21329 0.18591
  8 Cl2   0.66482 0.78672 0.81409
  9 Cl3   0.31055 0.77373 0.21752
 10 Cl3   0.68945 0.22627 0.78248
 11 Cl3   0.81055 0.22627 0.28248
 12 Cl3   0.18945 0.77373 0.71752
 13 Cl4   0.45265 0.78638 0.49772
 14 Cl4   0.54735 0.21362 0.50228
 15 Cl4   0.95265 0.21362 0.00228
 16 Cl4   0.04735 0.78638 0.99772
 17 Cl5   0.66228 0.96073 0.09848
 18 Cl5   0.33772 0.03927 0.90152
 19 Cl5   0.16228 0.03927 0.40152
 20 Cl5   0.83772 0.96073 0.59848
 21 Rb1   0.05607 0.49049 0.16647
 22 Rb1   0.94393 0.50951 0.83353
 23 Rb1   0.55607 0.50951 0.33353
 24 Rb1   0.44393 0.49049 0.66647
 25 Sr1   0.02722 0.99965 0.17698
 26 Sr1   0.97278 0.00035 0.82302
 27 Sr1   0.52722 0.00035 0.32302
 28 Sr1   0.47278 0.99965 0.67698
 29 Sr2   0.06840 0.75134 0.49281
 30 Sr2   0.93160 0.24866 0.50719
 31 Sr2   0.56840 0.24866 0.00719
 32 Sr2   0.43160 0.75134 0.99281
```

| Site | Atoms in the cell | Neighbours (within 1.2 times either atom's nearest, as they are or scaled by covalent radii, with no atom but hydrogen between; a cation among anions lists only those) |
| --- | --- | --- |
| Cl1 | 4 | 2 Sr at 2.87–2.93 Å; 2 Rb at 3.21–3.33 Å; 1 Rb at 3.75 Å |
| Cl2 | 4 | 3 Sr at 2.92–3.09 Å; 2 Rb at 3.33–3.67 Å; 1 Cl at 3.42 Å |
| Cl3 | 4 | 3 Sr at 2.96–3.06 Å; 2 Rb at 3.30–3.39 Å; 2 Cl at 3.45–3.51 Å |
| Cl4 | 4 | 3 Sr at 2.95–3.04 Å; 2 Rb at 3.32–3.41 Å; 2 Cl at 3.44–3.45 Å |
| Cl5 | 4 | 4 Sr at 2.93–3.06 Å; 3 Cl at 3.42–3.51 Å |
| Rb1 | 4 | 9 Cl at 3.21–3.75 Å |
| Sr1 | 4 | 8 Cl at 2.95–3.09 Å |
| Sr2 | 4 | 7 Cl at 2.87–3.04 Å |

The main mesh makes the crystal repeat after at least 25.1 Å, with 24 k-points. On it r²SCAN-L's least direct gap is 6.06 eV. VASP's susceptibility, in 10⁻⁶ cm³ per mole of cells, and its tensors, in ppm, are:

```
Approximate magnetic susceptibility, vGv (10^-6 cm^3/mole)
     1       -575.626918          0.000000         -0.916125
     2          0.000000       -571.320437          0.000000
     3         -0.807754          0.000000       -574.174779

CSA tensor (J. Mason, Solid State Nucl. Magn. Reson. 2, 285 (1993))
  for chemical shielding  (including the isotropic core contribution)
  BDIR labels direction of applied magnetic field (i.e. B0)
  For BDIR==1, B0 along x-axis, etc.
  Induced field listed along cartesian directions for each BDIR
 ------------------------------------------------------------------------------------------
                 EXCLUDING G=0 CONTRIBUTION              INCLUDING G=0 CONTRIBUTION
 ------------------------------------------------------------------------------------------
  ion  BDIR            X           Y           Z                X           Y           Z
          (   iso_shield        span        skew ) (   iso_shield        span        skew )
 ------------------------------------------------------------------------------------------
    1     1     825.7515     -4.2815      9.1874         837.4252     -4.2815      9.1981
          2      -7.9303    800.8448     -6.3269          -7.9303    812.4777     -6.3269
          3       7.6969     -5.1073    813.4327           7.7072     -5.1073    825.0999
          (     813.3430     33.8118      0.3323 ) (     825.0010     33.8526      0.3318 )
    2     1     825.7515     -4.2815      9.1874         837.4252     -4.2815      9.1981
          2      -7.9303    800.8448     -6.3269          -7.9303    812.4777     -6.3269
          3       7.6969     -5.1073    813.4327           7.7072     -5.1073    825.0999
          (     813.3430     33.8118      0.3323 ) (     825.0010     33.8526      0.3318 )
    3     1     825.7515      4.2815      9.1874         837.4252      4.2815      9.1981
          2       7.9303    800.8448      6.3269           7.9303    812.4777      6.3269
          3       7.6969      5.1073    813.4327           7.7072      5.1073    825.0999
          (     813.3430     33.8118      0.3323 ) (     825.0010     33.8526      0.3318 )
    4     1     825.7515      4.2815      9.1874         837.4252      4.2815      9.1981
          2       7.9303    800.8448      6.3269           7.9303    812.4777      6.3269
          3       7.6969      5.1073    813.4327           7.7072      5.1073    825.0999
          (     813.3430     33.8118      0.3323 ) (     825.0010     33.8526      0.3318 )
    5     1     812.4964     -8.8552    -10.8305         824.1701     -8.8552    -10.8198
          2      -7.9102    837.3741     19.0685          -7.9102    849.0071     19.0685
          3     -13.2832     19.9504    818.8078         -13.2729     19.9504    830.4750
          (     822.8928     52.3999      0.5803 ) (     834.5507     52.3661      0.5810 )
    6     1     812.4964     -8.8552    -10.8305         824.1701     -8.8552    -10.8198
          2      -7.9102    837.3741     19.0685          -7.9102    849.0071     19.0685
          3     -13.2832     19.9504    818.8078         -13.2729     19.9504    830.4750
          (     822.8928     52.3999      0.5803 ) (     834.5507     52.3661      0.5810 )
    7     1     812.4964      8.8552    -10.8305         824.1701      8.8552    -10.8198
          2       7.9102    837.3741    -19.0685           7.9102    849.0071    -19.0685
          3     -13.2832    -19.9504    818.8078         -13.2729    -19.9504    830.4750
          (     822.8928     52.3999      0.5803 ) (     834.5507     52.3661      0.5810 )
    8     1     812.4964      8.8552    -10.8305         824.1701      8.8552    -10.8198
          2       7.9102    837.3741    -19.0685           7.9102    849.0071    -19.0685
          3     -13.2832    -19.9504    818.8078         -13.2729    -19.9504    830.4750
          (     822.8928     52.3999      0.5803 ) (     834.5507     52.3661      0.5810 )
    9     1     835.7298      3.9821      0.4671         847.4035      3.9821      0.4777
          2       4.1601    810.1193      6.0814           4.1601    821.7523      6.0814
          3       1.5584     10.2081    808.4857           1.5687     10.2081    820.1530
          (     818.1116     35.5564      0.1127 ) (     829.7696     35.5783      0.1135 )
   10     1     835.7298      3.9821      0.4671         847.4035      3.9821      0.4777
          2       4.1601    810.1193      6.0814           4.1601    821.7523      6.0814
          3       1.5584     10.2081    808.4857           1.5687     10.2081    820.1530
          (     818.1116     35.5564      0.1127 ) (     829.7696     35.5783      0.1135 )
   11     1     835.7298     -3.9821      0.4671         847.4035     -3.9821      0.4777
          2      -4.1601    810.1193     -6.0814          -4.1601    821.7523     -6.0814
          3       1.5584    -10.2081    808.4857           1.5687    -10.2081    820.1530
          (     818.1116     35.5564      0.1127 ) (     829.7696     35.5783      0.1135 )
   12     1     835.7298     -3.9821      0.4671         847.4035     -3.9821      0.4777
          2      -4.1601    810.1193     -6.0814          -4.1601    821.7523     -6.0814
          3       1.5584    -10.2081    808.4857           1.5687    -10.2081    820.1530
          (     818.1116     35.5564      0.1127 ) (     829.7696     35.5783      0.1135 )
   13     1     792.8203     -6.0910      9.7244         804.4941     -6.0910      9.7351
          2      -6.0295    767.6728      6.3268          -6.0295    779.3057      6.3268
          3      11.4703      3.7981    829.8373          11.4805      3.7981    841.5045
          (     796.7768     67.4074      0.2091 ) (     808.4348     67.4445      0.2087 )
   14     1     792.8203     -6.0910      9.7244         804.4941     -6.0910      9.7351
          2      -6.0295    767.6728      6.3268          -6.0295    779.3057      6.3268
          3      11.4703      3.7981    829.8373          11.4805      3.7981    841.5045
          (     796.7768     67.4074      0.2091 ) (     808.4348     67.4445      0.2087 )
   15     1     792.8203      6.0910      9.7244         804.4941      6.0910      9.7351
          2       6.0295    767.6728     -6.3268           6.0295    779.3057     -6.3268
          3      11.4703     -3.7981    829.8373          11.4805     -3.7981    841.5045
          (     796.7768     67.4074      0.2091 ) (     808.4348     67.4445      0.2087 )
   16     1     792.8203      6.0910      9.7244         804.4941      6.0910      9.7351
          2       6.0295    767.6728     -6.3268           6.0295    779.3057     -6.3268
          3      11.4703     -3.7981    829.8373          11.4805     -3.7981    841.5045
          (     796.7768     67.4074      0.2091 ) (     808.4348     67.4445      0.2087 )
   17     1     797.9154     11.5187      6.0785         809.5891     11.5187      6.0892
          2       6.0468    773.3006     20.3493           6.0468    784.9335     20.3493
          3       3.4804     16.6020    790.5146           3.4907     16.6020    802.1819
          (     787.2435     48.4505     -0.2672 ) (     798.9015     48.4768     -0.2671 )
   18     1     797.9154     11.5187      6.0785         809.5891     11.5187      6.0892
          2       6.0468    773.3006     20.3493           6.0468    784.9335     20.3493
          3       3.4804     16.6020    790.5146           3.4907     16.6020    802.1819
          (     787.2435     48.4505     -0.2672 ) (     798.9015     48.4768     -0.2671 )
   19     1     797.9154    -11.5187      6.0785         809.5891    -11.5187      6.0892
          2      -6.0468    773.3006    -20.3493          -6.0468    784.9335    -20.3493
          3       3.4804    -16.6020    790.5146           3.4907    -16.6020    802.1819
          (     787.2435     48.4505     -0.2672 ) (     798.9015     48.4768     -0.2671 )
   20     1     797.9154    -11.5187      6.0785         809.5891    -11.5187      6.0892
          2      -6.0468    773.3006    -20.3493          -6.0468    784.9335    -20.3493
          3       3.4804    -16.6020    790.5146           3.4907    -16.6020    802.1819
          (     787.2435     48.4505     -0.2672 ) (     798.9015     48.4768     -0.2671 )
   21     1    3151.6725      6.5163     -1.0118        3163.3463      6.5163     -1.0011
          2       6.5017   3150.7911     17.9257           6.5017   3162.4240     17.9257
          3      -2.3406     17.4506   3129.4653          -2.3303     17.4506   3141.1326
          (    3143.9763     44.1542     -0.4208 ) (    3155.6343     44.1419     -0.4213 )
   22     1    3151.6725      6.5163     -1.0118        3163.3463      6.5163     -1.0011
          2       6.5017   3150.7911     17.9257           6.5017   3162.4240     17.9257
          3      -2.3406     17.4506   3129.4653          -2.3303     17.4506   3141.1326
          (    3143.9763     44.1542     -0.4208 ) (    3155.6343     44.1419     -0.4213 )
   23     1    3151.6725     -6.5163     -1.0118        3163.3463     -6.5163     -1.0011
          2      -6.5017   3150.7911    -17.9257          -6.5017   3162.4240    -17.9257
          3      -2.3406    -17.4506   3129.4653          -2.3303    -17.4506   3141.1326
          (    3143.9763     44.1542     -0.4208 ) (    3155.6343     44.1419     -0.4213 )
   24     1    3151.6725     -6.5163     -1.0118        3163.3463     -6.5163     -1.0011
          2      -6.5017   3150.7911    -17.9257          -6.5017   3162.4240    -17.9257
          3      -2.3406    -17.4506   3129.4653          -2.3303    -17.4506   3141.1326
          (    3143.9763     44.1542     -0.4208 ) (    3155.6343     44.1419     -0.4213 )
   25     1    3006.2714     -2.8626      8.8404        3017.9451     -2.8626      8.8511
          2      -5.7104   2966.0768    -22.4437          -5.7104   2977.7097    -22.4437
          3      11.0978    -22.7473   2983.5778          11.1081    -22.7473   2995.2450
          (    2985.3086     63.4376     -0.2909 ) (    2996.9666     63.4706     -0.2905 )
   26     1    3006.2714     -2.8626      8.8404        3017.9451     -2.8626      8.8511
          2      -5.7104   2966.0768    -22.4437          -5.7104   2977.7097    -22.4437
          3      11.0978    -22.7473   2983.5778          11.1081    -22.7473   2995.2450
          (    2985.3086     63.4376     -0.2909 ) (    2996.9666     63.4706     -0.2905 )
   27     1    3006.2714      2.8626      8.8404        3017.9451      2.8626      8.8511
          2       5.7104   2966.0768     22.4437           5.7104   2977.7097     22.4437
          3      11.0978     22.7473   2983.5778          11.1081     22.7473   2995.2450
          (    2985.3086     63.4376     -0.2909 ) (    2996.9666     63.4706     -0.2905 )
   28     1    3006.2714      2.8626      8.8404        3017.9451      2.8626      8.8511
          2       5.7104   2966.0768     22.4437           5.7104   2977.7097     22.4437
          3      11.0978     22.7473   2983.5778          11.1081     22.7473   2995.2450
          (    2985.3086     63.4376     -0.2909 ) (    2996.9666     63.4706     -0.2905 )
   29     1    2955.0127    -10.5903      5.5594        2966.6865    -10.5903      5.5701
          2     -13.4568   2876.6103     26.2553         -13.4568   2888.2432     26.2553
          3       8.2415     25.7284   2914.3112           8.2518     25.7284   2925.9785
          (    2915.3114     95.7674     -0.3835 ) (    2926.9694     95.8029     -0.3834 )
   30     1    2955.0127    -10.5903      5.5594        2966.6865    -10.5903      5.5701
          2     -13.4568   2876.6103     26.2553         -13.4568   2888.2432     26.2553
          3       8.2415     25.7284   2914.3112           8.2518     25.7284   2925.9785
          (    2915.3114     95.7674     -0.3835 ) (    2926.9694     95.8029     -0.3834 )
   31     1    2955.0127     10.5903      5.5594        2966.6865     10.5903      5.5701
          2      13.4568   2876.6103    -26.2553          13.4568   2888.2432    -26.2553
          3       8.2415    -25.7284   2914.3112           8.2518    -25.7284   2925.9785
          (    2915.3114     95.7674     -0.3835 ) (    2926.9694     95.8029     -0.3834 )
   32     1    2955.0127     10.5903      5.5594        2966.6865     10.5903      5.5701
          2      13.4568   2876.6103    -26.2553          13.4568   2888.2432    -26.2553
          3       8.2415    -25.7284   2914.3112           8.2518    -25.7284   2925.9785
          (    2915.3114     95.7674     -0.3835 ) (    2926.9694     95.8029     -0.3834 )
```

The susceptibility's mean is -573.7. For a cell of 887.4 Å³ that is -1.074×10⁻⁶ by volume, so the sample's own field adds −(8π/3) × (-1.074) = 8.99 ppm. Atom 1's tensor without that term has the diagonal 825.75, 800.84, 813.43, whose mean is 813.34. With the term, and averaged over like atoms, Cl1 has 822.34 ppm. Like atoms differ by at most 0.00 ppm before they are averaged.

| Site | σ₁₁ | σ₂₂ | σ₃₃ | Isotropic |
| --- | --- | --- | --- | --- |
| Cl1 | 807.3 | 818.6 | 841.1 | 822.3 |
| Cl2 | 810.8 | 821.7 | 863.1 | 831.9 |
| Cl3 | 810.0 | 825.8 | 845.6 | 827.1 |
| Cl4 | 774.4 | 801.1 | 841.8 | 805.8 |
| Cl5 | 769.8 | 800.6 | 818.3 | 796.2 |
| Rb1 | 3127.8 | 3159.2 | 3171.9 | 3153.0 |
| Sr1 | 2959.5 | 3000.4 | 3023.0 | 2994.3 |
| Sr2 | 2870.3 | 2936.5 | 2966.1 | 2924.3 |

The coarser mesh makes the crystal repeat after at least 17.9 Å, with 12 k-points. On it r²SCAN-L's least direct gap is 6.18 eV. VASP's susceptibility, in 10⁻⁶ cm³ per mole of cells, and its tensors, in ppm, are:

```
Approximate magnetic susceptibility, vGv (10^-6 cm^3/mole)
     1       -575.879492          0.000000         -0.888295
     2          0.000000       -571.402276          0.000000
     3         -0.913788          0.000000       -574.182598

CSA tensor (J. Mason, Solid State Nucl. Magn. Reson. 2, 285 (1993))
  for chemical shielding  (including the isotropic core contribution)
  BDIR labels direction of applied magnetic field (i.e. B0)
  For BDIR==1, B0 along x-axis, etc.
  Induced field listed along cartesian directions for each BDIR
 ------------------------------------------------------------------------------------------
                 EXCLUDING G=0 CONTRIBUTION              INCLUDING G=0 CONTRIBUTION
 ------------------------------------------------------------------------------------------
  ion  BDIR            X           Y           Z                X           Y           Z
          (   iso_shield        span        skew ) (   iso_shield        span        skew )
 ------------------------------------------------------------------------------------------
    1     1     825.7033     -4.2629      9.1973         837.3906     -4.2629      9.2080
          2      -7.9032    801.8376     -6.6054          -7.9032    813.4801     -6.6054
          3       7.7865     -5.2363    814.1794           7.7987     -5.2363    825.8549
          (     813.9067     33.2345      0.3376 ) (     825.5752     33.2782      0.3372 )
    2     1     825.7033     -4.2629      9.1973         837.3906     -4.2629      9.2080
          2      -7.9032    801.8376     -6.6054          -7.9032    813.4801     -6.6054
          3       7.7865     -5.2363    814.1794           7.7987     -5.2363    825.8549
          (     813.9067     33.2345      0.3376 ) (     825.5752     33.2782      0.3372 )
    3     1     825.7033      4.2629      9.1973         837.3906      4.2629      9.2080
          2       7.9032    801.8376      6.6054           7.9032    813.4801      6.6054
          3       7.7865      5.2363    814.1794           7.7987      5.2363    825.8549
          (     813.9067     33.2345      0.3376 ) (     825.5752     33.2782      0.3372 )
    4     1     825.7033      4.2629      9.1973         837.3906      4.2629      9.2080
          2       7.9032    801.8376      6.6054           7.9032    813.4801      6.6054
          3       7.7865      5.2363    814.1794           7.7987      5.2363    825.8549
          (     813.9067     33.2345      0.3376 ) (     825.5752     33.2782      0.3372 )
    5     1     812.5236     -8.8573    -10.8233         824.2109     -8.8573    -10.8126
          2      -7.9318    838.1652     18.9027          -7.9318    849.8077     18.9027
          3     -13.3162     19.8580    819.5290         -13.3039     19.8580    831.2045
          (     823.4059     52.5187      0.5819 ) (     835.0744     52.4818      0.5826 )
    6     1     812.5236     -8.8573    -10.8233         824.2109     -8.8573    -10.8126
          2      -7.9318    838.1652     18.9027          -7.9318    849.8077     18.9027
          3     -13.3162     19.8580    819.5290         -13.3039     19.8580    831.2045
          (     823.4059     52.5187      0.5819 ) (     835.0744     52.4818      0.5826 )
    7     1     812.5236      8.8573    -10.8233         824.2109      8.8573    -10.8126
          2       7.9318    838.1652    -18.9027           7.9318    849.8077    -18.9027
          3     -13.3162    -19.8580    819.5290         -13.3039    -19.8580    831.2045
          (     823.4059     52.5187      0.5819 ) (     835.0744     52.4818      0.5826 )
    8     1     812.5236      8.8573    -10.8233         824.2109      8.8573    -10.8126
          2       7.9318    838.1652    -18.9027           7.9318    849.8077    -18.9027
          3     -13.3162    -19.8580    819.5290         -13.3039    -19.8580    831.2045
          (     823.4059     52.5187      0.5819 ) (     835.0744     52.4818      0.5826 )
    9     1     835.7414      3.9935      0.4786         847.4287      3.9935      0.4893
          2       4.2178    811.3744      6.5138           4.2178    823.0169      6.5138
          3       1.6081     10.6556    809.4456           1.6203     10.6556    821.1211
          (     818.8538     34.9968      0.0515 ) (     830.5222     35.0230      0.0526 )
   10     1     835.7414      3.9935      0.4786         847.4287      3.9935      0.4893
          2       4.2178    811.3744      6.5138           4.2178    823.0169      6.5138
          3       1.6081     10.6556    809.4456           1.6203     10.6556    821.1211
          (     818.8538     34.9968      0.0515 ) (     830.5222     35.0230      0.0526 )
   11     1     835.7414     -3.9935      0.4786         847.4287     -3.9935      0.4893
          2      -4.2178    811.3744     -6.5138          -4.2178    823.0169     -6.5138
          3       1.6081    -10.6556    809.4456           1.6203    -10.6556    821.1211
          (     818.8538     34.9968      0.0515 ) (     830.5222     35.0230      0.0526 )
   12     1     835.7414     -3.9935      0.4786         847.4287     -3.9935      0.4893
          2      -4.2178    811.3744     -6.5138          -4.2178    823.0169     -6.5138
          3       1.6081    -10.6556    809.4456           1.6203    -10.6556    821.1211
          (     818.8538     34.9968      0.0515 ) (     830.5222     35.0230      0.0526 )
   13     1     792.7989     -6.0961      9.7411         804.4862     -6.0961      9.7518
          2      -5.9729    768.1601      6.1678          -5.9729    779.8026      6.1678
          3      11.5633      3.2074    831.3387          11.5756      3.2074    843.0142
          (     797.4325     68.2473      0.2349 ) (     809.1010     68.2836      0.2344 )
   14     1     792.7989     -6.0961      9.7411         804.4862     -6.0961      9.7518
          2      -5.9729    768.1601      6.1678          -5.9729    779.8026      6.1678
          3      11.5633      3.2074    831.3387          11.5756      3.2074    843.0142
          (     797.4325     68.2473      0.2349 ) (     809.1010     68.2836      0.2344 )
   15     1     792.7989      6.0961      9.7411         804.4862      6.0961      9.7518
          2       5.9729    768.1601     -6.1678           5.9729    779.8026     -6.1678
          3      11.5633     -3.2074    831.3387          11.5756     -3.2074    843.0142
          (     797.4325     68.2473      0.2349 ) (     809.1010     68.2836      0.2344 )
   16     1     792.7989      6.0961      9.7411         804.4862      6.0961      9.7518
          2       5.9729    768.1601     -6.1678           5.9729    779.8026     -6.1678
          3      11.5633     -3.2074    831.3387          11.5756     -3.2074    843.0142
          (     797.4325     68.2473      0.2349 ) (     809.1010     68.2836      0.2344 )
   17     1     797.9455     11.5079      6.1028         809.6328     11.5079      6.1135
          2       6.0945    774.0680     20.3609           6.0945    785.7105     20.3609
          3       3.3948     16.6374    791.5549           3.4070     16.6374    803.2304
          (     787.8562     48.2545     -0.2579 ) (     799.5246     48.2822     -0.2579 )
   18     1     797.9455     11.5079      6.1028         809.6328     11.5079      6.1135
          2       6.0945    774.0680     20.3609           6.0945    785.7105     20.3609
          3       3.3948     16.6374    791.5549           3.4070     16.6374    803.2304
          (     787.8562     48.2545     -0.2579 ) (     799.5246     48.2822     -0.2579 )
   19     1     797.9455    -11.5079      6.1028         809.6328    -11.5079      6.1135
          2      -6.0945    774.0680    -20.3609          -6.0945    785.7105    -20.3609
          3       3.3948    -16.6374    791.5549           3.4070    -16.6374    803.2304
          (     787.8562     48.2545     -0.2579 ) (     799.5246     48.2822     -0.2579 )
   20     1     797.9455    -11.5079      6.1028         809.6328    -11.5079      6.1135
          2      -6.0945    774.0680    -20.3609          -6.0945    785.7105    -20.3609
          3       3.3948    -16.6374    791.5549           3.4070    -16.6374    803.2304
          (     787.8562     48.2545     -0.2579 ) (     799.5246     48.2822     -0.2579 )
   21     1    3151.6120      6.5305     -1.0120        3163.2993      6.5305     -1.0013
          2       6.4742   3151.3964     17.9134           6.4742   3163.0389     17.9134
          3      -2.3021     17.4797   3130.3053          -2.2899     17.4797   3141.9808
          (    3144.4379     43.9404     -0.3966 ) (    3156.1063     43.9290     -0.3973 )
   22     1    3151.6120      6.5305     -1.0120        3163.2993      6.5305     -1.0013
          2       6.4742   3151.3964     17.9134           6.4742   3163.0389     17.9134
          3      -2.3021     17.4797   3130.3053          -2.2899     17.4797   3141.9808
          (    3144.4379     43.9404     -0.3966 ) (    3156.1063     43.9290     -0.3973 )
   23     1    3151.6120     -6.5305     -1.0120        3163.2993     -6.5305     -1.0013
          2      -6.4742   3151.3964    -17.9134          -6.4742   3163.0389    -17.9134
          3      -2.3021    -17.4797   3130.3053          -2.2899    -17.4797   3141.9808
          (    3144.4379     43.9404     -0.3966 ) (    3156.1063     43.9290     -0.3973 )
   24     1    3151.6120     -6.5305     -1.0120        3163.2993     -6.5305     -1.0013
          2      -6.4742   3151.3964    -17.9134          -6.4742   3163.0389    -17.9134
          3      -2.3021    -17.4797   3130.3053          -2.2899    -17.4797   3141.9808
          (    3144.4379     43.9404     -0.3966 ) (    3156.1063     43.9290     -0.3973 )
   25     1    3006.2141     -2.8643      8.8382        3017.9014     -2.8643      8.8489
          2      -5.7730   2966.3407    -22.4625          -5.7730   2977.9832    -22.4625
          3      11.2002    -22.6792   2984.0236          11.2124    -22.6792   2995.6991
          (    2985.5261     63.2391     -0.2891 ) (    2997.1946     63.2756     -0.2887 )
   26     1    3006.2141     -2.8643      8.8382        3017.9014     -2.8643      8.8489
          2      -5.7730   2966.3407    -22.4625          -5.7730   2977.9832    -22.4625
          3      11.2002    -22.6792   2984.0236          11.2124    -22.6792   2995.6991
          (    2985.5261     63.2391     -0.2891 ) (    2997.1946     63.2756     -0.2887 )
   27     1    3006.2141      2.8643      8.8382        3017.9014      2.8643      8.8489
          2       5.7730   2966.3407     22.4625           5.7730   2977.9832     22.4625
          3      11.2002     22.6792   2984.0236          11.2124     22.6792   2995.6991
          (    2985.5261     63.2391     -0.2891 ) (    2997.1946     63.2756     -0.2887 )
   28     1    3006.2141      2.8643      8.8382        3017.9014      2.8643      8.8489
          2       5.7730   2966.3407     22.4625           5.7730   2977.9832     22.4625
          3      11.2002     22.6792   2984.0236          11.2124     22.6792   2995.6991
          (    2985.5261     63.2391     -0.2891 ) (    2997.1946     63.2756     -0.2887 )
   29     1    2955.0208    -10.5893      5.5591        2966.7081    -10.5893      5.5698
          2     -13.4256   2877.0849     26.6751         -13.4256   2888.7274     26.6751
          3       8.1579     26.1080   2914.8048           8.1701     26.1080   2926.4802
          (    2915.6368     95.6065     -0.3996 ) (    2927.3053     95.6462     -0.3994 )
   30     1    2955.0208    -10.5893      5.5591        2966.7081    -10.5893      5.5698
          2     -13.4256   2877.0849     26.6751         -13.4256   2888.7274     26.6751
          3       8.1579     26.1080   2914.8048           8.1701     26.1080   2926.4802
          (    2915.6368     95.6065     -0.3996 ) (    2927.3053     95.6462     -0.3994 )
   31     1    2955.0208     10.5893      5.5591        2966.7081     10.5893      5.5698
          2      13.4256   2877.0849    -26.6751          13.4256   2888.7274    -26.6751
          3       8.1579    -26.1080   2914.8048           8.1701    -26.1080   2926.4802
          (    2915.6368     95.6065     -0.3996 ) (    2927.3053     95.6462     -0.3994 )
   32     1    2955.0208     10.5893      5.5591        2966.7081     10.5893      5.5698
          2      13.4256   2877.0849    -26.6751          13.4256   2888.7274    -26.6751
          3       8.1579    -26.1080   2914.8048           8.1701    -26.1080   2926.4802
          (    2915.6368     95.6065     -0.3996 ) (    2927.3053     95.6462     -0.3994 )
```

The susceptibility's mean is -573.8. For a cell of 887.4 Å³ that is -1.074×10⁻⁶ by volume, so the sample's own field adds −(8π/3) × (-1.074) = 9.00 ppm. Atom 1's tensor without that term has the diagonal 825.70, 801.84, 814.18, whose mean is 813.91. With the term, and averaged over like atoms, Cl1 has 822.90 ppm. Like atoms differ by at most 0.00 ppm before they are averaged.

| Site | σ₁₁ | σ₂₂ | σ₃₃ | Isotropic |
| --- | --- | --- | --- | --- |
| Cl1 | 808.1 | 819.2 | 841.4 | 822.9 |
| Cl2 | 811.3 | 822.2 | 863.7 | 832.4 |
| Cl3 | 810.6 | 827.2 | 845.7 | 827.8 |
| Cl4 | 774.9 | 801.1 | 843.2 | 806.4 |
| Cl5 | 770.6 | 801.0 | 818.9 | 796.9 |
| Rb1 | 3128.6 | 3159.3 | 3172.5 | 3153.4 |
| Sr1 | 2959.8 | 3000.6 | 3023.1 | 2994.5 |
| Sr2 | 2870.4 | 2937.4 | 2966.1 | 2924.6 |

| Site | Atoms | Isotropic shielding (ppm) | Span (ppm) | Skew |
| --- | --- | --- | --- | --- |
| Cl1 | 4 | 822.3 ± 0.6 | 33.9 ± 0.6 | +0.33 |
| Cl2 | 4 | 831.9 ± 0.5 | 52.4 ± 0.1 | +0.58 |
| Cl3 | 4 | 827.1 ± 0.7 | 35.6 ± 0.6 | +0.11 |
| Cl4 | 4 | 805.8 ± 0.7 | 67.5 ± 0.8 | +0.21 |
| Cl5 | 4 | 796.2 ± 0.6 | 48.5 ± 0.2 | -0.27 |
| Rb1 | 4 | 3153.0 ± 0.5 | 44.1 ± 0.2 | -0.42 |
| Sr1 | 4 | 2994.3 ± 0.2 | 63.5 ± 0.2 | -0.29 |
| Sr2 | 4 | 2924.3 ± 0.3 | 95.8 ± 0.2 | -0.38 |

### Rb4CdCl6, a competing phase

Within 0.02 Å its space group is R-3c, and its cell of 22 atoms has these vectors in Å, which fix x, y and z: a₁ = (6.1643, 3.5589, 5.1700); a₂ = (-6.1643, 3.5589, 5.1700); a₃ = (0.0000, -7.1179, 5.1700). Each atom's number in VASP's tables for this cell (a supercell has its own), its site and its fractional coordinates are:

```
  1 Cl1   0.93877 0.07089 0.28725
  2 Cl1   0.28725 0.93877 0.07089
  3 Cl1   0.07089 0.28725 0.93877
  4 Cl1   0.42911 0.56123 0.21275
  5 Cl1   0.21275 0.42911 0.56123
  6 Cl1   0.56123 0.21275 0.42911
  7 Cl1   0.06123 0.92911 0.71275
  8 Cl1   0.71275 0.06123 0.92911
  9 Cl1   0.92911 0.71275 0.06123
 10 Cl1   0.57089 0.43877 0.78725
 11 Cl1   0.43877 0.78725 0.57089
 12 Cl1   0.78725 0.57089 0.43877
 13 Rb1   0.75000 0.75000 0.75000
 14 Rb1   0.25000 0.25000 0.25000
 15 Rb2   0.25000 0.62399 0.87601
 16 Rb2   0.87601 0.25000 0.62399
 17 Rb2   0.62399 0.87601 0.25000
 18 Rb2   0.75000 0.37601 0.12399
 19 Rb2   0.12399 0.75000 0.37601
 20 Rb2   0.37601 0.12399 0.75000
 21 Cd1   0.50000 0.50000 0.50000
 22 Cd1   0.00000 0.00000 0.00000
```

| Site | Atoms in the cell | Neighbours (within 1.2 times either atom's nearest, as they are or scaled by covalent radii, with no atom but hydrogen between; a cation among anions lists only those) |
| --- | --- | --- |
| Cl1 | 12 | 1 Cd at 2.66 Å; 5 Rb at 3.19–3.44 Å |
| Rb1 | 2 | 6 Cl at 3.19 Å |
| Rb2 | 6 | 8 Cl at 3.31–3.44 Å |
| Cd1 | 2 | 6 Cl at 2.66 Å |

The main mesh makes the crystal repeat after at least 24.7 Å, with 24 k-points. On it r²SCAN-L's least direct gap is 4.70 eV. VASP's susceptibility, in 10⁻⁶ cm³ per mole of cells, and its tensors, in ppm, are:

```
Approximate magnetic susceptibility, vGv (10^-6 cm^3/mole)
     1       -423.736151          0.000000          0.000000
     2          0.000000       -423.091915         -0.195853
     3          0.000000          0.406897       -422.422249

CSA tensor (J. Mason, Solid State Nucl. Magn. Reson. 2, 285 (1993))
  for chemical shielding  (including the isotropic core contribution)
  BDIR labels direction of applied magnetic field (i.e. B0)
  For BDIR==1, B0 along x-axis, etc.
  Induced field listed along cartesian directions for each BDIR
 ------------------------------------------------------------------------------------------
                 EXCLUDING G=0 CONTRIBUTION              INCLUDING G=0 CONTRIBUTION
 ------------------------------------------------------------------------------------------
  ion  BDIR            X           Y           Z                X           Y           Z
          (   iso_shield        span        skew ) (   iso_shield        span        skew )
 ------------------------------------------------------------------------------------------
    1     1     834.0620     25.3603     -9.9318         845.3729     25.3603     -9.9318
          2      22.9497    881.5702    -20.7875          22.9497    892.8463    -20.7888
          3     -10.6643    -22.0126    856.1574         -10.6643    -22.0154    867.4011
          (     857.2632     79.6890      0.4861 ) (     868.5401     79.6583      0.4874 )
    2     1     890.7684      9.8121     22.9685         902.0794      9.8121     22.9685
          2       7.3636    824.9091      1.8008           7.3636    836.1852      1.7995
          3      24.3880      1.8061    856.1078          24.3880      1.8034    867.3515
          (     857.2618     79.9479      0.4846 ) (     868.5387     79.9684      0.4853 )
    3     1     848.9584    -31.5119    -13.0084         860.2694    -31.5119    -13.0084
          2     -33.9919    866.6948     18.9885         -33.9919    877.9708     18.9872
          3     -13.7624     20.2299    856.1016         -13.7624     20.2271    867.3453
          (     857.2516     79.7703      0.4859 ) (     868.5285     79.7513      0.4868 )
    4     1     834.0620    -25.3603      9.9318         845.3729    -25.3603      9.9318
          2     -22.9497    881.5702    -20.7875         -22.9497    892.8463    -20.7888
          3      10.6643    -22.0126    856.1574          10.6643    -22.0154    867.4011
          (     857.2632     79.6890      0.4861 ) (     868.5401     79.6583      0.4874 )
    5     1     848.9584     31.5119     13.0084         860.2694     31.5119     13.0084
          2      33.9919    866.6948     18.9885          33.9919    877.9708     18.9872
          3      13.7624     20.2299    856.1016          13.7624     20.2271    867.3453
          (     857.2516     79.7703      0.4859 ) (     868.5285     79.7513      0.4868 )
    6     1     890.7684     -9.8121    -22.9685         902.0794     -9.8121    -22.9685
          2      -7.3636    824.9091      1.8008          -7.3636    836.1852      1.7995
          3     -24.3880      1.8061    856.1078         -24.3880      1.8034    867.3515
          (     857.2618     79.9479      0.4846 ) (     868.5387     79.9684      0.4853 )
    7     1     834.0620     25.3603     -9.9318         845.3729     25.3603     -9.9318
          2      22.9497    881.5702    -20.7875          22.9497    892.8463    -20.7888
          3     -10.6643    -22.0126    856.1574         -10.6643    -22.0154    867.4011
          (     857.2632     79.6890      0.4861 ) (     868.5401     79.6583      0.4874 )
    8     1     890.7684      9.8121     22.9685         902.0794      9.8121     22.9685
          2       7.3636    824.9091      1.8008           7.3636    836.1852      1.7995
          3      24.3880      1.8061    856.1078          24.3880      1.8034    867.3515
          (     857.2618     79.9479      0.4846 ) (     868.5387     79.9684      0.4853 )
    9     1     848.9584    -31.5119    -13.0084         860.2694    -31.5119    -13.0084
          2     -33.9919    866.6948     18.9885         -33.9919    877.9708     18.9872
          3     -13.7624     20.2299    856.1016         -13.7624     20.2271    867.3453
          (     857.2516     79.7703      0.4859 ) (     868.5285     79.7513      0.4868 )
   10     1     834.0620    -25.3603      9.9318         845.3729    -25.3603      9.9318
          2     -22.9497    881.5702    -20.7875         -22.9497    892.8463    -20.7888
          3      10.6643    -22.0126    856.1574          10.6643    -22.0154    867.4011
          (     857.2632     79.6890      0.4861 ) (     868.5401     79.6583      0.4874 )
   11     1     890.7684     -9.8121    -22.9685         902.0794     -9.8121    -22.9685
          2      -7.3636    824.9091      1.8008          -7.3636    836.1852      1.7995
          3     -24.3880      1.8061    856.1078         -24.3880      1.8034    867.3515
          (     857.2618     79.9479      0.4846 ) (     868.5387     79.9684      0.4853 )
   12     1     848.9584     31.5119     13.0084         860.2694     31.5119     13.0084
          2      33.9919    866.6948     18.9885          33.9919    877.9708     18.9872
          3      13.7624     20.2299    856.1016          13.7624     20.2271    867.3453
          (     857.2516     79.7703      0.4859 ) (     868.5285     79.7513      0.4868 )
   13     1    3023.4782     -0.0000      0.0000        3034.7892     -0.0000      0.0000
          2       0.0000   3023.4454     -0.0113           0.0000   3034.7214     -0.0126
          3       0.0000      0.0062   3153.2256           0.0000      0.0034   3164.4693
          (    3066.7164    129.7802      0.9995 ) (    3077.9933    129.7478      0.9990 )
   14     1    3023.4782     -0.0000      0.0000        3034.7892     -0.0000      0.0000
          2       0.0000   3023.4454     -0.0113           0.0000   3034.7214     -0.0126
          3       0.0000      0.0062   3153.2256           0.0000      0.0034   3164.4693
          (    3066.7164    129.7802      0.9995 ) (    3077.9933    129.7478      0.9990 )
   15     1    3158.1092     22.3292    -17.6088        3169.4202     22.3292    -17.6088
          2      22.3345   3132.2621    -10.1709          22.3345   3143.5381    -10.1722
          3     -17.0463     -9.8578   3146.9966         -17.0463     -9.8605   3158.2403
          (    3145.7893     62.9410      0.4828 ) (    3157.0662     62.9452      0.4838 )
   16     1    3158.1092    -22.3292     17.6088        3169.4202    -22.3292     17.6088
          2     -22.3345   3132.2621    -10.1709         -22.3345   3143.5381    -10.1722
          3      17.0463     -9.8578   3146.9966          17.0463     -9.8605   3158.2403
          (    3145.7893     62.9410      0.4828 ) (    3157.0662     62.9452      0.4838 )
   17     1    3119.4379      0.0000      0.0000        3130.7489      0.0000      0.0000
          2       0.0000   3170.9140     20.3017           0.0000   3182.1901     20.3004
          3       0.0000     19.6516   3146.9709           0.0000     19.6489   3158.2146
          (    3145.7743     62.7937      0.4835 ) (    3157.0512     62.7492      0.4850 )
   18     1    3158.1092     22.3292    -17.6088        3169.4202     22.3292    -17.6088
          2      22.3345   3132.2621    -10.1709          22.3345   3143.5381    -10.1722
          3     -17.0463     -9.8578   3146.9966         -17.0463     -9.8605   3158.2403
          (    3145.7893     62.9410      0.4828 ) (    3157.0662     62.9452      0.4838 )
   19     1    3158.1092    -22.3292     17.6088        3169.4202    -22.3292     17.6088
          2     -22.3345   3132.2621    -10.1709         -22.3345   3143.5381    -10.1722
          3      17.0463     -9.8578   3146.9966          17.0463     -9.8605   3158.2403
          (    3145.7893     62.9410      0.4828 ) (    3157.0662     62.9452      0.4838 )
   20     1    3119.4379      0.0000      0.0000        3130.7489      0.0000      0.0000
          2       0.0000   3170.9140     20.3017           0.0000   3182.1901     20.3004
          3       0.0000     19.6516   3146.9709           0.0000     19.6489   3158.2146
          (    3145.7743     62.7937      0.4835 ) (    3157.0512     62.7492      0.4850 )
   21     1    3617.7068     -0.2290      0.0008        3629.0177     -0.2290      0.0008
          2       0.2177   3617.5991      0.0405           0.2177   3628.8752      0.0392
          3      -0.0259     -0.0025   3629.4881          -0.0259     -0.0052   3640.7318
          (    3621.5980     11.8893      0.9818 ) (    3632.8749     11.8569      0.9759 )
   22     1    3617.7068      0.2290     -0.0008        3629.0177      0.2290     -0.0008
          2      -0.2177   3617.5991      0.0405          -0.2177   3628.8752      0.0392
          3       0.0259     -0.0025   3629.4881           0.0259     -0.0052   3640.7318
          (    3621.5980     11.8893      0.9818 ) (    3632.8749     11.8569      0.9759 )
```

The susceptibility's mean is -423.1. For a cell of 680.5 Å³ that is -1.032×10⁻⁶ by volume, so the sample's own field adds −(8π/3) × (-1.032) = 8.65 ppm. Atom 1's tensor without that term has the diagonal 834.06, 881.57, 856.16, whose mean is 857.26. With the term, and averaged over like atoms, Cl1 has 865.91 ppm. Like atoms differ by at most 0.02 ppm before they are averaged.

| Site | σ₁₁ | σ₂₂ | σ₃₃ | Isotropic |
| --- | --- | --- | --- | --- |
| Cl1 | 832.5 | 853.0 | 912.3 | 865.9 |
| Rb1 | 3032.1 | 3032.1 | 3161.9 | 3075.4 |
| Rb2 | 3128.1 | 3144.3 | 3190.9 | 3154.4 |
| Cd1 | 3626.3 | 3626.3 | 3638.1 | 3630.2 |

The coarser mesh makes the crystal repeat after at least 15.5 Å, with 12 k-points. On it r²SCAN-L's least direct gap is 4.87 eV. VASP's susceptibility, in 10⁻⁶ cm³ per mole of cells, and its tensors, in ppm, are:

```
Approximate magnetic susceptibility, vGv (10^-6 cm^3/mole)
     1       -423.918807          0.000000          0.000000
     2          0.000000       -423.752723          0.339478
     3          0.000000         -0.079589       -425.976427

CSA tensor (J. Mason, Solid State Nucl. Magn. Reson. 2, 285 (1993))
  for chemical shielding  (including the isotropic core contribution)
  BDIR labels direction of applied magnetic field (i.e. B0)
  For BDIR==1, B0 along x-axis, etc.
  Induced field listed along cartesian directions for each BDIR
 ------------------------------------------------------------------------------------------
                 EXCLUDING G=0 CONTRIBUTION              INCLUDING G=0 CONTRIBUTION
 ------------------------------------------------------------------------------------------
  ion  BDIR            X           Y           Z                X           Y           Z
          (   iso_shield        span        skew ) (   iso_shield        span        skew )
 ------------------------------------------------------------------------------------------
    1     1     838.5992     25.5164     -9.8872         849.8984     25.5164     -9.8872
          2      22.9707    884.5274    -20.7754          22.9707    895.8300    -20.7923
          3     -10.5745    -21.8517    855.7533         -10.5745    -21.8407    867.1024
          (     859.6266     77.9316      0.5743 ) (     870.9436     77.9443      0.5734 )
    2     1     894.1748      9.1651     22.9268         905.4741      9.1651     22.9268
          2       6.5656    829.0032      1.8420           6.5656    840.3058      1.8250
          3      24.2027      1.8299    855.6986          24.2027      1.8409    867.0477
          (     859.6256     78.1452      0.5733 ) (     870.9425     78.1509      0.5724 )
    3     1     852.2047    -30.7956    -13.0442         863.5040    -30.7956    -13.0442
          2     -33.4095    870.9414     18.9337         -33.4095    882.2440     18.9167
          3     -13.6950     20.0655    855.6880         -13.6950     20.0765    867.0371
          (     859.6114     78.0090      0.5747 ) (     870.9284     78.0163      0.5737 )
    4     1     838.5992    -25.5164      9.8872         849.8984    -25.5164      9.8872
          2     -22.9707    884.5274    -20.7754         -22.9707    895.8300    -20.7923
          3      10.5745    -21.8517    855.7533          10.5745    -21.8407    867.1024
          (     859.6266     77.9316      0.5743 ) (     870.9436     77.9443      0.5734 )
    5     1     852.2047     30.7956     13.0442         863.5040     30.7956     13.0442
          2      33.4095    870.9414     18.9337          33.4095    882.2440     18.9167
          3      13.6950     20.0655    855.6880          13.6950     20.0765    867.0371
          (     859.6114     78.0090      0.5747 ) (     870.9284     78.0163      0.5737 )
    6     1     894.1748     -9.1651    -22.9268         905.4741     -9.1651    -22.9268
          2      -6.5656    829.0032      1.8420          -6.5656    840.3058      1.8250
          3     -24.2027      1.8299    855.6986         -24.2027      1.8409    867.0477
          (     859.6256     78.1452      0.5733 ) (     870.9425     78.1509      0.5724 )
    7     1     838.5992     25.5164     -9.8872         849.8984     25.5164     -9.8872
          2      22.9707    884.5274    -20.7754          22.9707    895.8300    -20.7923
          3     -10.5745    -21.8517    855.7533         -10.5745    -21.8407    867.1024
          (     859.6266     77.9316      0.5743 ) (     870.9436     77.9443      0.5734 )
    8     1     894.1748      9.1651     22.9268         905.4741      9.1651     22.9268
          2       6.5656    829.0032      1.8420           6.5656    840.3058      1.8250
          3      24.2027      1.8299    855.6986          24.2027      1.8409    867.0477
          (     859.6256     78.1452      0.5733 ) (     870.9425     78.1509      0.5724 )
    9     1     852.2047    -30.7956    -13.0442         863.5040    -30.7956    -13.0442
          2     -33.4095    870.9414     18.9337         -33.4095    882.2440     18.9167
          3     -13.6950     20.0655    855.6880         -13.6950     20.0765    867.0371
          (     859.6114     78.0090      0.5747 ) (     870.9284     78.0163      0.5737 )
   10     1     838.5992    -25.5164      9.8872         849.8984    -25.5164      9.8872
          2     -22.9707    884.5274    -20.7754         -22.9707    895.8300    -20.7923
          3      10.5745    -21.8517    855.7533          10.5745    -21.8407    867.1024
          (     859.6266     77.9316      0.5743 ) (     870.9436     77.9443      0.5734 )
   11     1     894.1748     -9.1651    -22.9268         905.4741     -9.1651    -22.9268
          2      -6.5656    829.0032      1.8420          -6.5656    840.3058      1.8250
          3     -24.2027      1.8299    855.6986         -24.2027      1.8409    867.0477
          (     859.6256     78.1452      0.5733 ) (     870.9425     78.1509      0.5724 )
   12     1     852.2047     30.7956     13.0442         863.5040     30.7956     13.0442
          2      33.4095    870.9414     18.9337          33.4095    882.2440     18.9167
          3      13.6950     20.0655    855.6880          13.6950     20.0765    867.0371
          (     859.6114     78.0090      0.5747 ) (     870.9284     78.0163      0.5737 )
   13     1    3024.5183      0.0000     -0.0000        3035.8175      0.0000     -0.0000
          2       0.0000   3024.4875      0.0012           0.0000   3035.7901     -0.0158
          3       0.0000      0.0024   3152.9414           0.0000      0.0135   3164.2905
          (    3067.3157    128.4539      0.9995 ) (    3078.6327    128.5004      0.9996 )
   14     1    3024.5183      0.0000     -0.0000        3035.8175      0.0000     -0.0000
          2       0.0000   3024.4875      0.0012           0.0000   3035.7901     -0.0158
          3       0.0000      0.0024   3152.9414           0.0000      0.0135   3164.2905
          (    3067.3157    128.4539      0.9995 ) (    3078.6327    128.5004      0.9996 )
   15     1    3161.7312     23.9219    -18.0946        3173.0305     23.9219    -18.0946
          2      23.9106   3134.1018    -10.4631          23.9106   3145.4044    -10.4801
          3     -17.0935     -9.8898   3146.7973         -17.0935     -9.8788   3158.1464
          (    3147.5435     65.7611      0.5141 ) (    3158.8604     65.7711      0.5130 )
   16     1    3161.7312    -23.9219     18.0946        3173.0305    -23.9219     18.0946
          2     -23.9106   3134.1018    -10.4631         -23.9106   3145.4044    -10.4801
          3      17.0935     -9.8898   3146.7973          17.0935     -9.8788   3158.1464
          (    3147.5435     65.7611      0.5141 ) (    3158.8604     65.7711      0.5130 )
   17     1    3120.3499      0.0000      0.0000        3131.6492      0.0000      0.0000
          2      -0.0000   3175.4700     20.8494          -0.0000   3186.7726     20.8324
          3       0.0000     19.7042   3146.7936           0.0000     19.7153   3158.1427
          (    3147.5379     65.6160      0.5139 ) (    3158.8548     65.6267      0.5127 )
   18     1    3161.7312     23.9219    -18.0946        3173.0305     23.9219    -18.0946
          2      23.9106   3134.1018    -10.4631          23.9106   3145.4044    -10.4801
          3     -17.0935     -9.8898   3146.7973         -17.0935     -9.8788   3158.1464
          (    3147.5435     65.7611      0.5141 ) (    3158.8604     65.7711      0.5130 )
   19     1    3161.7312    -23.9219     18.0946        3173.0305    -23.9219     18.0946
          2     -23.9106   3134.1018    -10.4631         -23.9106   3145.4044    -10.4801
          3      17.0935     -9.8898   3146.7973          17.0935     -9.8788   3158.1464
          (    3147.5435     65.7611      0.5141 ) (    3158.8604     65.7711      0.5130 )
   20     1    3120.3499      0.0000      0.0000        3131.6492      0.0000      0.0000
          2      -0.0000   3175.4700     20.8494          -0.0000   3186.7726     20.8324
          3       0.0000     19.7042   3146.7936           0.0000     19.7153   3158.1427
          (    3147.5379     65.6160      0.5139 ) (    3158.8548     65.6267      0.5127 )
   21     1    3618.7110     -0.4351      0.0020        3630.0103     -0.4351      0.0020
          2       0.4276   3618.6183      0.0371           0.4276   3629.9209      0.0201
          3      -0.0274     -0.0024   3629.2690          -0.0274      0.0087   3640.6181
          (    3622.1994     10.6509      0.9825 ) (    3633.5164     10.6974      0.9832 )
   22     1    3618.7110      0.4351     -0.0020        3630.0103      0.4351     -0.0020
          2      -0.4276   3618.6183      0.0371          -0.4276   3629.9209      0.0201
          3       0.0274     -0.0024   3629.2690           0.0274      0.0087   3640.6181
          (    3622.1994     10.6509      0.9825 ) (    3633.5164     10.6974      0.9832 )
```

The susceptibility's mean is -424.5. For a cell of 680.5 Å³ that is -1.036×10⁻⁶ by volume, so the sample's own field adds −(8π/3) × (-1.036) = 8.68 ppm. Atom 1's tensor without that term has the diagonal 838.60, 884.53, 855.75, whose mean is 859.63. With the term, and averaged over like atoms, Cl1 has 868.30 ppm. Like atoms differ by at most 0.02 ppm before they are averaged.

| Site | σ₁₁ | σ₂₂ | σ₃₃ | Isotropic |
| --- | --- | --- | --- | --- |
| Cl1 | 836.7 | 853.4 | 914.8 | 868.3 |
| Rb1 | 3033.2 | 3033.2 | 3161.6 | 3076.0 |
| Rb2 | 3129.0 | 3145.0 | 3194.7 | 3156.2 |
| Cd1 | 3627.3 | 3627.3 | 3638.0 | 3630.9 |

| Site | Atoms | Isotropic shielding (ppm) | Span (ppm) | Skew |
| --- | --- | --- | --- | --- |
| Cl1 | 12 | 865.9 ± 2.4 | 79.8 ± 1.8 | +0.49 |
| Rb1 | 2 | 3075.4 ± 0.6 | 129.7 ± 1.3 | +1.00 |
| Rb2 | 6 | 3154.4 ± 1.8 | 62.9 ± 2.8 | +0.48 |
| Cd1 | 2 | 3630.2 ± 0.6 | 11.8 ± 1.2 | +1.00 |

### Shifts

Cl's mean shielding in RbCaCl3 is 832.9 ppm, so Cl1 has a shift of 832.9 − (875.6) = -42.7 ppm. The others follow in the same way.

| Element | Reference | Its mean shielding (ppm) |
| --- | --- | --- |
| Cl | RbCaCl3 | 832.9 |
| Ca | RbCaCl3 | 1071.1 |
| Rb | RbCaCl3 | 3187.1 |
| Sr | RbSr2Cl5 | 2959.3 |
| Cd | RbCdCl3 | 3644.3 |

| Phase | Site | Reference | Shift (ppm) |
| --- | --- | --- | --- |
| F4-294 | Cl1 | RbCaCl3 | -42.7 ± 13.1 |
| F4-294 | Cl2 | RbCaCl3 | -36.7 ± 10.5 |
| F4-294 | Cl3 | RbCaCl3 | -27.5 ± 13.5 |
| F4-294 | Cl4 | RbCaCl3 | -38.3 ± 52.3 |
| F4-294 | Cl5 | RbCaCl3 | -22.4 ± 26.9 |
| F4-294 | Cl6 | RbCaCl3 | -14.2 ± 33.6 |
| F4-294 | Cl7 | RbCaCl3 | -3.6 ± 16.7 |
| F4-294 | Cl8 | RbCaCl3 | -12.8 ± 26.3 |
| F4-294 | Cl9 | RbCaCl3 | +1.0 ± 0.2 |
| F4-294 | Cl10 | RbCaCl3 | -60.0 ± 32.9 |
| F4-294 | Cl11 | RbCaCl3 | -40.9 ± 9.3 |
| F4-294 | Cl12 | RbCaCl3 | -42.6 ± 9.1 |
| F4-294 | Cl13 | RbCaCl3 | +9.8 ± 14.0 |
| F4-294 | Cl14 | RbCaCl3 | +9.0 ± 15.3 |
| F4-294 | Cl15 | RbCaCl3 | -13.2 ± 25.7 |
| F4-294 | Cl16 | RbCaCl3 | -11.1 ± 19.6 |
| F4-294 | Cl17 | RbCaCl3 | +4.4 ± 5.0 |
| F4-294 | Cl18 | RbCaCl3 | -8.3 ± 21.3 |
| F4-294 | Cl19 | RbCaCl3 | -41.0 ± 13.4 |
| F4-294 | Cl20 | RbCaCl3 | -29.2 ± 10.4 |
| F4-294 | Cl21 | RbCaCl3 | -26.8 ± 13.4 |
| F4-294 | Cl22 | RbCaCl3 | -1.8 ± 2.0 |
| F4-294 | Cl23 | RbCaCl3 | -21.1 ± 27.1 |
| F4-294 | Cl24 | RbCaCl3 | -17.3 ± 28.3 |
| F4-294 | Cl25 | RbCaCl3 | -5.1 ± 19.2 |
| F4-294 | Cl26 | RbCaCl3 | -23.1 ± 30.9 |
| F4-294 | Cl27 | RbCaCl3 | -36.0 ± 52.7 |
| F4-294 | Cl28 | RbCaCl3 | -49.5 ± 17.4 |
| F4-294 | Cl29 | RbCaCl3 | -37.8 ± 9.5 |
| F4-294 | Cl30 | RbCaCl3 | -40.6 ± 12.9 |
| F4-294 | Cl31 | RbCaCl3 | +1.4 ± 10.5 |
| F4-294 | Cl32 | RbCaCl3 | +10.2 ± 14.4 |
| F4-294 | Cl33 | RbCaCl3 | +5.5 ± 6.3 |
| F4-294 | Cl34 | RbCaCl3 | +7.5 ± 3.1 |
| F4-294 | Cl35 | RbCaCl3 | +5.7 ± 3.6 |
| F4-294 | Cl36 | RbCaCl3 | -27.4 ± 32.5 |
| F4-1518 | Cl1 | RbCaCl3 | -37.1 ± 7.0 |
| F4-1518 | Cl2 | RbCaCl3 | -33.9 ± 18.5 |
| F4-1518 | Cl3 | RbCaCl3 | -42.8 ± 5.5 |
| F4-1518 | Cl4 | RbCaCl3 | +12.3 ± 5.1 |
| F4-1518 | Cl5 | RbCaCl3 | +10.3 ± 7.5 |
| F4-1518 | Cl6 | RbCaCl3 | +4.1 ± 18.8 |
| F4-1518 | Cl7 | RbCaCl3 | +0.4 ± 5.5 |
| F4-1518 | Cl8 | RbCaCl3 | +15.0 ± 31.5 |
| F4-1518 | Cl9 | RbCaCl3 | +6.6 ± 1.6 |
| F4-1518 | Cl10 | RbCaCl3 | -29.2 ± 12.6 |
| F4-1518 | Cl11 | RbCaCl3 | -33.2 ± 12.7 |
| F4-1518 | Cl12 | RbCaCl3 | -41.7 ± 2.8 |
| F4-1518 | Cl13 | RbCaCl3 | -17.8 ± 25.9 |
| F4-1518 | Cl14 | RbCaCl3 | -7.4 ± 15.7 |
| F4-1518 | Cl15 | RbCaCl3 | -25.8 ± 1.5 |
| F4-1518 | Cl16 | RbCaCl3 | -31.8 ± 0.4 |
| F4-1518 | Cl17 | RbCaCl3 | -20.2 ± 19.6 |
| F4-1518 | Cl18 | RbCaCl3 | -39.5 ± 0.9 |
| F4-1518 | Cl19 | RbCaCl3 | -36.8 ± 12.6 |
| F4-1518 | Cl20 | RbCaCl3 | -37.2 ± 8.9 |
| F4-1518 | Cl21 | RbCaCl3 | -42.4 ± 17.1 |
| F4-1518 | Cl22 | RbCaCl3 | +6.8 ± 2.9 |
| F4-1518 | Cl23 | RbCaCl3 | +2.4 ± 14.6 |
| F4-1518 | Cl24 | RbCaCl3 | +10.2 ± 29.7 |
| F4-1518 | Cl25 | RbCaCl3 | +7.0 ± 3.0 |
| F4-1518 | Cl26 | RbCaCl3 | -9.0 ± 5.4 |
| F4-1518 | Cl27 | RbCaCl3 | -2.9 ± 3.0 |
| F4-1518 | Cl28 | RbCaCl3 | -57.8 ± 0.2 |
| F4-1518 | Cl29 | RbCaCl3 | -40.9 ± 7.2 |
| F4-1518 | Cl30 | RbCaCl3 | -24.6 ± 7.7 |
| F4-1518 | Cl31 | RbCaCl3 | -27.6 ± 31.5 |
| F4-1518 | Cl32 | RbCaCl3 | -27.8 ± 38.6 |
| F4-1518 | Cl33 | RbCaCl3 | -47.6 ± 17.8 |
| F4-1518 | Cl34 | RbCaCl3 | -38.4 ± 27.4 |
| F4-1518 | Cl35 | RbCaCl3 | -1.6 ± 23.3 |
| F4-1518 | Cl36 | RbCaCl3 | -38.2 ± 0.3 |
| RbCaCl3 | Cl1 | RbCaCl3 | -2.5 ± <0.1 |
| RbCaCl3 | Cl2 | RbCaCl3 | +5.0 ± 0.1 |
| RbCdCl3 | Cl1 | RbCaCl3 | +74.1 ± <0.1 |
| RbCdCl3 | Cl2 | RbCaCl3 | +11.5 ± 0.1 |
| RbCdCl3 | Cl3 | RbCaCl3 | -43.7 ± <0.1 |
| RbSr2Cl5 | Cl1 | RbCaCl3 | +10.5 ± 0.3 |
| RbSr2Cl5 | Cl2 | RbCaCl3 | +1.0 ± 0.3 |
| RbSr2Cl5 | Cl3 | RbCaCl3 | +5.8 ± 0.5 |
| RbSr2Cl5 | Cl4 | RbCaCl3 | +27.1 ± 0.4 |
| RbSr2Cl5 | Cl5 | RbCaCl3 | +36.6 ± 0.4 |
| Rb4CdCl6 | Cl1 | RbCaCl3 | -33.0 ± 2.2 |
| F4-294 | Ca1 | RbCaCl3 | +4.4 ± 2.4 |
| F4-294 | Ca2 | RbCaCl3 | -15.1 ± 10.0 |
| F4-294 | Ca3 | RbCaCl3 | -3.0 ± 0.8 |
| F4-294 | Ca4 | RbCaCl3 | +0.5 ± 2.5 |
| F4-1518 | Ca1 | RbCaCl3 | +1.9 ± 2.1 |
| F4-1518 | Ca2 | RbCaCl3 | -2.7 ± 3.3 |
| F4-1518 | Ca3 | RbCaCl3 | -14.6 ± 7.5 |
| F4-1518 | Ca4 | RbCaCl3 | -2.2 ± 3.3 |
| F4-294 | Rb1 | RbCaCl3 | -40.2 ± 2.0 |
| F4-294 | Rb2 | RbCaCl3 | -37.8 ± 2.0 |
| F4-294 | Rb3 | RbCaCl3 | -28.4 ± 3.0 |
| F4-294 | Rb4 | RbCaCl3 | -40.0 ± 1.4 |
| F4-294 | Rb5 | RbCaCl3 | -29.2 ± 1.5 |
| F4-294 | Rb6 | RbCaCl3 | -26.8 ± 1.5 |
| F4-294 | Rb7 | RbCaCl3 | -38.8 ± 2.0 |
| F4-294 | Rb8 | RbCaCl3 | -43.4 ± 1.7 |
| F4-294 | Rb9 | RbCaCl3 | -31.6 ± 0.8 |
| F4-294 | Rb10 | RbCaCl3 | -41.1 ± 2.2 |
| F4-294 | Rb11 | RbCaCl3 | -27.8 ± 2.3 |
| F4-294 | Rb12 | RbCaCl3 | -30.9 ± 1.6 |
| F4-1518 | Rb1 | RbCaCl3 | -18.6 ± 2.2 |
| F4-1518 | Rb2 | RbCaCl3 | -35.6 ± 0.9 |
| F4-1518 | Rb3 | RbCaCl3 | -39.5 ± 2.1 |
| F4-1518 | Rb4 | RbCaCl3 | -24.5 ± 0.9 |
| F4-1518 | Rb5 | RbCaCl3 | -43.7 ± 3.6 |
| F4-1518 | Rb6 | RbCaCl3 | -38.6 ± 1.9 |
| F4-1518 | Rb7 | RbCaCl3 | -26.0 ± 1.4 |
| F4-1518 | Rb8 | RbCaCl3 | -39.1 ± 0.7 |
| F4-1518 | Rb9 | RbCaCl3 | -50.6 ± 2.4 |
| F4-1518 | Rb10 | RbCaCl3 | -29.8 ± 0.5 |
| F4-1518 | Rb11 | RbCaCl3 | -41.7 ± 1.4 |
| F4-1518 | Rb12 | RbCaCl3 | -29.3 ± 3.4 |
| RbCdCl3 | Rb1 | RbCaCl3 | +50.1 ± <0.1 |
| RbSr2Cl5 | Rb1 | RbCaCl3 | +34.1 ± 0.5 |
| Rb4CdCl6 | Rb1 | RbCaCl3 | +111.7 ± 0.7 |
| Rb4CdCl6 | Rb2 | RbCaCl3 | +32.7 ± 1.8 |
| F4-294 | Sr1 | RbSr2Cl5 | +94.8 ± 23.2 |
| F4-294 | Sr2 | RbSr2Cl5 | +119.8 ± 7.3 |
| F4-294 | Sr3 | RbSr2Cl5 | +121.0 ± 3.3 |
| F4-294 | Sr4 | RbSr2Cl5 | +108.0 ± 0.1 |
| F4-1518 | Sr1 | RbSr2Cl5 | +130.8 ± 10.5 |
| F4-1518 | Sr2 | RbSr2Cl5 | +95.5 ± 23.7 |
| F4-1518 | Sr3 | RbSr2Cl5 | +133.6 ± 15.4 |
| F4-1518 | Sr4 | RbSr2Cl5 | +122.4 ± 2.9 |
| RbSr2Cl5 | Sr1 | RbSr2Cl5 | -35.0 ± 0.1 |
| RbSr2Cl5 | Sr2 | RbSr2Cl5 | +35.0 ± 0.1 |
| F4-294 | Cd1 | RbCdCl3 | -33.3 ± 11.7 |
| F4-294 | Cd2 | RbCdCl3 | -35.0 ± 14.5 |
| F4-294 | Cd3 | RbCdCl3 | -39.8 ± 11.8 |
| F4-294 | Cd4 | RbCdCl3 | -69.7 ± 2.7 |
| F4-1518 | Cd1 | RbCdCl3 | -44.1 ± 6.0 |
| F4-1518 | Cd2 | RbCdCl3 | -79.5 ± 45.4 |
| F4-1518 | Cd3 | RbCdCl3 | -91.2 ± 50.4 |
| F4-1518 | Cd4 | RbCdCl3 | -25.2 ± 10.2 |
| Rb4CdCl6 | Cd1 | RbCdCl3 | +14.1 ± 0.4 |

### Pictures

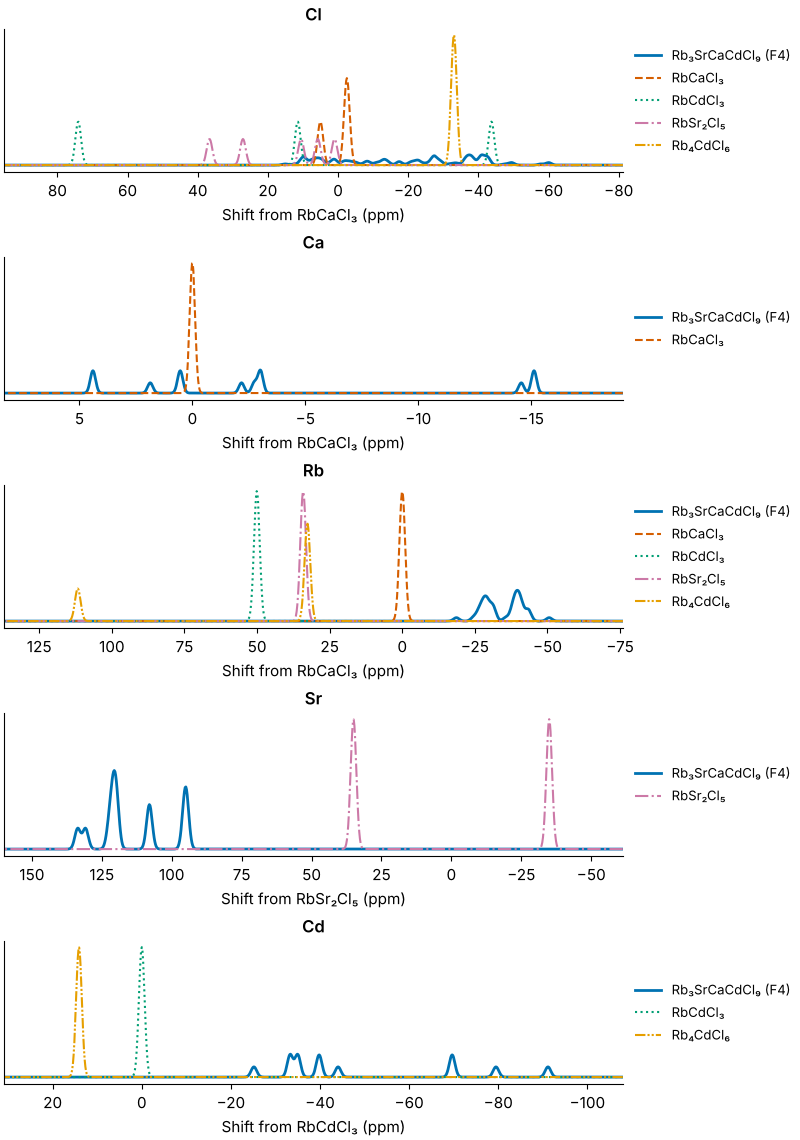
The isotropic NMR lines of Rb3SrCaCdCl9 (F4) and of its competing phases, as fast spinning would leave them, in r²SCAN-L. Areas follow the numbers of atoms. The widths are only for drawing, and quadrupolar shifts and broadening are left out.

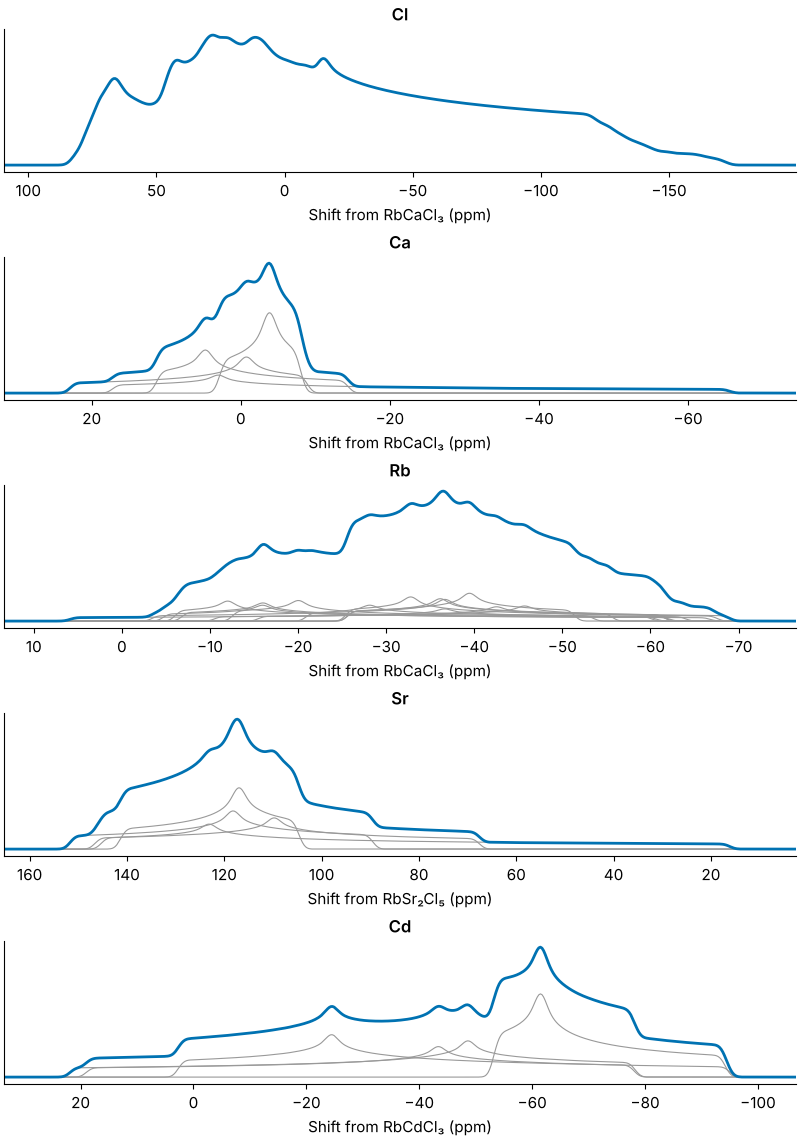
The lines of a powder of Rb3SrCaCdCl9 (F4-294) at rest, from the shieldings' anisotropy alone. Thick lines are the sums, and thin ones single sites. Quadrupolar and dipolar broadening are left out.

### Wall times

Each is the whole time from the start to the converged result. Like runs can differ several times over from one machine to another.

```
VASP, r²SCAN-L, NMR shieldings, Rb3SrCaCdCl9 (F4-294), 60 atoms, 600 eV, 2 k-points: 184.5 min on 16 virtual CPU cores (AMD EPYC)
VASP, r²SCAN-L, NMR shieldings, Rb3SrCaCdCl9 (F4-294), 60 atoms, 600 eV, 1 k-points: 126.1 min on 16 virtual CPU cores (AMD EPYC)
VASP, r²SCAN-L, NMR shieldings, Rb3SrCaCdCl9 (F4-1518), 60 atoms, 600 eV, 2 k-points: 102.1 min on 60 virtual CPU cores (Intel(R) Xeon(R) Processor)
VASP, r²SCAN-L, NMR shieldings, Rb3SrCaCdCl9 (F4-1518), 60 atoms, 600 eV, 1 k-points: 307.9 min on 16 virtual CPU cores (Intel(R) Xeon(R) Processor @ 2.80GHz)
VASP, r²SCAN-L, NMR shieldings, RbCaCl3, 20 atoms, 600 eV, 48 k-points: 71.7 min on 16 virtual CPU cores (AMD EPYC)
VASP, r²SCAN-L, NMR shieldings, RbCaCl3, 20 atoms, 600 eV, 18 k-points: 20.1 min on 16 virtual CPU cores (Intel(R) Xeon(R) Processor)
VASP, r²SCAN-L, NMR shieldings, RbCdCl3, 20 atoms, 600 eV, 64 k-points: 51.4 min on 16 virtual CPU cores (Intel(R) Xeon(R) Processor @ 2.80GHz)
VASP, r²SCAN-L, NMR shieldings, RbCdCl3, 20 atoms, 600 eV, 36 k-points: 21.5 min on 16 virtual CPU cores (AMD EPYC)
VASP, r²SCAN-L, NMR shieldings, RbSr2Cl5, 32 atoms, 600 eV, 24 k-points: 115.7 min on 16 virtual CPU cores (Intel(R) Xeon(R) Processor)
VASP, r²SCAN-L, NMR shieldings, RbSr2Cl5, 32 atoms, 600 eV, 12 k-points: 49.2 min on 16 virtual CPU cores (AMD EPYC)
VASP, r²SCAN-L, NMR shieldings, Rb4CdCl6, 22 atoms, 600 eV, 24 k-points: 172.3 min on 16 virtual CPU cores (AMD EPYC)
VASP, r²SCAN-L, NMR shieldings, Rb4CdCl6, 22 atoms, 600 eV, 12 k-points: 26.4 min on 16 virtual CPU cores (AMD EPYC)
```

## Core-level photoemission of Rb3SrCaCdCl9, polymorph F4

A core electron's binding energy is the cost of taking it out, and has two parts. The first is the depth of its level in the ground state, which follows the electrostatic potential at the atom. The second is the energy that the other electrons gain as they screen the hole. The second's change between crystals can outweigh the first's, so both are calculated. What the hole adds to the depth is E(hole) − E(ground) + the level in that supercell + the images' correction, or in a metal less the Fermi level in place of that correction. Softer PAW files move the zero of all levels, so a supercell's level differs from that in the crystal's own cell.

The depths come from the crystal's own cell, in r²SCAN at a cutoff of 500 eV, on the structure that r²SCAN+rVV10 relaxed. They are repeated in LAK, a meta-GGA of another design, for an error bar. A level includes exchange and correlation, and feels the potential over its own shell, so its shifts differ from shell to shell, and from those of the electrostatic potential at the core. The holes are made one at a time in supercells, in the same functional at 450 eV with the atoms held, and with softer PAW files for the atoms that only screen. They are made on sites that are picked to differ in depth and in neighbours, and each other site takes the screening of the one that is most like it in both.

Every energy with a hole holds a constant of that atom's PAW file, so the sums below aren't binding energies, and only their differences between crystals or sites have meaning. Each crystal's energies are counted from its own valence top, or from its Fermi level if it has no gap. A spectrometer counts from the Fermi level, whose place in a gap depends on the sample, so a measurement would shift all of one insulator's lines together, and their spacings are the safer test. Spin–orbit partners, multiplets and satellites aren't calculated.

Orderings of polymorph F4: F4-294, P1, 60 atoms, standing for orderings with 46% of the polymorph's weight at 300 K; F4-1518, P1, 60 atoms, standing for orderings with 21% of the polymorph's weight at 300 K.

For reference, RbCaCl3, RbCdCl3, RbSr2Cl5 and Rb4CdCl6 are relaxed in the same way and put through the same calculation. They made up the lowest mixture of competing phases at 0 K in the learned potential of the structure search. DFT may favour another mixture, so a sample that split could hold other phases, with other spectra.

### Rb3SrCaCdCl9, polymorph F4, ordering F4-294

Within 0.02 Å its space group is P1, and its cell of 60 atoms has these vectors in Å, which fix x, y and z: a₁ = (10.4508, -0.0005, 0.0012); a₂ = (5.2183, 10.9393, -0.0009); a₃ = (5.2220, 0.0249, 15.7004). Each atom's number in VASP's tables for this cell (a supercell has its own), its site and its fractional coordinates are:

(This output is printed above, under “Field gradients at the nuclei of Rb3SrCaCdCl9, polymorph F4”.)

(This table is printed above, under “NMR shieldings of Rb3SrCaCdCl9, polymorph F4”.)

The ground state in r²SCAN, on a 3×2×2 mesh, where the highest filled level is at -0.7024 and the lowest empty one at 4.0544 eV. Its core levels, by atom, are:

```
       N       E                     dE             d eps       ncg     rms          rms(c)
DAV:   5    -0.756573270180E+03   -0.50900E-06   -0.42760E-06  3096   0.913E-03
   1 F= -.75657327E+03 E0= -.75657327E+03  d E =-.178477E-34

the core state eigenenergies are
   1-  1s  -2776.1300  2s   -254.1872  2p   -193.0744
   2-  1s  -2776.1192  2s   -254.1773  2p   -193.0644
   3-  1s  -2776.2165  2s   -254.2612  2p   -193.1496
   4-  1s  -2776.2631  2s   -254.2974  2p   -193.1868
   5-  1s  -2776.1996  2s   -254.2449  2p   -193.1332
   6-  1s  -2776.2103  2s   -254.2718  2p   -193.1587
   7-  1s  -2776.1577  2s   -254.2147  2p   -193.1020
   8-  1s  -2776.2586  2s   -254.3170  2p   -193.2041
   9-  1s  -2776.0828  2s   -254.1603  2p   -193.0457
  10-  1s  -2776.2647  2s   -254.2872  2p   -193.1776
  11-  1s  -2776.1340  2s   -254.1867  2p   -193.0743
  12-  1s  -2776.1736  2s   -254.2313  2p   -193.1185
  13-  1s  -2775.9810  2s   -254.0523  2p   -192.9383
  14-  1s  -2776.0524  2s   -254.1295  2p   -193.0149
  15-  1s  -2776.1586  2s   -254.2105  2p   -193.0982
  16-  1s  -2776.1097  2s   -254.1651  2p   -193.0526
  17-  1s  -2776.0574  2s   -254.1256  2p   -193.0119
  18-  1s  -2776.1426  2s   -254.2003  2p   -193.0875
  19-  1s  -2776.3007  2s   -254.3370  2p   -193.2261
  20-  1s  -2776.2455  2s   -254.2858  2p   -193.1746
  21-  1s  -2776.2040  2s   -254.2489  2p   -193.1373
  22-  1s  -2776.0784  2s   -254.1545  2p   -193.0401
  23-  1s  -2776.1810  2s   -254.2289  2p   -193.1170
  24-  1s  -2776.2580  2s   -254.3107  2p   -193.1984
  25-  1s  -2776.1838  2s   -254.2396  2p   -193.1270
  26-  1s  -2776.2743  2s   -254.3277  2p   -193.2153
  27-  1s  -2776.2944  2s   -254.3274  2p   -193.2169
  28-  1s  -2776.1238  2s   -254.1892  2p   -193.0757
  29-  1s  -2776.2892  2s   -254.3288  2p   -193.2176
  30-  1s  -2776.1967  2s   -254.2338  2p   -193.1229
  31-  1s  -2776.0176  2s   -254.0810  2p   -192.9676
  32-  1s  -2776.0472  2s   -254.1241  2p   -193.0096
  33-  1s  -2776.0063  2s   -254.0823  2p   -192.9678
  34-  1s  -2776.0209  2s   -254.0949  2p   -192.9806
  35-  1s  -2776.0066  2s   -254.0821  2p   -192.9677
  36-  1s  -2776.1552  2s   -254.2076  2p   -193.0953
  37-  1s  -3981.5595  2s   -418.2841  2p   -339.0287
  38-  1s  -3981.6276  2s   -418.3506  2p   -339.0954
  39-  1s  -3981.6412  2s   -418.3628  2p   -339.1077
  40-  1s  -3981.5376  2s   -418.2616  2p   -339.0063
  41-  1s -15107.5396  2s  -2029.6044  2p  -1803.2941  3s   -303.4618  3p   -229.5964
       3d   -107.0171
  42-  1s -15107.4689  2s  -2029.5344  2p  -1803.2240  3s   -303.3929  3p   -229.5276
       3d   -106.9483
  43-  1s -15107.4492  2s  -2029.5158  2p  -1803.2052  3s   -303.3767  3p   -229.5114
       3d   -106.9321
  44-  1s -15107.5012  2s  -2029.5657  2p  -1803.2555  3s   -303.4225  3p   -229.5572
       3d   -106.9778
  45-  1s -15107.4590  2s  -2029.5248  2p  -1803.2143  3s   -303.3840  3p   -229.5188
       3d   -106.9394
  46-  1s -15107.4469  2s  -2029.5126  2p  -1803.2022  3s   -303.3719  3p   -229.5066
       3d   -106.9273
  47-  1s -15107.5156  2s  -2029.5808  2p  -1803.2704  3s   -303.4388  3p   -229.5735
       3d   -106.9942
  48-  1s -15107.5266  2s  -2029.5913  2p  -1803.2810  3s   -303.4481  3p   -229.5828
       3d   -107.0035
  49-  1s -15107.4535  2s  -2029.5197  2p  -1803.2092  3s   -303.3796  3p   -229.5144
       3d   -106.9351
  50-  1s -15107.4923  2s  -2029.5568  2p  -1803.2465  3s   -303.4134  3p   -229.5481
       3d   -106.9687
  51-  1s -15107.4553  2s  -2029.5210  2p  -1803.2106  3s   -303.3802  3p   -229.5149
       3d   -106.9356
  52-  1s -15107.4837  2s  -2029.5491  2p  -1803.2387  3s   -303.4076  3p   -229.5423
       3d   -106.9630
  53-  1s -16012.4236  2s  -2179.3101  2p  -1940.5069  3s   -338.7853  3p   -260.4369
       3d   -130.6936
  54-  1s -16012.3814  2s  -2179.2687  2p  -1940.4653  3s   -338.7461  3p   -260.3978
       3d   -130.6544
  55-  1s -16012.3690  2s  -2179.2555  2p  -1940.4524  3s   -338.7302  3p   -260.3818
       3d   -130.6385
  56-  1s -16012.3424  2s  -2179.2293  2p  -1940.4260  3s   -338.7053  3p   -260.3569
       3d   -130.6137
  57-  1s -26626.5271  2s  -3972.1137  2p  -3569.5254  3s   -746.3516  3p   -613.0509
       3d   -404.4060  4s   -107.3148  4p    -67.7359
  58-  1s -26626.4729  2s  -3972.0592  2p  -3569.4708  3s   -746.2974  3p   -612.9967
       3d   -404.3517  4s   -107.2614  4p    -67.6826
  59-  1s -26626.5650  2s  -3972.1507  2p  -3569.5624  3s   -746.3881  3p   -613.0874
       3d   -404.4425  4s   -107.3507  4p    -67.7717
  60-  1s -26626.6329  2s  -3972.2150  2p  -3569.6271  3s   -746.4485  3p   -613.1478
       3d   -404.5032  4s   -107.4041  4p    -67.8242
```

The ground state in LAK, on a 3×2×2 mesh, where the highest filled level is at -0.7761 and the lowest empty one at 4.2870 eV. Its core levels, by atom, are:

```
       N       E                     dE             d eps       ncg     rms          rms(c)
DAV:  16     0.259872252560E+03   -0.58407E-05   -0.32584E-05  3992   0.173E-02
   1 F= 0.25987225E+03 E0= 0.25987225E+03  d E =-.183469E-35

the core state eigenenergies are
   1-  1s  -2781.0464  2s   -256.9330  2p   -195.6720
   2-  1s  -2781.0362  2s   -256.9236  2p   -195.6625
   3-  1s  -2781.1127  2s   -256.9930  2p   -195.7324
   4-  1s  -2781.1236  2s   -256.9998  2p   -195.7395
   5-  1s  -2781.0796  2s   -256.9608  2p   -195.7001
   6-  1s  -2781.0825  2s   -256.9808  2p   -195.7189
   7-  1s  -2781.0368  2s   -256.9299  2p   -195.6683
   8-  1s  -2781.1360  2s   -257.0309  2p   -195.7692
   9-  1s  -2780.9799  2s   -256.8876  2p   -195.6250
  10-  1s  -2781.1447  2s   -257.0080  2p   -195.7487
  11-  1s  -2781.0531  2s   -256.9347  2p   -195.6741
  12-  1s  -2781.0897  2s   -256.9769  2p   -195.7159
  13-  1s  -2780.8777  2s   -256.7789  2p   -195.5167
  14-  1s  -2780.9520  2s   -256.8590  2p   -195.5964
  15-  1s  -2781.0357  2s   -256.9233  2p   -195.6622
  16-  1s  -2780.9860  2s   -256.8777  2p   -195.6162
  17-  1s  -2780.9569  2s   -256.8549  2p   -195.5930
  18-  1s  -2781.0159  2s   -256.9101  2p   -195.6484
  19-  1s  -2781.1945  2s   -257.0660  2p   -195.8061
  20-  1s  -2781.1406  2s   -257.0158  2p   -195.7557
  21-  1s  -2781.1017  2s   -256.9820  2p   -195.7215
  22-  1s  -2780.9744  2s   -256.8810  2p   -195.6185
  23-  1s  -2781.0570  2s   -256.9411  2p   -195.6802
  24-  1s  -2781.1358  2s   -257.0250  2p   -195.7637
  25-  1s  -2781.0634  2s   -256.9553  2p   -195.6938
  26-  1s  -2781.1523  2s   -257.0421  2p   -195.7808
  27-  1s  -2781.1546  2s   -257.0295  2p   -195.7693
  28-  1s  -2781.0300  2s   -256.9262  2p   -195.6644
  29-  1s  -2781.1883  2s   -257.0629  2p   -195.8028
  30-  1s  -2781.0961  2s   -256.9679  2p   -195.7080
  31-  1s  -2780.9218  2s   -256.8145  2p   -195.5530
  32-  1s  -2780.9460  2s   -256.8529  2p   -195.5903
  33-  1s  -2780.9029  2s   -256.8089  2p   -195.5464
  34-  1s  -2780.9212  2s   -256.8249  2p   -195.5626
  35-  1s  -2780.9053  2s   -256.8106  2p   -195.5481
  36-  1s  -2781.0308  2s   -256.9197  2p   -195.6585
  37-  1s  -3988.4051  2s   -421.5909  2p   -342.4842
  38-  1s  -3988.4691  2s   -421.6532  2p   -342.5468
  39-  1s  -3988.4884  2s   -421.6706  2p   -342.5644
  40-  1s  -3988.3797  2s   -421.5647  2p   -342.4582
  41-  1s -15123.4783  2s  -2037.9170  2p  -1812.4920  3s   -307.3524  3p   -233.2476
       3d   -110.1086
  42-  1s -15123.4094  2s  -2037.8486  2p  -1812.4236  3s   -307.2850  3p   -233.1802
       3d   -110.0412
  43-  1s -15123.3818  2s  -2037.8230  2p  -1812.3977  3s   -307.2633  3p   -233.1586
       3d   -110.0196
  44-  1s -15123.4405  2s  -2037.8787  2p  -1812.4538  3s   -307.3133  3p   -233.2085
       3d   -110.0694
  45-  1s -15123.3924  2s  -2037.8326  2p  -1812.4074  3s   -307.2710  3p   -233.1663
       3d   -110.0273
  46-  1s -15123.3807  2s  -2037.8208  2p  -1812.3956  3s   -307.2590  3p   -233.1543
       3d   -110.0153
  47-  1s -15123.4530  2s  -2037.8922  2p  -1812.4671  3s   -307.3285  3p   -233.2237
       3d   -110.0847
  48-  1s -15123.4679  2s  -2037.9063  2p  -1812.4814  3s   -307.3411  3p   -233.2363
       3d   -110.0972
  49-  1s -15123.3873  2s  -2037.8277  2p  -1812.4024  3s   -307.2663  3p   -233.1616
       3d   -110.0226
  50-  1s -15123.4333  2s  -2037.8715  2p  -1812.4466  3s   -307.3058  3p   -233.2010
       3d   -110.0619
  51-  1s -15123.3908  2s  -2037.8309  2p  -1812.4057  3s   -307.2690  3p   -233.1643
       3d   -110.0253
  52-  1s -15123.4191  2s  -2037.8587  2p  -1812.4336  3s   -307.2958  3p   -233.1911
       3d   -110.0521
  53-  1s -16028.8697  2s  -2187.8849  2p  -1949.9920  3s   -342.7483  3p   -264.1864
       3d   -133.9556
  54-  1s -16028.8298  2s  -2187.8457  2p  -1949.9526  3s   -342.7113  3p   -264.1494
       3d   -133.9186
  55-  1s -16028.8130  2s  -2187.8282  2p  -1949.9353  3s   -342.6913  3p   -264.1293
       3d   -133.8985
  56-  1s -16028.7870  2s  -2187.8026  2p  -1949.9096  3s   -342.6669  3p   -264.1050
       3d   -133.8741
  57-  1s -26647.5481  2s  -3983.6110  2p  -3582.0316  3s   -750.7843  3p   -617.5179
       3d   -409.2072  4s   -109.0264  4p    -69.3490
  58-  1s -26647.4936  2s  -3983.5563  2p  -3581.9769  3s   -750.7300  3p   -617.4636
       3d   -409.1529  4s   -108.9731  4p    -69.2958
  59-  1s -26647.5940  2s  -3983.6559  2p  -3582.0766  3s   -750.8278  3p   -617.5614
       3d   -409.2508  4s   -109.0673  4p    -69.3896
  60-  1s -26647.6778  2s  -3983.7357  2p  -3582.1570  3s   -750.9009  3p   -617.6345
       3d   -409.3244  4s   -109.1273  4p    -69.4479
```

A level's depth is the highest filled level less its own energy:

| Site | Shell | Depth in r²SCAN (eV) | Depth in LAK (eV) |
| --- | --- | --- | --- |
| Cl1 | 2p | 192.372 | 194.896 |
| Cl2 | 2p | 192.362 | 194.886 |
| Cl3 | 2p | 192.447 | 194.956 |
| Cl4 | 2p | 192.484 | 194.963 |
| Cl5 | 2p | 192.431 | 194.924 |
| Cl6 | 2p | 192.456 | 194.943 |
| Cl7 | 2p | 192.400 | 194.892 |
| Cl8 | 2p | 192.502 | 194.993 |
| Cl9 | 2p | 192.343 | 194.849 |
| Cl10 | 2p | 192.475 | 194.973 |
| Cl11 | 2p | 192.372 | 194.898 |
| Cl12 | 2p | 192.416 | 194.940 |
| Cl13 | 2p | 192.236 | 194.741 |
| Cl14 | 2p | 192.312 | 194.820 |
| Cl15 | 2p | 192.396 | 194.886 |
| Cl16 | 2p | 192.350 | 194.840 |
| Cl17 | 2p | 192.309 | 194.817 |
| Cl18 | 2p | 192.385 | 194.872 |
| Cl19 | 2p | 192.524 | 195.030 |
| Cl20 | 2p | 192.472 | 194.980 |
| Cl21 | 2p | 192.435 | 194.945 |
| Cl22 | 2p | 192.338 | 194.842 |
| Cl23 | 2p | 192.415 | 194.904 |
| Cl24 | 2p | 192.496 | 194.988 |
| Cl25 | 2p | 192.425 | 194.918 |
| Cl26 | 2p | 192.513 | 195.005 |
| Cl27 | 2p | 192.514 | 194.993 |
| Cl28 | 2p | 192.373 | 194.888 |
| Cl29 | 2p | 192.515 | 195.027 |
| Cl30 | 2p | 192.420 | 194.932 |
| Cl31 | 2p | 192.265 | 194.777 |
| Cl32 | 2p | 192.307 | 194.814 |
| Cl33 | 2p | 192.265 | 194.770 |
| Cl34 | 2p | 192.278 | 194.786 |
| Cl35 | 2p | 192.265 | 194.772 |
| Cl36 | 2p | 192.393 | 194.882 |
| Ca1 | 2p | 338.326 | 341.708 |
| Ca2 | 2p | 338.393 | 341.771 |
| Ca3 | 2p | 338.405 | 341.788 |
| Ca4 | 2p | 338.304 | 341.682 |
| Rb1 | 3d | 106.315 | 109.332 |
| Rb2 | 3d | 106.246 | 109.265 |
| Rb3 | 3d | 106.230 | 109.243 |
| Rb4 | 3d | 106.275 | 109.293 |
| Rb5 | 3d | 106.237 | 109.251 |
| Rb6 | 3d | 106.225 | 109.239 |
| Rb7 | 3d | 106.292 | 109.309 |
| Rb8 | 3d | 106.301 | 109.321 |
| Rb9 | 3d | 106.233 | 109.246 |
| Rb10 | 3d | 106.266 | 109.286 |
| Rb11 | 3d | 106.233 | 109.249 |
| Rb12 | 3d | 106.261 | 109.276 |
| Sr1 | 3d | 129.991 | 133.179 |
| Sr2 | 3d | 129.952 | 133.142 |
| Sr3 | 3d | 129.936 | 133.122 |
| Sr4 | 3d | 129.911 | 133.098 |
| Cd1 | 3d | 403.704 | 408.431 |
| Cd2 | 3d | 403.649 | 408.377 |
| Cd3 | 3d | 403.740 | 408.475 |
| Cd4 | 3d | 403.801 | 408.548 |

Its holes are made in a supercell of 60 atoms, in which a hole's images lie at least 10.5 Å away. The electron leaves the cell, whose charge a uniform background cancels.

The charge's images are screened by the electrons' permittivity, which r²SCAN gives, for independent particles and at zero frequency, as:

```
  frequency dependent      REAL DIELECTRIC FUNCTION (independent particle, no local field effects) density-density
     E(ev)        X           Y           Z
  ------------------------------------------------
    0.000000    2.863426    2.881524    2.868649
```

Only the diagonal is shown and used.

With it, Ewald's sum for a point charge in this supercell gives 0.556 eV, which the images have taken off the hole's energy and is added back.

A hole in Cl2's 2p shell, on a 2×2×1 mesh. The settings with the hole are below, and then the last cycles without it and with it.

```
ENCUT = 450
LREAL = Auto
NBANDS = 237
ISMEAR = 0
SIGMA = 0.03
METAGGA = R2SCAN
ICORELEVEL = 2
CLNT = 1
CLN = 2
CLL = 1
CLZ = 1
NELECT = 456.0

       N       E                     dE             d eps       ncg     rms          rms(c)
DAV:   6    -0.690116373604E+03   -0.20777E-03   -0.95869E-04  2248   0.672E-02    0.625E-02
DAV:   7    -0.690116358772E+03    0.14832E-04   -0.56269E-05  1120   0.298E-02
   1 F= -.69011636E+03 E0= -.69011636E+03  d E =-.724432E-35
the core state eigenenergies are
   1-  1s  -2777.3627  2s   -255.4219  2p   -194.3089

       N       E                     dE             d eps       ncg     rms          rms(c)
DAV:  16    -0.775947362509E+03   -0.43409E-04   -0.63064E-04  2168   0.572E-02    0.664E-02
DAV:  17    -0.775947313968E+03    0.48541E-04   -0.68184E-05  1120   0.337E-02
   1 F= -.77594731E+03 E0= -.77594731E+03  d E =-.107621E-12
```

VASP's list of core levels for the supercell without the hole has it at -194.3089 eV. So the hole adds (-775.947) − (-690.116) + (-194.309) + 0.556 = -279.584 eV to the level's depth.

A hole in Cl3's 2p shell, on a 2×2×1 mesh. The settings with the hole are below, and then the last cycles without it and with it.

```
ENCUT = 450
LREAL = Auto
NBANDS = 237
ISMEAR = 0
SIGMA = 0.03
METAGGA = R2SCAN
ICORELEVEL = 2
CLNT = 1
CLN = 2
CLL = 1
CLZ = 1
NELECT = 456.0

       N       E                     dE             d eps       ncg     rms          rms(c)
DAV:   6    -0.690115589289E+03   -0.20677E-03   -0.88677E-04  2256   0.655E-02    0.598E-02
DAV:   7    -0.690115578432E+03    0.10857E-04   -0.51491E-05  1120   0.292E-02
   1 F= -.69011558E+03 E0= -.69011558E+03  d E =-.156673E-35
the core state eigenenergies are
   1-  1s  -2777.4606  2s   -255.5066  2p   -194.3949

       N       E                     dE             d eps       ncg     rms          rms(c)
DAV:  16    -0.776033143808E+03    0.16159E-03   -0.87877E-04  2512   0.849E-02    0.558E-02
DAV:  17    -0.776033162015E+03   -0.18207E-04   -0.42604E-04  1808   0.478E-02
   1 F= -.77603316E+03 E0= -.77603316E+03  d E =-.487167E-14
```

VASP's list of core levels for the supercell without the hole has it at -194.3949 eV. So the hole adds (-776.033) − (-690.116) + (-194.395) + 0.556 = -279.756 eV to the level's depth.

A hole in Cl7's 2p shell, on a 2×2×1 mesh. The settings with the hole are below, and then the last cycles without it and with it.

```
ENCUT = 450
LREAL = Auto
NBANDS = 237
ISMEAR = 0
SIGMA = 0.03
METAGGA = R2SCAN
ICORELEVEL = 2
CLNT = 1
CLN = 2
CLL = 1
CLZ = 1
NELECT = 456.0

       N       E                     dE             d eps       ncg     rms          rms(c)
DAV:   6    -0.690114834459E+03   -0.20967E-03   -0.89496E-04  2224   0.654E-02    0.603E-02
DAV:   7    -0.690114822020E+03    0.12439E-04   -0.53205E-05  1120   0.294E-02
   1 F= -.69011482E+03 E0= -.69011482E+03  d E =-.355706E-34
the core state eigenenergies are
   1-  1s  -2777.3947  2s   -255.4542  2p   -194.3412

       N       E                     dE             d eps       ncg     rms          rms(c)
DAV:  16    -0.776096478475E+03    0.11448E-03   -0.87178E-04  2720   0.827E-02    0.631E-02
DAV:  17    -0.776096500564E+03   -0.22089E-04   -0.38506E-04  1888   0.463E-02
   1 F= -.77609650E+03 E0= -.77609650E+03  d E =-.182814E-26
```

VASP's list of core levels for the supercell without the hole has it at -194.3412 eV. So the hole adds (-776.097) − (-690.115) + (-194.341) + 0.556 = -279.767 eV to the level's depth.

A hole in Cl11's 2p shell, on a 2×2×1 mesh. The settings with the hole are below, and then the last cycles without it and with it.

```
ENCUT = 450
LREAL = Auto
NBANDS = 237
ISMEAR = 0
SIGMA = 0.03
METAGGA = R2SCAN
ICORELEVEL = 2
CLNT = 1
CLN = 2
CLL = 1
CLZ = 1
NELECT = 456.0

       N       E                     dE             d eps       ncg     rms          rms(c)
DAV:   6    -0.690116676816E+03   -0.19369E-03   -0.72256E-04  2192   0.598E-02    0.561E-02
DAV:   7    -0.690116670686E+03    0.61298E-05   -0.41721E-05  1120   0.274E-02
   1 F= -.69011667E+03 E0= -.69011667E+03  d E =-.459562E-34
the core state eigenenergies are
   1-  1s  -2777.3737  2s   -255.4284  2p   -194.3159

       N       E                     dE             d eps       ncg     rms          rms(c)
DAV:  15    -0.775948834972E+03   -0.11721E-03   -0.26454E-03  2632   0.117E-01    0.101E-01
DAV:  16    -0.775948810460E+03    0.24513E-04   -0.31166E-04  1816   0.442E-02
   1 F= -.77594881E+03 E0= -.77594881E+03  d E =-.151092E-34
```

VASP's list of core levels for the supercell without the hole has it at -194.3159 eV. So the hole adds (-775.949) − (-690.117) + (-194.316) + 0.556 = -279.592 eV to the level's depth.

A hole in Cl13's 2p shell, on a 2×2×1 mesh. The settings with the hole are below, and then the last cycles without it and with it.

```
ENCUT = 450
LREAL = Auto
NBANDS = 237
ISMEAR = 0
SIGMA = 0.03
METAGGA = R2SCAN
ICORELEVEL = 2
CLNT = 1
CLN = 2
CLL = 1
CLZ = 1
NELECT = 456.0

       N       E                     dE             d eps       ncg     rms          rms(c)
DAV:   6    -0.690116057825E+03   -0.18000E-03   -0.62802E-04  2104   0.567E-02    0.535E-02
DAV:   7    -0.690116055805E+03    0.20199E-05   -0.38568E-05  1120   0.272E-02
   1 F= -.69011606E+03 E0= -.69011606E+03  d E =-.300291E-33
the core state eigenenergies are
   1-  1s  -2777.2102  2s   -255.2843  2p   -194.1700

       N       E                     dE             d eps       ncg     rms          rms(c)
DAV:  15    -0.776081893545E+03   -0.58508E-04   -0.19628E-03  2608   0.107E-01    0.924E-02
DAV:  16    -0.776081862112E+03    0.31434E-04   -0.21455E-04  1544   0.440E-02
   1 F= -.77608186E+03 E0= -.77608186E+03  d E =-.508294E-24
```

VASP's list of core levels for the supercell without the hole has it at -194.1700 eV. So the hole adds (-776.082) − (-690.116) + (-194.170) + 0.556 = -279.580 eV to the level's depth.

A hole in Cl19's 2p shell, on a 2×2×1 mesh. The settings with the hole are below, and then the last cycles without it and with it.

```
ENCUT = 450
LREAL = Auto
NBANDS = 237
ISMEAR = 0
SIGMA = 0.03
METAGGA = R2SCAN
ICORELEVEL = 2
CLNT = 1
CLN = 2
CLL = 1
CLZ = 1
NELECT = 456.0

       N       E                     dE             d eps       ncg     rms          rms(c)
DAV:   6    -0.690115721042E+03   -0.20861E-03   -0.77484E-04  2232   0.615E-02    0.579E-02
DAV:   7    -0.690115711879E+03    0.91628E-05   -0.44291E-05  1120   0.281E-02
   1 F= -.69011571E+03 E0= -.69011571E+03  d E =-.769243E-35
the core state eigenenergies are
   1-  1s  -2777.5459  2s   -255.5839  2p   -194.4729

       N       E                     dE             d eps       ncg     rms          rms(c)
DAV:  17    -0.775982932678E+03   -0.57179E-04   -0.61762E-04  2072   0.488E-02    0.826E-02
DAV:  18    -0.775982924572E+03    0.81057E-05   -0.34259E-05  1120   0.188E-02
   1 F= -.77598292E+03 E0= -.77598292E+03  d E =-.375028E-13
```

VASP's list of core levels for the supercell without the hole has it at -194.4729 eV. So the hole adds (-775.983) − (-690.116) + (-194.473) + 0.556 = -279.784 eV to the level's depth.

A hole in Cl27's 2p shell, on a 2×2×1 mesh. The settings with the hole are below, and then the last cycles without it and with it.

```
ENCUT = 450
LREAL = Auto
NBANDS = 237
ISMEAR = 0
SIGMA = 0.03
METAGGA = R2SCAN
ICORELEVEL = 2
CLNT = 1
CLN = 2
CLL = 1
CLZ = 1
NELECT = 456.0

       N       E                     dE             d eps       ncg     rms          rms(c)
DAV:   6    -0.690114660111E+03   -0.20432E-03   -0.81066E-04  2248   0.627E-02    0.574E-02
DAV:   7    -0.690114651662E+03    0.84490E-05   -0.47065E-05  1120   0.283E-02
   1 F= -.69011465E+03 E0= -.69011465E+03  d E =-.132412E-34
the core state eigenenergies are
   1-  1s  -2777.5343  2s   -255.5699  2p   -194.4592

       N       E                     dE             d eps       ncg     rms          rms(c)
DAV:  16    -0.776129891474E+03   -0.20629E-03   -0.30245E-03  2392   0.103E-01    0.113E-01
DAV:  17    -0.776129899668E+03   -0.81944E-05   -0.99249E-05  1336   0.279E-02
   1 F= -.77612990E+03 E0= -.77612990E+03  d E =-.354917E-18
```

VASP's list of core levels for the supercell without the hole has it at -194.4592 eV. So the hole adds (-776.130) − (-690.115) + (-194.459) + 0.556 = -279.918 eV to the level's depth.

A hole in Cl28's 2p shell, on a 2×2×1 mesh. The settings with the hole are below, and then the last cycles without it and with it.

```
ENCUT = 450
LREAL = Auto
NBANDS = 237
ISMEAR = 0
SIGMA = 0.03
METAGGA = R2SCAN
ICORELEVEL = 2
CLNT = 1
CLN = 2
CLL = 1
CLZ = 1
NELECT = 456.0

       N       E                     dE             d eps       ncg     rms          rms(c)
DAV:   6    -0.690116397842E+03   -0.20723E-03   -0.86554E-04  2232   0.647E-02    0.609E-02
DAV:   7    -0.690116385651E+03    0.12191E-04   -0.51942E-05  1120   0.291E-02
   1 F= -.69011639E+03 E0= -.69011639E+03  d E =-.871819E-34
the core state eigenenergies are
   1-  1s  -2777.3662  2s   -255.4332  2p   -194.3195

       N       E                     dE             d eps       ncg     rms          rms(c)
DAV:  16    -0.775938415940E+03   -0.25288E-04   -0.12522E-03  2480   0.732E-02    0.689E-02
DAV:  17    -0.775938418603E+03   -0.26625E-05   -0.10918E-04  1200   0.297E-02
   1 F= -.77593842E+03 E0= -.77593842E+03  d E =-.878635E-13
```

VASP's list of core levels for the supercell without the hole has it at -194.3195 eV. So the hole adds (-775.938) − (-690.116) + (-194.320) + 0.556 = -279.585 eV to the level's depth.

A hole in Ca1's 2p shell, on a 2×2×1 mesh. The settings with the hole are below, and then the last cycles without it and with it.

```
ENCUT = 450
LREAL = Auto
NBANDS = 238
ISMEAR = 0
SIGMA = 0.03
NELECT = 458.0
METAGGA = R2SCAN
ICORELEVEL = 2
CLNT = 2
CLN = 2
CLL = 1
CLZ = 1

       N       E                     dE             d eps       ncg     rms          rms(c)
DAV:   6    -0.695074468841E+03   -0.12946E-04   -0.13132E-03  2480   0.902E-02    0.674E-02
DAV:   7    -0.695074464689E+03    0.41523E-05   -0.86496E-05  1128   0.467E-02
   1 F= -.69507446E+03 E0= -.69507446E+03  d E =-.888002E-32
the core state eigenenergies are
  37-  1s  -3982.7172  2s   -419.4628  2p   -340.2052

       N       E                     dE             d eps       ncg     rms          rms(c)
DAV:  20    -0.861425791223E+03    0.17313E-03   -0.82347E-04  2416   0.101E-01    0.877E-02
DAV:  21    -0.861425814110E+03   -0.22887E-04   -0.49894E-04  1992   0.458E-02
   1 F= -.86142581E+03 E0= -.86142581E+03  d E =-.179699E-27
```

VASP's list of core levels for the supercell without the hole has it at -340.2052 eV. So the hole adds (-861.426) − (-695.074) + (-340.205) + 0.556 = -506.000 eV to the level's depth.

A hole in Rb8's 3d shell, on a 2×2×1 mesh. The settings with the hole are below, and then the last cycles without it and with it.

```
ENCUT = 450
LREAL = Auto
NBANDS = 238
ISMEAR = 0
SIGMA = 0.03
NELECT = 458.0
METAGGA = R2SCAN
ICORELEVEL = 2
CLNT = 3
CLN = 3
CLL = 2
CLZ = 1

       N       E                     dE             d eps       ncg     rms          rms(c)
DAV:   7    -0.692390652358E+03   -0.88439E-05   -0.10313E-03  2376   0.664E-02    0.174E-01
DAV:   8    -0.692390653320E+03   -0.96250E-06   -0.68311E-05  1128   0.312E-02
   1 F= -.69239065E+03 E0= -.69239065E+03  d E =-.268985E-28
the core state eigenenergies are
  41-  1s -15108.6835  2s  -2030.7468  2p  -1804.4368  3s   -304.6015  3p   -230.7361
       3d   -108.1566

       N       E                     dE             d eps       ncg     rms          rms(c)
DAV:  16    -0.794292339424E+03   -0.14457E-03   -0.20668E-03  2352   0.855E-02    0.521E-01
DAV:  17    -0.794292354871E+03   -0.15447E-04   -0.73619E-05  1264   0.258E-02
   1 F= -.79429235E+03 E0= -.79429235E+03  d E =-.375957E-11
```

VASP's list of core levels for the supercell without the hole has it at -108.1566 eV. So the hole adds (-794.292) − (-692.391) + (-108.157) + 0.556 = -209.502 eV to the level's depth.

A hole in Rb12's 3d shell, on a 2×2×1 mesh. The settings with the hole are below, and then the last cycles without it and with it.

```
ENCUT = 450
LREAL = Auto
NBANDS = 238
ISMEAR = 0
SIGMA = 0.03
NELECT = 458.0
METAGGA = R2SCAN
ICORELEVEL = 2
CLNT = 3
CLN = 3
CLL = 2
CLZ = 1

       N       E                     dE             d eps       ncg     rms          rms(c)
DAV:   7    -0.692393258585E+03   -0.92906E-04   -0.17199E-03  2456   0.820E-02    0.140E-01
DAV:   8    -0.692393272368E+03   -0.13783E-04   -0.15071E-04  1368   0.514E-02
   1 F= -.69239327E+03 E0= -.69239327E+03  d E =-.253066E-27
the core state eigenenergies are
  41-  1s -15108.6436  2s  -2030.7073  2p  -1804.3971  3s   -304.5630  3p   -230.6977
       3d   -108.1182

       N       E                     dE             d eps       ncg     rms          rms(c)
DAV:  16    -0.794352612829E+03   -0.20594E-03   -0.31005E-03  2392   0.100E-01    0.730E-01
DAV:  17    -0.794352565590E+03    0.47239E-04   -0.14461E-04  1272   0.353E-02
   1 F= -.79435257E+03 E0= -.79435257E+03  d E =-.477693E-33
```

VASP's list of core levels for the supercell without the hole has it at -108.1182 eV. So the hole adds (-794.353) − (-692.393) + (-108.118) + 0.556 = -209.521 eV to the level's depth.

A hole in Sr2's 3d shell, on a 2×2×1 mesh. The settings with the hole are below, and then the last cycles without it and with it.

```
ENCUT = 450
LREAL = Auto
NBANDS = 237
ISMEAR = 0
SIGMA = 0.03
METAGGA = R2SCAN
ICORELEVEL = 2
CLNT = 4
CLN = 3
CLL = 2
CLZ = 1
NELECT = 456.0

       N       E                     dE             d eps       ncg     rms          rms(c)
DAV:   6    -0.694848863494E+03   -0.29611E-04   -0.17658E-03  2400   0.883E-02    0.928E-02
DAV:   7    -0.694848850599E+03    0.12895E-04   -0.11783E-04  1176   0.415E-02
   1 F= -.69484885E+03 E0= -.69484885E+03  d E =-.212820E-31
the core state eigenenergies are
  53-  1s -16013.6048  2s  -2180.4898  2p  -1941.6867  3s   -339.9633  3p   -261.6149
       3d   -131.8715

       N       E                     dE             d eps       ncg     rms          rms(c)
DAV:  15    -0.817075317388E+03    0.31731E-03   -0.20986E-03  2328   0.965E-02    0.121E-01
DAV:  16    -0.817075352837E+03   -0.35449E-04   -0.53374E-04  1752   0.457E-02
   1 F= -.81707535E+03 E0= -.81707535E+03  d E =-.462089E-37
```

VASP's list of core levels for the supercell without the hole has it at -131.8715 eV. So the hole adds (-817.075) − (-694.849) + (-131.871) + 0.556 = -253.542 eV to the level's depth.

A hole in Cd2's 3d shell, on a 2×2×1 mesh. The settings with the hole are below, and then the last cycles without it and with it.

```
ENCUT = 450
LREAL = Auto
NBANDS = 237
ISMEAR = 0
SIGMA = 0.03
METAGGA = R2SCAN
ICORELEVEL = 2
CLNT = 5
CLN = 3
CLL = 2
CLZ = 1
NELECT = 456.0

       N       E                     dE             d eps       ncg     rms          rms(c)
DAV:   6    -0.690172752783E+03   -0.28006E-03   -0.11712E-03  2304   0.790E-02    0.698E-02
DAV:   7    -0.690172734852E+03    0.17931E-04   -0.85629E-05  1120   0.382E-02
   1 F= -.69017273E+03 E0= -.69017273E+03  d E =-.389992E-34
the core state eigenenergies are
  57-  1s -26627.6733  2s  -3973.2595  2p  -3570.6712  3s   -747.4971  3p   -614.1965
       3d   -405.5516  4s   -108.4599  4p    -68.8809

       N       E                     dE             d eps       ncg     rms          rms(c)
DAV:  18    -0.878941990698E+03   -0.75978E-04   -0.12464E-03  2240   0.629E-02    0.788E-02
DAV:  19    -0.878941975024E+03    0.15674E-04   -0.49997E-05  1128   0.237E-02
   1 F= -.87894198E+03 E0= -.87894198E+03  d E =-.941931E-30
```

VASP's list of core levels for the supercell without the hole has it at -405.5516 eV. So the hole adds (-878.942) − (-690.173) + (-405.552) + 0.556 = -593.765 eV to the level's depth.

A hole in Cd4's 3d shell, on a 2×2×1 mesh. The settings with the hole are below, and then the last cycles without it and with it.

```
ENCUT = 450
LREAL = Auto
NBANDS = 237
ISMEAR = 0
SIGMA = 0.03
METAGGA = R2SCAN
ICORELEVEL = 2
CLNT = 5
CLN = 3
CLL = 2
CLZ = 1
NELECT = 456.0

       N       E                     dE             d eps       ncg     rms          rms(c)
DAV:   6    -0.690169395191E+03   -0.26369E-03   -0.13257E-03  2384   0.829E-02    0.711E-02
DAV:   7    -0.690169378388E+03    0.16803E-04   -0.94492E-05  1168   0.400E-02
   1 F= -.69016938E+03 E0= -.69016938E+03  d E =-.371114E-33
the core state eigenenergies are
  57-  1s -26627.8415  2s  -3973.4236  2p  -3570.8357  3s   -747.6565  3p   -614.3558
       3d   -405.7112  4s   -108.6108  4p    -69.0307

       N       E                     dE             d eps       ncg     rms          rms(c)
DAV:  18    -0.878809460910E+03   -0.22091E-04   -0.71646E-04  2016   0.573E-02    0.805E-02
DAV:  19    -0.878809421280E+03    0.39630E-04   -0.10191E-04  1280   0.285E-02
   1 F= -.87880942E+03 E0= -.87880942E+03  d E =-.515173E-18
```

VASP's list of core levels for the supercell without the hole has it at -405.7112 eV. So the hole adds (-878.809) − (-690.169) + (-405.711) + 0.556 = -593.795 eV to the level's depth.

| Site | Depth (eV) | Hole taken from | What it adds (eV) | Sum (eV) |
| --- | --- | --- | --- | --- |
| Cl1 | 192.372 | Cl2 | -279.584 | -87.212 |
| Cl2 | 192.362 | Cl2 | -279.584 | -87.222 |
| Cl3 | 192.447 | Cl3 | -279.756 | -87.309 |
| Cl4 | 192.484 | Cl27 | -279.918 | -87.434 |
| Cl5 | 192.431 | Cl7 | -279.767 | -87.336 |
| Cl6 | 192.456 | Cl7 | -279.767 | -87.310 |
| Cl7 | 192.400 | Cl7 | -279.767 | -87.367 |
| Cl8 | 192.502 | Cl7 | -279.767 | -87.265 |
| Cl9 | 192.343 | Cl2 | -279.584 | -87.240 |
| Cl10 | 192.475 | Cl27 | -279.918 | -87.443 |
| Cl11 | 192.372 | Cl11 | -279.592 | -87.220 |
| Cl12 | 192.416 | Cl2 | -279.584 | -87.167 |
| Cl13 | 192.236 | Cl13 | -279.580 | -87.344 |
| Cl14 | 192.312 | Cl2 | -279.584 | -87.271 |
| Cl15 | 192.396 | Cl7 | -279.767 | -87.371 |
| Cl16 | 192.350 | Cl7 | -279.767 | -87.416 |
| Cl17 | 192.309 | Cl11 | -279.592 | -87.282 |
| Cl18 | 192.385 | Cl7 | -279.767 | -87.382 |
| Cl19 | 192.524 | Cl19 | -279.784 | -87.260 |
| Cl20 | 192.472 | Cl19 | -279.784 | -87.312 |
| Cl21 | 192.435 | Cl3 | -279.756 | -87.321 |
| Cl22 | 192.338 | Cl2 | -279.584 | -87.246 |
| Cl23 | 192.415 | Cl7 | -279.767 | -87.352 |
| Cl24 | 192.496 | Cl7 | -279.767 | -87.271 |
| Cl25 | 192.425 | Cl7 | -279.767 | -87.342 |
| Cl26 | 192.513 | Cl7 | -279.767 | -87.254 |
| Cl27 | 192.514 | Cl27 | -279.918 | -87.404 |
| Cl28 | 192.373 | Cl28 | -279.585 | -87.212 |
| Cl29 | 192.515 | Cl3 | -279.756 | -87.241 |
| Cl30 | 192.420 | Cl19 | -279.784 | -87.363 |
| Cl31 | 192.265 | Cl13 | -279.580 | -87.314 |
| Cl32 | 192.307 | Cl2 | -279.584 | -87.276 |
| Cl33 | 192.265 | Cl2 | -279.584 | -87.318 |
| Cl34 | 192.278 | Cl2 | -279.584 | -87.305 |
| Cl35 | 192.265 | Cl2 | -279.584 | -87.318 |
| Cl36 | 192.393 | Cl7 | -279.767 | -87.374 |
| Ca1 | 338.326 | Ca1 | -506.000 | -167.674 |
| Ca2 | 338.393 | Ca1 | -506.000 | -167.607 |
| Ca3 | 338.405 | Ca1 | -506.000 | -167.595 |
| Ca4 | 338.304 | Ca1 | -506.000 | -167.696 |
| Rb1 | 106.315 | Rb12 | -209.521 | -103.207 |
| Rb2 | 106.246 | Rb8 | -209.502 | -103.256 |
| Rb3 | 106.230 | Rb12 | -209.521 | -103.292 |
| Rb4 | 106.275 | Rb8 | -209.502 | -103.227 |
| Rb5 | 106.237 | Rb12 | -209.521 | -103.284 |
| Rb6 | 106.225 | Rb12 | -209.521 | -103.296 |
| Rb7 | 106.292 | Rb12 | -209.521 | -103.229 |
| Rb8 | 106.301 | Rb8 | -209.502 | -103.201 |
| Rb9 | 106.233 | Rb12 | -209.521 | -103.289 |
| Rb10 | 106.266 | Rb8 | -209.502 | -103.236 |
| Rb11 | 106.233 | Rb12 | -209.521 | -103.288 |
| Rb12 | 106.261 | Rb12 | -209.521 | -103.261 |
| Sr1 | 129.991 | Sr2 | -253.542 | -123.551 |
| Sr2 | 129.952 | Sr2 | -253.542 | -123.590 |
| Sr3 | 129.936 | Sr2 | -253.542 | -123.606 |
| Sr4 | 129.911 | Sr2 | -253.542 | -123.630 |
| Cd1 | 403.704 | Cd2 | -593.765 | -190.061 |
| Cd2 | 403.649 | Cd2 | -593.765 | -190.115 |
| Cd3 | 403.740 | Cd4 | -593.795 | -190.055 |
| Cd4 | 403.801 | Cd4 | -593.795 | -189.994 |

### Rb3SrCaCdCl9, polymorph F4, ordering F4-1518

Within 0.02 Å its space group is P1, and its cell of 60 atoms has these vectors in Å, which fix x, y and z: a₁ = (10.4951, 0.0000, 0.0000); a₂ = (5.2118, 10.8458, 0.0000); a₃ = (5.0971, 0.0961, 15.7800). Each atom's number in VASP's tables for this cell (a supercell has its own), its site and its fractional coordinates are:

(This output is printed above, under “NMR shieldings of Rb3SrCaCdCl9, polymorph F4”.)

(This table is printed above, under “NMR shieldings of Rb3SrCaCdCl9, polymorph F4”.)

The ground state in r²SCAN, on a 3×2×2 mesh, where the highest filled level is at -0.6336 and the lowest empty one at 3.8298 eV. Its core levels, by atom, are:

```
       N       E                     dE             d eps       ncg     rms          rms(c)
DAV:   5    -0.756534279790E+03   -0.25945E-06   -0.32634E-06  3072   0.929E-03
   1 F= -.75653428E+03 E0= -.75653428E+03  d E =-.217547E-15

the core state eigenenergies are
   1-  1s  -2776.2303  2s   -254.2859  2p   -193.1732
   2-  1s  -2776.2262  2s   -254.2735  2p   -193.1617
   3-  1s  -2776.3593  2s   -254.4064  2p   -193.2946
   4-  1s  -2775.9326  2s   -254.0072  2p   -192.8929
   5-  1s  -2775.9796  2s   -254.0458  2p   -192.9322
   6-  1s  -2776.0094  2s   -254.0861  2p   -192.9716
   7-  1s  -2775.9549  2s   -254.0197  2p   -192.9062
   8-  1s  -2775.7855  2s   -253.8640  2p   -192.7493
   9-  1s  -2775.9596  2s   -254.0307  2p   -192.9167
  10-  1s  -2776.2902  2s   -254.3371  2p   -193.2253
  11-  1s  -2776.2894  2s   -254.3289  2p   -193.2178
  12-  1s  -2776.1094  2s   -254.1743  2p   -193.0608
  13-  1s  -2776.3131  2s   -254.3688  2p   -193.2562
  14-  1s  -2776.3140  2s   -254.3724  2p   -193.2596
  15-  1s  -2776.2668  2s   -254.3222  2p   -193.2096
  16-  1s  -2776.3147  2s   -254.3667  2p   -193.2544
  17-  1s  -2776.3471  2s   -254.3991  2p   -193.2868
  18-  1s  -2776.2200  2s   -254.2515  2p   -193.1411
  19-  1s  -2776.2834  2s   -254.3225  2p   -193.2113
  20-  1s  -2776.0603  2s   -254.1312  2p   -193.0172
  21-  1s  -2776.2996  2s   -254.3418  2p   -193.2304
  22-  1s  -2775.9759  2s   -254.0475  2p   -192.9334
  23-  1s  -2775.9781  2s   -254.0418  2p   -192.9284
  24-  1s  -2775.9635  2s   -254.0444  2p   -192.9295
  25-  1s  -2775.8860  2s   -253.9615  2p   -192.8471
  26-  1s  -2775.9405  2s   -254.0025  2p   -192.8893
  27-  1s  -2775.9999  2s   -254.0694  2p   -192.9555
  28-  1s  -2776.3318  2s   -254.3746  2p   -193.2632
  29-  1s  -2776.2331  2s   -254.2881  2p   -193.1755
  30-  1s  -2776.2358  2s   -254.2847  2p   -193.1727
  31-  1s  -2776.2734  2s   -254.3284  2p   -193.2159
  32-  1s  -2776.3973  2s   -254.4454  2p   -193.3335
  33-  1s  -2776.3139  2s   -254.3433  2p   -193.2331
  34-  1s  -2776.3309  2s   -254.3677  2p   -193.2568
  35-  1s  -2776.1814  2s   -254.2335  2p   -193.1212
  36-  1s  -2776.2689  2s   -254.2991  2p   -193.1889
  37-  1s  -3981.4450  2s   -418.1697  2p   -338.9143
  38-  1s  -3981.6311  2s   -418.3528  2p   -339.0977
  39-  1s  -3981.8099  2s   -418.5294  2p   -339.2745
  40-  1s  -3981.6186  2s   -418.3406  2p   -339.0855
  41-  1s -15107.3864  2s  -2029.4535  2p  -1803.1429  3s   -303.3155  3p   -229.4503
       3d   -106.8710
  42-  1s -15107.4758  2s  -2029.5415  2p  -1803.2311  3s   -303.4005  3p   -229.5352
       3d   -106.9559
  43-  1s -15107.4401  2s  -2029.5052  2p  -1803.1949  3s   -303.3632  3p   -229.4979
       3d   -106.9186
  44-  1s -15107.4709  2s  -2029.5368  2p  -1803.2264  3s   -303.3967  3p   -229.5314
       3d   -106.9521
  45-  1s -15107.5190  2s  -2029.5832  2p  -1803.2730  3s   -303.4392  3p   -229.5739
       3d   -106.9945
  46-  1s -15107.5392  2s  -2029.6038  2p  -1803.2936  3s   -303.4607  3p   -229.5954
       3d   -107.0160
  47-  1s -15107.3967  2s  -2029.4633  2p  -1803.1527  3s   -303.3242  3p   -229.4590
       3d   -106.8797
  48-  1s -15107.4662  2s  -2029.5315  2p  -1803.2211  3s   -303.3896  3p   -229.5243
       3d   -106.9450
  49-  1s -15107.5534  2s  -2029.6175  2p  -1803.3073  3s   -303.4733  3p   -229.6079
       3d   -107.0285
  50-  1s -15107.5235  2s  -2029.5892  2p  -1803.2788  3s   -303.4484  3p   -229.5831
       3d   -107.0038
  51-  1s -15107.4888  2s  -2029.5533  2p  -1803.2431  3s   -303.4101  3p   -229.5448
       3d   -106.9654
  52-  1s -15107.5027  2s  -2029.5681  2p  -1803.2577  3s   -303.4266  3p   -229.5613
       3d   -106.9820
  53-  1s -16012.3465  2s  -2179.2330  2p  -1940.4298  3s   -338.7084  3p   -260.3600
       3d   -130.6168
  54-  1s -16012.4385  2s  -2179.3255  2p  -1940.5222  3s   -338.8027  3p   -260.4543
       3d   -130.7110
  55-  1s -16012.2914  2s  -2179.1787  2p  -1940.3754  3s   -338.6555  3p   -260.3072
       3d   -130.5639
  56-  1s -16012.2541  2s  -2179.1404  2p  -1940.3373  3s   -338.6144  3p   -260.2660
       3d   -130.5228
  57-  1s -26626.6787  2s  -3972.2638  2p  -3569.6755  3s   -746.5010  3p   -613.2004
       3d   -404.5554  4s   -107.4634  4p    -67.8843
  58-  1s -26626.6119  2s  -3972.1973  2p  -3569.6091  3s   -746.4339  3p   -613.1332
       3d   -404.4884  4s   -107.3947  4p    -67.8155
  59-  1s -26626.6742  2s  -3972.2583  2p  -3569.6704  3s   -746.4913  3p   -613.1906
       3d   -404.5461  4s   -107.4452  4p    -67.8649
  60-  1s -26626.5620  2s  -3972.1490  2p  -3569.5605  3s   -746.3877  3p   -613.0870
       3d   -404.4420  4s   -107.3527  4p    -67.7740
```

The ground state in LAK, on a 3×2×2 mesh, where the highest filled level is at -0.6923 and the lowest empty one at 4.0916 eV. Its core levels, by atom, are:

```
       N       E                     dE             d eps       ncg     rms          rms(c)
DAV:  20     0.259927570992E+03   -0.88506E-05   -0.42118E-05  4000   0.185E-02
   1 F= 0.25992757E+03 E0= 0.25992757E+03  d E =-.543990E-39

the core state eigenenergies are
   1-  1s  -2781.1521  2s   -257.0351  2p   -195.7744
   2-  1s  -2781.1128  2s   -256.9957  2p   -195.7350
   3-  1s  -2781.2420  2s   -257.1258  2p   -195.8650
   4-  1s  -2780.8287  2s   -256.7325  2p   -195.4702
   5-  1s  -2780.8841  2s   -256.7781  2p   -195.5165
   6-  1s  -2780.9117  2s   -256.8182  2p   -195.5556
   7-  1s  -2780.8651  2s   -256.7588  2p   -195.4972
   8-  1s  -2780.6786  2s   -256.5863  2p   -195.3236
   9-  1s  -2780.8615  2s   -256.7605  2p   -195.4985
  10-  1s  -2781.1797  2s   -257.0628  2p   -195.8020
  11-  1s  -2781.1834  2s   -257.0577  2p   -195.7976
  12-  1s  -2781.0234  2s   -256.9173  2p   -195.6557
  13-  1s  -2781.1965  2s   -257.0890  2p   -195.8275
  14-  1s  -2781.1928  2s   -257.0871  2p   -195.8254
  15-  1s  -2781.1427  2s   -257.0352  2p   -195.7737
  16-  1s  -2781.1959  2s   -257.0838  2p   -195.8227
  17-  1s  -2781.2312  2s   -257.1194  2p   -195.8583
  18-  1s  -2781.0796  2s   -256.9539  2p   -195.6938
  19-  1s  -2781.1784  2s   -257.0523  2p   -195.7923
  20-  1s  -2780.9709  2s   -256.8717  2p   -195.6096
  21-  1s  -2781.1920  2s   -257.0706  2p   -195.8102
  22-  1s  -2780.8822  2s   -256.7826  2p   -195.5205
  23-  1s  -2780.8836  2s   -256.7752  2p   -195.5138
  24-  1s  -2780.8603  2s   -256.7713  2p   -195.5084
  25-  1s  -2780.7820  2s   -256.6876  2p   -195.4251
  26-  1s  -2780.8555  2s   -256.7461  2p   -195.4848
  27-  1s  -2780.9098  2s   -256.8075  2p   -195.5456
  28-  1s  -2781.2201  2s   -257.0997  2p   -195.8392
  29-  1s  -2781.1531  2s   -257.0357  2p   -195.7750
  30-  1s  -2781.1249  2s   -257.0102  2p   -195.7493
  31-  1s  -2781.1485  2s   -257.0406  2p   -195.7792
  32-  1s  -2781.2825  2s   -257.1659  2p   -195.9051
  33-  1s  -2781.1802  2s   -257.0516  2p   -195.7917
  34-  1s  -2781.1869  2s   -257.0669  2p   -195.8064
  35-  1s  -2781.0655  2s   -256.9530  2p   -195.6918
  36-  1s  -2781.1302  2s   -257.0030  2p   -195.7430
  37-  1s  -3988.2830  2s   -421.4688  2p   -342.3622
  38-  1s  -3988.4740  2s   -421.6564  2p   -342.5501
  39-  1s  -3988.6582  2s   -421.8389  2p   -342.7328
  40-  1s  -3988.4614  2s   -421.6440  2p   -342.5378
  41-  1s -15123.3242  2s  -2037.7658  2p  -1812.3404  3s   -307.2068  3p   -233.1021
       3d   -109.9632
  42-  1s -15123.4145  2s  -2037.8545  2p  -1812.4294  3s   -307.2924  3p   -233.1877
       3d   -110.0487
  43-  1s -15123.3754  2s  -2037.8148  2p  -1812.3898  3s   -307.2516  3p   -233.1469
       3d   -110.0078
  44-  1s -15123.3981  2s  -2037.8389  2p  -1812.4136  3s   -307.2783  3p   -233.1736
       3d   -110.0346
  45-  1s -15123.4670  2s  -2037.9045  2p  -1812.4797  3s   -307.3377  3p   -233.2329
       3d   -110.0938
  46-  1s -15123.4812  2s  -2037.9195  2p  -1812.4945  3s   -307.3542  3p   -233.2494
       3d   -110.1103
  47-  1s -15123.3379  2s  -2037.7787  2p  -1812.3534  3s   -307.2183  3p   -233.1137
       3d   -109.9747
  48-  1s -15123.4137  2s  -2037.8520  2p  -1812.4271  3s   -307.2868  3p   -233.1820
       3d   -110.0429
  49-  1s -15123.4967  2s  -2037.9341  2p  -1812.5093  3s   -307.3670  3p   -233.2622
       3d   -110.1230
  50-  1s -15123.4541  2s  -2037.8941  2p  -1812.4689  3s   -307.3320  3p   -233.2273
       3d   -110.0883
  51-  1s -15123.4346  2s  -2037.8727  2p  -1812.4478  3s   -307.3070  3p   -233.2022
       3d   -110.0631
  52-  1s -15123.4444  2s  -2037.8834  2p  -1812.4584  3s   -307.3196  3p   -233.2149
       3d   -110.0758
  53-  1s -16028.7883  2s  -2187.8040  2p  -1949.9110  3s   -342.6684  3p   -264.1065
       3d   -133.8757
  54-  1s -16028.8844  2s  -2187.9005  2p  -1950.0074  3s   -342.7665  3p   -264.2046
       3d   -133.9738
  55-  1s -16028.7323  2s  -2187.7486  2p  -1949.8555  3s   -342.6142  3p   -264.0524
       3d   -133.8216
  56-  1s -16028.6911  2s  -2187.7066  2p  -1949.8136  3s   -342.5697  3p   -264.0078
       3d   -133.7770
  57-  1s -26647.7120  2s  -3983.7733  2p  -3582.1941  3s   -750.9450  3p   -617.6786
       3d   -409.3680  4s   -109.1841  4p    -69.5064
  58-  1s -26647.6392  2s  -3983.7008  2p  -3582.1216  3s   -750.8719  3p   -617.6055
       3d   -409.2950  4s   -109.1096  4p    -69.4315
  59-  1s -26647.7106  2s  -3983.7705  2p  -3582.1917  3s   -750.9368  3p   -617.6704
       3d   -409.3602  4s   -109.1647  4p    -69.4854
  60-  1s -26647.5837  2s  -3983.6471  2p  -3582.0676  3s   -750.8216  3p   -617.5553
       3d   -409.2444  4s   -109.0662  4p    -69.3892
```

A level's depth is the highest filled level less its own energy:

| Site | Shell | Depth in r²SCAN (eV) | Depth in LAK (eV) |
| --- | --- | --- | --- |
| Cl1 | 2p | 192.540 | 195.082 |
| Cl2 | 2p | 192.528 | 195.043 |
| Cl3 | 2p | 192.661 | 195.173 |
| Cl4 | 2p | 192.259 | 194.778 |
| Cl5 | 2p | 192.299 | 194.824 |
| Cl6 | 2p | 192.338 | 194.863 |
| Cl7 | 2p | 192.273 | 194.805 |
| Cl8 | 2p | 192.116 | 194.631 |
| Cl9 | 2p | 192.283 | 194.806 |
| Cl10 | 2p | 192.592 | 195.110 |
| Cl11 | 2p | 192.584 | 195.105 |
| Cl12 | 2p | 192.427 | 194.963 |
| Cl13 | 2p | 192.623 | 195.135 |
| Cl14 | 2p | 192.626 | 195.133 |
| Cl15 | 2p | 192.576 | 195.081 |
| Cl16 | 2p | 192.621 | 195.130 |
| Cl17 | 2p | 192.653 | 195.166 |
| Cl18 | 2p | 192.507 | 195.002 |
| Cl19 | 2p | 192.578 | 195.100 |
| Cl20 | 2p | 192.384 | 194.917 |
| Cl21 | 2p | 192.597 | 195.118 |
| Cl22 | 2p | 192.300 | 194.828 |
| Cl23 | 2p | 192.295 | 194.822 |
| Cl24 | 2p | 192.296 | 194.816 |
| Cl25 | 2p | 192.214 | 194.733 |
| Cl26 | 2p | 192.256 | 194.793 |
| Cl27 | 2p | 192.322 | 194.853 |
| Cl28 | 2p | 192.630 | 195.147 |
| Cl29 | 2p | 192.542 | 195.083 |
| Cl30 | 2p | 192.539 | 195.057 |
| Cl31 | 2p | 192.582 | 195.087 |
| Cl32 | 2p | 192.700 | 195.213 |
| Cl33 | 2p | 192.600 | 195.099 |
| Cl34 | 2p | 192.623 | 195.114 |
| Cl35 | 2p | 192.488 | 195.000 |
| Cl36 | 2p | 192.555 | 195.051 |
| Ca1 | 2p | 338.281 | 341.670 |
| Ca2 | 2p | 338.464 | 341.858 |
| Ca3 | 2p | 338.641 | 342.041 |
| Ca4 | 2p | 338.452 | 341.846 |
| Rb1 | 3d | 106.237 | 109.271 |
| Rb2 | 3d | 106.322 | 109.356 |
| Rb3 | 3d | 106.285 | 109.316 |
| Rb4 | 3d | 106.319 | 109.342 |
| Rb5 | 3d | 106.361 | 109.401 |
| Rb6 | 3d | 106.382 | 109.418 |
| Rb7 | 3d | 106.246 | 109.282 |
| Rb8 | 3d | 106.311 | 109.351 |
| Rb9 | 3d | 106.395 | 109.431 |
| Rb10 | 3d | 106.370 | 109.396 |
| Rb11 | 3d | 106.332 | 109.371 |
| Rb12 | 3d | 106.348 | 109.383 |
| Sr1 | 3d | 129.983 | 133.183 |
| Sr2 | 3d | 130.077 | 133.282 |
| Sr3 | 3d | 129.930 | 133.129 |
| Sr4 | 3d | 129.889 | 133.085 |
| Cd1 | 3d | 403.922 | 408.676 |
| Cd2 | 3d | 403.855 | 408.603 |
| Cd3 | 3d | 403.913 | 408.668 |
| Cd4 | 3d | 403.808 | 408.552 |

Its holes are made in a supercell of 60 atoms, in which a hole's images lie at least 10.5 Å away. The electron leaves the cell, whose charge a uniform background cancels.

The charge's images are screened by the electrons' permittivity, which r²SCAN gives, for independent particles and at zero frequency, as:

```
  frequency dependent      REAL DIELECTRIC FUNCTION (independent particle, no local field effects) density-density
     E(ev)        X           Y           Z
  ------------------------------------------------
    0.000000    2.867763    2.880454    2.869323
```

Only the diagonal is shown and used.

With it, Ewald's sum for a point charge in this supercell gives 0.555 eV, which the images have taken off the hole's energy and is added back.

A hole in Cl1's 2p shell, on a 2×2×1 mesh. The settings with the hole are below, and then the last cycles without it and with it.

```
ENCUT = 450
LREAL = Auto
NBANDS = 237
ISMEAR = 0
SIGMA = 0.03
METAGGA = R2SCAN
ICORELEVEL = 2
CLNT = 1
CLN = 2
CLL = 1
CLZ = 1
NELECT = 456.0

       N       E                     dE             d eps       ncg     rms          rms(c)
DAV:   6    -0.690086203923E+03   -0.10709E-03   -0.75899E-04  2248   0.637E-02    0.612E-02
DAV:   7    -0.690086172810E+03    0.31113E-04   -0.56934E-05  1120   0.333E-02
   1 F= -.69008617E+03 E0= -.69008617E+03  d E =-.337352E-17
the core state eigenenergies are
   1-  1s  -2777.4704  2s   -255.5280  2p   -194.4152

       N       E                     dE             d eps       ncg     rms          rms(c)
DAV:  15    -0.775825775107E+03   -0.61570E-04   -0.23180E-03  2688   0.105E-01    0.888E-02
DAV:  16    -0.775825776304E+03   -0.11965E-05   -0.31381E-04  1752   0.426E-02
   1 F= -.77582578E+03 E0= -.77582578E+03  d E =-.666342E-18
```

VASP's list of core levels for the supercell without the hole has it at -194.4152 eV. So the hole adds (-775.826) − (-690.086) + (-194.415) + 0.555 = -279.600 eV to the level's depth.

A hole in Cl3's 2p shell, on a 2×2×1 mesh. The settings with the hole are below, and then the last cycles without it and with it.

```
ENCUT = 450
LREAL = Auto
NBANDS = 237
ISMEAR = 0
SIGMA = 0.03
METAGGA = R2SCAN
ICORELEVEL = 2
CLNT = 1
CLN = 2
CLL = 1
CLZ = 1
NELECT = 456.0

       N       E                     dE             d eps       ncg     rms          rms(c)
DAV:   6    -0.690084802012E+03   -0.10983E-03   -0.81381E-04  2328   0.649E-02    0.631E-02
DAV:   7    -0.690084769369E+03    0.32643E-04   -0.59422E-05  1120   0.342E-02
   1 F= -.69008477E+03 E0= -.69008477E+03  d E =-.605481E-17
the core state eigenenergies are
   1-  1s  -2777.6002  2s   -255.6496  2p   -194.5376

       N       E                     dE             d eps       ncg     rms          rms(c)
DAV:  16    -0.775898747352E+03   -0.67617E-04   -0.26375E-03  2496   0.103E-01    0.100E-01
DAV:  17    -0.775898775311E+03   -0.27959E-04   -0.33079E-04  1880   0.392E-02
   1 F= -.77589878E+03 E0= -.77589878E+03  d E =-.779173E-29
```

VASP's list of core levels for the supercell without the hole has it at -194.5376 eV. So the hole adds (-775.899) − (-690.085) + (-194.538) + 0.555 = -279.797 eV to the level's depth.

A hole in Cl8's 2p shell, on a 2×2×1 mesh. The settings with the hole are below, and then the last cycles without it and with it.

```
ENCUT = 450
LREAL = Auto
NBANDS = 237
ISMEAR = 0
SIGMA = 0.03
METAGGA = R2SCAN
ICORELEVEL = 2
CLNT = 1
CLN = 2
CLL = 1
CLZ = 1
NELECT = 456.0

       N       E                     dE             d eps       ncg     rms          rms(c)
DAV:   6    -0.690085704208E+03   -0.10575E-03   -0.86988E-04  2384   0.666E-02    0.634E-02
DAV:   7    -0.690085672291E+03    0.31917E-04   -0.60218E-05  1120   0.336E-02
   1 F= -.69008567E+03 E0= -.69008567E+03  d E =-.631830E-17
the core state eigenenergies are
   1-  1s  -2777.0134  2s   -255.0940  2p   -193.9791

       N       E                     dE             d eps       ncg     rms          rms(c)
DAV:  17    -0.776230097257E+03   -0.14324E-03   -0.15556E-03  2360   0.738E-02    0.138E-01
DAV:  18    -0.776230078052E+03    0.19205E-04   -0.33051E-05  1120   0.190E-02
   1 F= -.77623008E+03 E0= -.77623008E+03  d E =-.558769E-20
```

VASP's list of core levels for the supercell without the hole has it at -193.9791 eV. So the hole adds (-776.230) − (-690.086) + (-193.979) + 0.555 = -279.569 eV to the level's depth.

A hole in Cl9's 2p shell, on a 2×2×1 mesh. The settings with the hole are below, and then the last cycles without it and with it.

```
ENCUT = 450
LREAL = Auto
NBANDS = 237
ISMEAR = 0
SIGMA = 0.03
METAGGA = R2SCAN
ICORELEVEL = 2
CLNT = 1
CLN = 2
CLL = 1
CLZ = 1
NELECT = 456.0

       N       E                     dE             d eps       ncg     rms          rms(c)
DAV:   6    -0.690085761034E+03   -0.10533E-03   -0.78079E-04  2344   0.640E-02    0.617E-02
DAV:   7    -0.690085730334E+03    0.30700E-04   -0.56257E-05  1120   0.334E-02
   1 F= -.69008573E+03 E0= -.69008573E+03  d E =-.978962E-18
the core state eigenenergies are
   1-  1s  -2777.1876  2s   -255.2612  2p   -194.1470

       N       E                     dE             d eps       ncg     rms          rms(c)
DAV:  17    -0.776089075663E+03   -0.12252E-03   -0.15379E-03  2272   0.744E-02    0.147E-01
DAV:  18    -0.776089049242E+03    0.26421E-04   -0.36377E-05  1120   0.193E-02
   1 F= -.77608905E+03 E0= -.77608905E+03  d E =-.451637E-33
```

VASP's list of core levels for the supercell without the hole has it at -194.1470 eV. So the hole adds (-776.089) − (-690.086) + (-194.147) + 0.555 = -279.595 eV to the level's depth.

A hole in Cl12's 2p shell, on a 2×2×1 mesh. The settings with the hole are below, and then the last cycles without it and with it.

```
ENCUT = 450
LREAL = Auto
NBANDS = 237
ISMEAR = 0
SIGMA = 0.03
METAGGA = R2SCAN
ICORELEVEL = 2
CLNT = 1
CLN = 2
CLL = 1
CLZ = 1
NELECT = 456.0

       N       E                     dE             d eps       ncg     rms          rms(c)
DAV:   6    -0.690085907279E+03   -0.10974E-03   -0.80004E-04  2328   0.644E-02    0.625E-02
DAV:   7    -0.690085875733E+03    0.31546E-04   -0.57314E-05  1120   0.335E-02
   1 F= -.69008588E+03 E0= -.69008588E+03  d E =-.617113E-17
the core state eigenenergies are
   1-  1s  -2777.3494  2s   -255.4161  2p   -194.3025

       N       E                     dE             d eps       ncg     rms          rms(c)
DAV:  15    -0.775923950795E+03    0.57885E-04   -0.34568E-03  2552   0.115E-01    0.834E-02
DAV:  16    -0.775923968761E+03   -0.17966E-04   -0.46408E-04  2048   0.480E-02
   1 F= -.77592397E+03 E0= -.77592397E+03  d E =-.104666E-18
```

VASP's list of core levels for the supercell without the hole has it at -194.3025 eV. So the hole adds (-775.924) − (-690.086) + (-194.303) + 0.555 = -279.586 eV to the level's depth.

A hole in Cl18's 2p shell, on a 2×2×1 mesh. The settings with the hole are below, and then the last cycles without it and with it.

```
ENCUT = 450
LREAL = Auto
NBANDS = 237
ISMEAR = 0
SIGMA = 0.03
METAGGA = R2SCAN
ICORELEVEL = 2
CLNT = 1
CLN = 2
CLL = 1
CLZ = 1
NELECT = 456.0

       N       E                     dE             d eps       ncg     rms          rms(c)
DAV:   6    -0.690084385003E+03   -0.10719E-03   -0.78210E-04  2288   0.641E-02    0.609E-02
DAV:   7    -0.690084353996E+03    0.31007E-04   -0.57754E-05  1120   0.335E-02
   1 F= -.69008435E+03 E0= -.69008435E+03  d E =-.101030E-18
the core state eigenenergies are
   1-  1s  -2777.4584  2s   -255.4930  2p   -194.3823

       N       E                     dE             d eps       ncg     rms          rms(c)
DAV:  16    -0.776161239098E+03   -0.18920E-03   -0.19548E-03  2336   0.835E-02    0.838E-02
DAV:  17    -0.776161218713E+03    0.20386E-04   -0.14071E-04  1432   0.341E-02
   1 F= -.77616122E+03 E0= -.77616122E+03  d E =-.343825E-20
```

VASP's list of core levels for the supercell without the hole has it at -194.3823 eV. So the hole adds (-776.161) − (-690.084) + (-194.382) + 0.555 = -279.904 eV to the level's depth.

A hole in Cl24's 2p shell, on a 2×2×1 mesh. The settings with the hole are below, and then the last cycles without it and with it.

```
ENCUT = 450
LREAL = Auto
NBANDS = 237
ISMEAR = 0
SIGMA = 0.03
METAGGA = R2SCAN
ICORELEVEL = 2
CLNT = 1
CLN = 2
CLL = 1
CLZ = 1
NELECT = 456.0

       N       E                     dE             d eps       ncg     rms          rms(c)
DAV:   6    -0.690085908426E+03   -0.11014E-03   -0.84538E-04  2408   0.660E-02    0.642E-02
DAV:   7    -0.690085874004E+03    0.34422E-04   -0.61165E-05  1120   0.342E-02
   1 F= -.69008587E+03 E0= -.69008587E+03  d E =-.196762E-17
the core state eigenenergies are
   1-  1s  -2777.1930  2s   -255.2756  2p   -194.1606

       N       E                     dE             d eps       ncg     rms          rms(c)
DAV:  16    -0.776040320463E+03    0.23006E-03   -0.65679E-04  2336   0.826E-02    0.466E-02
DAV:  17    -0.776040317326E+03    0.31368E-05   -0.45610E-04  1936   0.486E-02
   1 F= -.77604032E+03 E0= -.77604032E+03  d E =-.141069E-16
```

VASP's list of core levels for the supercell without the hole has it at -194.1606 eV. So the hole adds (-776.040) − (-690.086) + (-194.161) + 0.555 = -279.560 eV to the level's depth.

A hole in Cl32's 2p shell, on a 2×2×1 mesh. The settings with the hole are below, and then the last cycles without it and with it.

```
ENCUT = 450
LREAL = Auto
NBANDS = 237
ISMEAR = 0
SIGMA = 0.03
METAGGA = R2SCAN
ICORELEVEL = 2
CLNT = 1
CLN = 2
CLL = 1
CLZ = 1
NELECT = 456.0

       N       E                     dE             d eps       ncg     rms          rms(c)
DAV:   6    -0.690085300785E+03   -0.10855E-03   -0.84688E-04  2336   0.662E-02    0.622E-02
DAV:   7    -0.690085270381E+03    0.30404E-04   -0.59702E-05  1120   0.341E-02
   1 F= -.69008527E+03 E0= -.69008527E+03  d E =-.222664E-17
the core state eigenenergies are
   1-  1s  -2777.6387  2s   -255.6894  2p   -194.5772

       N       E                     dE             d eps       ncg     rms          rms(c)
DAV:  17    -0.775832519534E+03    0.10930E-03   -0.37323E-04  1888   0.648E-02    0.440E-02
DAV:  18    -0.775832533426E+03   -0.13892E-04   -0.22482E-04  1608   0.310E-02
   1 F= -.77583253E+03 E0= -.77583253E+03  d E =-.749366E-31
```

VASP's list of core levels for the supercell without the hole has it at -194.5772 eV. So the hole adds (-775.833) − (-690.085) + (-194.577) + 0.555 = -279.770 eV to the level's depth.

A hole in Ca1's 2p shell, on a 2×2×1 mesh. The settings with the hole are below, and then the last cycles without it and with it.

```
ENCUT = 450
LREAL = Auto
NBANDS = 238
ISMEAR = 0
SIGMA = 0.03
NELECT = 458.0
METAGGA = R2SCAN
ICORELEVEL = 2
CLNT = 2
CLN = 2
CLL = 1
CLZ = 1

       N       E                     dE             d eps       ncg     rms          rms(c)
DAV:   8    -0.695043271848E+03    0.78640E-04   -0.44523E-04  2032   0.775E-02    0.198E-02
DAV:   9    -0.695043294823E+03   -0.22975E-04   -0.33893E-04  1744   0.405E-02
   1 F= -.69504329E+03 E0= -.69504329E+03  d E =-.324490E-11
the core state eigenenergies are
  37-  1s  -3982.6095  2s   -419.3541  2p   -340.0966

       N       E                     dE             d eps       ncg     rms          rms(c)
DAV:  19    -0.861507087747E+03    0.10644E-04   -0.97464E-04  2320   0.805E-02    0.166E-01
DAV:  20    -0.861507083618E+03    0.41293E-05   -0.23769E-04  1456   0.367E-02
   1 F= -.86150708E+03 E0= -.86150708E+03  d E =-.614148E-46
```

VASP's list of core levels for the supercell without the hole has it at -340.0966 eV. So the hole adds (-861.507) − (-695.043) + (-340.097) + 0.555 = -506.005 eV to the level's depth.

A hole in Ca2's 2p shell, on a 2×2×1 mesh. The settings with the hole are below, and then the last cycles without it and with it.

```
ENCUT = 450
LREAL = Auto
NBANDS = 238
ISMEAR = 0
SIGMA = 0.03
NELECT = 458.0
METAGGA = R2SCAN
ICORELEVEL = 2
CLNT = 2
CLN = 2
CLL = 1
CLZ = 1

       N       E                     dE             d eps       ncg     rms          rms(c)
DAV:   6    -0.695043272686E+03    0.10682E-03   -0.13426E-03  2616   0.922E-02    0.658E-02
DAV:   7    -0.695043212908E+03    0.59779E-04   -0.11260E-04  1160   0.476E-02
   1 F= -.69504321E+03 E0= -.69504321E+03  d E =-.107684E-39
the core state eigenenergies are
  37-  1s  -3982.7874  2s   -419.5297  2p   -340.2725

       N       E                     dE             d eps       ncg     rms          rms(c)
DAV:  15    -0.861332068928E+03    0.56240E-03   -0.21603E-03  2496   0.114E-01    0.543E-01
DAV:  16    -0.861332033939E+03    0.34989E-04   -0.44616E-04  1864   0.486E-02
   1 F= -.86133203E+03 E0= -.86133203E+03  d E =-.606670E-41
```

VASP's list of core levels for the supercell without the hole has it at -340.2725 eV. So the hole adds (-861.332) − (-695.043) + (-340.272) + 0.555 = -506.006 eV to the level's depth.

A hole in Ca3's 2p shell, on a 2×2×1 mesh. The settings with the hole are below, and then the last cycles without it and with it.

```
ENCUT = 450
LREAL = Auto
NBANDS = 238
ISMEAR = 0
SIGMA = 0.03
NELECT = 458.0
METAGGA = R2SCAN
ICORELEVEL = 2
CLNT = 2
CLN = 2
CLL = 1
CLZ = 1

       N       E                     dE             d eps       ncg     rms          rms(c)
DAV:   6    -0.695042896351E+03   -0.65358E-04   -0.10643E-03  2400   0.773E-02    0.606E-02
DAV:   7    -0.695042896346E+03    0.55370E-08   -0.68855E-05  1112   0.409E-02
   1 F= -.69504290E+03 E0= -.69504290E+03  d E =-.178793E-39
the core state eigenenergies are
  37-  1s  -3982.9748  2s   -419.7150  2p   -340.4579

       N       E                     dE             d eps       ncg     rms          rms(c)
DAV:  19    -0.861241302617E+03    0.62849E-04   -0.10630E-04  1152   0.391E-02    0.131E-01
DAV:  20    -0.861241249422E+03    0.53195E-04   -0.12353E-04  1248   0.295E-02
   1 F= -.86124125E+03 E0= -.86124125E+03  d E =-.225732E-35
```

VASP's list of core levels for the supercell without the hole has it at -340.4579 eV. So the hole adds (-861.241) − (-695.043) + (-340.458) + 0.555 = -506.101 eV to the level's depth.

A hole in Rb1's 3d shell, on a 2×2×1 mesh. The settings with the hole are below, and then the last cycles without it and with it.

```
ENCUT = 450
LREAL = Auto
NBANDS = 238
ISMEAR = 0
SIGMA = 0.03
NELECT = 458.0
METAGGA = R2SCAN
ICORELEVEL = 2
CLNT = 3
CLN = 3
CLL = 2
CLZ = 1

       N       E                     dE             d eps       ncg     rms          rms(c)
DAV:   8    -0.692364912716E+03    0.42938E-03   -0.57954E-04  2152   0.978E-02    0.359E-01
DAV:   9    -0.692364895780E+03    0.16935E-04   -0.43021E-04  1888   0.472E-02
   1 F= -.69236490E+03 E0= -.69236490E+03  d E =-.165189E-11
the core state eigenenergies are
  41-  1s -15108.5449  2s  -2030.6108  2p  -1804.3004  3s   -304.4708  3p   -230.6055
       3d   -108.0261

       N       E                     dE             d eps       ncg     rms          rms(c)
DAV:  20    -0.794437911364E+03   -0.75935E-05   -0.82047E-04  2056   0.595E-02    0.351E-01
DAV:  21    -0.794437896026E+03    0.15338E-04   -0.29607E-05  1120   0.158E-02
   1 F= -.79443790E+03 E0= -.79443790E+03  d E =-.402561E-18
```

VASP's list of core levels for the supercell without the hole has it at -108.0261 eV. So the hole adds (-794.438) − (-692.365) + (-108.026) + 0.555 = -209.544 eV to the level's depth.

A hole in Rb4's 3d shell, on a 2×2×1 mesh. The settings with the hole are below, and then the last cycles without it and with it.

```
ENCUT = 450
LREAL = Auto
NBANDS = 238
ISMEAR = 0
SIGMA = 0.03
NELECT = 458.0
METAGGA = R2SCAN
ICORELEVEL = 2
CLNT = 3
CLN = 3
CLL = 2
CLZ = 1

       N       E                     dE             d eps       ncg     rms          rms(c)
DAV:  34    -0.692365604503E+03    0.52703E-03   -0.18106E-03  2512   0.110E-01    0.428E-01
DAV:  35    -0.692365616206E+03   -0.11703E-04   -0.17176E-04  1416   0.343E-02
   1 F= -.69236562E+03 E0= -.69236562E+03  d E =-.849285E-27
the core state eigenenergies are
  41-  1s -15108.6198  2s  -2030.6866  2p  -1804.3761  3s   -304.5480  3p   -230.6827
       3d   -108.1034

       N       E                     dE             d eps       ncg     rms          rms(c)
DAV:  16    -0.794338900082E+03   -0.16159E-03   -0.21607E-03  2328   0.863E-02    0.488E-01
DAV:  17    -0.794338906972E+03   -0.68895E-05   -0.87989E-05  1280   0.280E-02
   1 F= -.79433891E+03 E0= -.79433891E+03  d E =-.395953E-19
```

VASP's list of core levels for the supercell without the hole has it at -108.1034 eV. So the hole adds (-794.339) − (-692.366) + (-108.103) + 0.555 = -209.522 eV to the level's depth.

A hole in Rb6's 3d shell, on a 2×2×1 mesh. The settings with the hole are below, and then the last cycles without it and with it.

```
ENCUT = 450
LREAL = Auto
NBANDS = 238
ISMEAR = 0
SIGMA = 0.03
NELECT = 458.0
METAGGA = R2SCAN
ICORELEVEL = 2
CLNT = 3
CLN = 3
CLL = 2
CLZ = 1

       N       E                     dE             d eps       ncg     rms          rms(c)
DAV:   9    -0.692360355204E+03   -0.90383E-05   -0.61479E-04  2072   0.536E-02    0.618E-02
DAV:  10    -0.692360329091E+03    0.26113E-04   -0.56301E-05  1032   0.243E-02
   1 F= -.69236033E+03 E0= -.69236033E+03  d E =-.685855E-34
the core state eigenenergies are
  41-  1s -15108.6999  2s  -2030.7638  2p  -1804.4536  3s   -304.6196  3p   -230.7542
       3d   -108.1748

       N       E                     dE             d eps       ncg     rms          rms(c)
DAV:  19    -0.794256798309E+03   -0.42573E-03   -0.31689E-03  2528   0.125E-01    0.558E-01
DAV:  20    -0.794256768158E+03    0.30151E-04   -0.54912E-04  2040   0.596E-02
   1 F= -.79425677E+03 E0= -.79425677E+03  d E =-.134574E-31
```

VASP's list of core levels for the supercell without the hole has it at -108.1748 eV. So the hole adds (-794.257) − (-692.360) + (-108.175) + 0.555 = -209.516 eV to the level's depth.

A hole in Rb7's 3d shell, on a 2×2×1 mesh. The settings with the hole are below, and then the last cycles without it and with it.

```
ENCUT = 450
LREAL = Auto
NBANDS = 238
ISMEAR = 0
SIGMA = 0.03
NELECT = 458.0
METAGGA = R2SCAN
ICORELEVEL = 2
CLNT = 3
CLN = 3
CLL = 2
CLZ = 1

       N       E                     dE             d eps       ncg     rms          rms(c)
DAV:   4    -0.692364073086E+03    0.24068E-04   -0.98776E-06  1032   0.114E-02    0.164E-02
DAV:   5    -0.692364067749E+03    0.53361E-05   -0.48131E-06  1024   0.101E-02
   1 F= -.69236407E+03 E0= -.69236407E+03  d E =-.223852E-27
the core state eigenenergies are
  41-  1s -15108.5604  2s  -2030.6266  2p  -1804.3161  3s   -304.4869  3p   -230.6216
       3d   -108.0422

       N       E                     dE             d eps       ncg     rms          rms(c)
DAV:   4    -0.794426361204E+03    0.13314E-04   -0.17747E-05  1120   0.164E-02    0.784E-03
DAV:   5    -0.794426361565E+03   -0.36125E-06   -0.10409E-05  1104   0.126E-02
   1 F= -.79442636E+03 E0= -.79442636E+03  d E =-.334034E-12
```

VASP's list of core levels for the supercell without the hole has it at -108.0422 eV. So the hole adds (-794.426) − (-692.364) + (-108.042) + 0.555 = -209.550 eV to the level's depth.

A hole in Rb8's 3d shell, on a 2×2×1 mesh. The settings with the hole are below, and then the last cycles without it and with it.

```
ENCUT = 450
LREAL = Auto
NBANDS = 238
ISMEAR = 0
SIGMA = 0.03
NELECT = 458.0
METAGGA = R2SCAN
ICORELEVEL = 2
CLNT = 3
CLN = 3
CLL = 2
CLZ = 1

       N       E                     dE             d eps       ncg     rms          rms(c)
DAV:   9    -0.692361306754E+03    0.79379E-04   -0.11378E-04  1256   0.496E-02    0.466E-02
DAV:  10    -0.692361257052E+03    0.49703E-04   -0.25534E-04  1632   0.597E-02
   1 F= -.69236126E+03 E0= -.69236126E+03  d E =-.860796E-28
the core state eigenenergies are
  41-  1s -15108.6304  2s  -2030.6949  2p  -1804.3847  3s   -304.5518  3p   -230.6864
       3d   -108.1070

       N       E                     dE             d eps       ncg     rms          rms(c)
DAV:  16    -0.794335364097E+03   -0.97840E-04   -0.19565E-03  2328   0.850E-02    0.634E-01
DAV:  17    -0.794335368399E+03   -0.43012E-05   -0.97398E-05  1272   0.270E-02
   1 F= -.79433537E+03 E0= -.79433537E+03  d E =-.955640E-31
```

VASP's list of core levels for the supercell without the hole has it at -108.1070 eV. So the hole adds (-794.335) − (-692.361) + (-108.107) + 0.555 = -209.526 eV to the level's depth.

A hole in Rb9's 3d shell, on a 2×2×1 mesh. The settings with the hole are below, and then the last cycles without it and with it.

```
ENCUT = 450
LREAL = Auto
NBANDS = 238
ISMEAR = 0
SIGMA = 0.03
NELECT = 458.0
METAGGA = R2SCAN
ICORELEVEL = 2
CLNT = 3
CLN = 3
CLL = 2
CLZ = 1

       N       E                     dE             d eps       ncg     rms          rms(c)
DAV:   8    -0.692359405024E+03    0.43438E-03   -0.40772E-04  2040   0.103E-01    0.349E-01
DAV:   9    -0.692359347874E+03    0.57149E-04   -0.41118E-04  1936   0.481E-02
   1 F= -.69235935E+03 E0= -.69235935E+03  d E =-.618325E-14
the core state eigenenergies are
  41-  1s -15108.7110  2s  -2030.7737  2p  -1804.4637  3s   -304.6272  3p   -230.7618
       3d   -108.1823

       N       E                     dE             d eps       ncg     rms          rms(c)
DAV:  16    -0.794227082987E+03   -0.32836E-03   -0.42048E-03  2512   0.115E-01    0.854E-01
DAV:  17    -0.794227033835E+03    0.49151E-04   -0.31845E-04  1816   0.388E-02
   1 F= -.79422703E+03 E0= -.79422703E+03  d E =-.182825E-32
```

VASP's list of core levels for the supercell without the hole has it at -108.1823 eV. So the hole adds (-794.227) − (-692.359) + (-108.182) + 0.555 = -209.495 eV to the level's depth.

A hole in Rb10's 3d shell, on a 2×2×1 mesh. The settings with the hole are below, and then the last cycles without it and with it.

```
ENCUT = 450
LREAL = Auto
NBANDS = 238
ISMEAR = 0
SIGMA = 0.03
NELECT = 458.0
METAGGA = R2SCAN
ICORELEVEL = 2
CLNT = 3
CLN = 3
CLL = 2
CLZ = 1

       N       E                     dE             d eps       ncg     rms          rms(c)
DAV:   9    -0.692364375956E+03    0.10224E-03   -0.37755E-04  1904   0.554E-02    0.109E-01
DAV:  10    -0.692364322053E+03    0.53903E-04   -0.10789E-04  1224   0.451E-02
   1 F= -.69236432E+03 E0= -.69236432E+03  d E =-.899156E-30
the core state eigenenergies are
  41-  1s -15108.6866  2s  -2030.7513  2p  -1804.4410  3s   -304.6089  3p   -230.7436
       3d   -108.1641

       N       E                     dE             d eps       ncg     rms          rms(c)
DAV:  16    -0.794281120475E+03   -0.13467E-03   -0.18881E-03  2312   0.796E-02    0.385E-01
DAV:  17    -0.794281121591E+03   -0.11152E-05   -0.86305E-05  1240   0.263E-02
   1 F= -.79428112E+03 E0= -.79428112E+03  d E =-.218376E-26
```

VASP's list of core levels for the supercell without the hole has it at -108.1641 eV. So the hole adds (-794.281) − (-692.364) + (-108.164) + 0.555 = -209.526 eV to the level's depth.

A hole in Rb12's 3d shell, on a 2×2×1 mesh. The settings with the hole are below, and then the last cycles without it and with it.

```
ENCUT = 450
LREAL = Auto
NBANDS = 238
ISMEAR = 0
SIGMA = 0.03
NELECT = 458.0
METAGGA = R2SCAN
ICORELEVEL = 2
CLNT = 3
CLN = 3
CLL = 2
CLZ = 1

       N       E                     dE             d eps       ncg     rms          rms(c)
DAV:   8    -0.692361533014E+03   -0.31814E-05   -0.83367E-04  2424   0.611E-02    0.136E-01
DAV:   9    -0.692361526760E+03    0.62542E-05   -0.72908E-05  1112   0.269E-02
   1 F= -.69236153E+03 E0= -.69236153E+03  d E =-.250077E-27
the core state eigenenergies are
  41-  1s -15108.6641  2s  -2030.7283  2p  -1804.4181  3s   -304.5847  3p   -230.7193
       3d   -108.1398

       N       E                     dE             d eps       ncg     rms          rms(c)
DAV:  19    -0.794299928786E+03   -0.11561E-03   -0.11633E-03  2184   0.626E-02    0.503E-01
DAV:  20    -0.794299927281E+03    0.15055E-05   -0.28101E-05  1128   0.171E-02
   1 F= -.79429993E+03 E0= -.79429993E+03  d E =-.124023E-10
```

VASP's list of core levels for the supercell without the hole has it at -108.1398 eV. So the hole adds (-794.300) − (-692.362) + (-108.140) + 0.555 = -209.523 eV to the level's depth.

A hole in Sr2's 3d shell, on a 2×2×1 mesh. The settings with the hole are below, and then the last cycles without it and with it.

```
ENCUT = 450
LREAL = Auto
NBANDS = 237
ISMEAR = 0
SIGMA = 0.03
METAGGA = R2SCAN
ICORELEVEL = 2
CLNT = 4
CLN = 3
CLL = 2
CLZ = 1
NELECT = 456.0

       N       E                     dE             d eps       ncg     rms          rms(c)
DAV:   8    -0.694818698715E+03    0.85996E-04   -0.24389E-04  1568   0.647E-02    0.215E-02
DAV:   9    -0.694818700324E+03   -0.16089E-05   -0.40193E-04  1880   0.438E-02
   1 F= -.69481870E+03 E0= -.69481870E+03  d E =-.324247E-19
the core state eigenenergies are
  53-  1s -16013.6571  2s  -2180.5427  2p  -1941.7396  3s   -340.0178  3p   -261.6694
       3d   -131.9260

       N       E                     dE             d eps       ncg     rms          rms(c)
DAV:  15    -0.816989826342E+03    0.10064E-03   -0.20752E-03  2336   0.825E-02    0.104E-01
DAV:  16    -0.816989802564E+03    0.23778E-04   -0.35449E-04  1648   0.394E-02
   1 F= -.81698980E+03 E0= -.81698980E+03  d E =-.677521E-18
```

VASP's list of core levels for the supercell without the hole has it at -131.9260 eV. So the hole adds (-816.990) − (-694.819) + (-131.926) + 0.555 = -253.542 eV to the level's depth.

A hole in Sr4's 3d shell, on a 2×2×1 mesh. The settings with the hole are below, and then the last cycles without it and with it.

```
ENCUT = 450
LREAL = Auto
NBANDS = 237
ISMEAR = 0
SIGMA = 0.03
METAGGA = R2SCAN
ICORELEVEL = 2
CLNT = 4
CLN = 3
CLL = 2
CLZ = 1
NELECT = 456.0

       N       E                     dE             d eps       ncg     rms          rms(c)
DAV:   9    -0.694817475828E+03    0.46640E-05   -0.63191E-04  1944   0.509E-02    0.476E-02
DAV:  10    -0.694817473795E+03    0.20331E-05   -0.58772E-05  1112   0.218E-02
   1 F= -.69481747E+03 E0= -.69481747E+03  d E =-.421536E-18
the core state eigenenergies are
  53-  1s -16013.4644  2s  -2180.3495  2p  -1941.5465  3s   -339.8216  3p   -261.4731
       3d   -131.7299

       N       E                     dE             d eps       ncg     rms          rms(c)
DAV:  15    -0.817111649276E+03    0.46145E-04   -0.14425E-03  2200   0.651E-02    0.901E-02
DAV:  16    -0.817111600654E+03    0.48623E-04   -0.10282E-04  1192   0.276E-02
   1 F= -.81711160E+03 E0= -.81711160E+03  d E =-.155427E-23
```

VASP's list of core levels for the supercell without the hole has it at -131.7299 eV. So the hole adds (-817.112) − (-694.817) + (-131.730) + 0.555 = -253.469 eV to the level's depth.

A hole in Cd2's 3d shell, on a 2×2×1 mesh. The settings with the hole are below, and then the last cycles without it and with it.

```
ENCUT = 450
LREAL = Auto
NBANDS = 237
ISMEAR = 0
SIGMA = 0.03
METAGGA = R2SCAN
ICORELEVEL = 2
CLNT = 5
CLN = 3
CLL = 2
CLZ = 1
NELECT = 456.0

       N       E                     dE             d eps       ncg     rms          rms(c)
DAV:   6    -0.690141917947E+03   -0.16127E-03   -0.14673E-03  2488   0.896E-02    0.781E-02
DAV:   7    -0.690141876936E+03    0.41011E-04   -0.12067E-04  1152   0.453E-02
   1 F= -.69014188E+03 E0= -.69014188E+03  d E =-.162897E-19
the core state eigenenergies are
  57-  1s -26627.8191  2s  -3973.4046  2p  -3570.8163  3s   -747.6405  3p   -614.3399
       3d   -405.6951  4s   -108.6002  4p    -69.0207

       N       E                     dE             d eps       ncg     rms          rms(c)
DAV:  18    -0.878795587470E+03   -0.27791E-04   -0.92794E-04  2136   0.607E-02    0.156E-01
DAV:  19    -0.878795561316E+03    0.26154E-04   -0.33768E-05  1120   0.175E-02
   1 F= -.87879556E+03 E0= -.87879556E+03  d E =-.162130E-28
```

VASP's list of core levels for the supercell without the hole has it at -405.6951 eV. So the hole adds (-878.796) − (-690.142) + (-405.695) + 0.555 = -593.794 eV to the level's depth.

A hole in Cd3's 3d shell, on a 2×2×1 mesh. The settings with the hole are below, and then the last cycles without it and with it.

```
ENCUT = 450
LREAL = Auto
NBANDS = 237
ISMEAR = 0
SIGMA = 0.03
METAGGA = R2SCAN
ICORELEVEL = 2
CLNT = 5
CLN = 3
CLL = 2
CLZ = 1
NELECT = 456.0

       N       E                     dE             d eps       ncg     rms          rms(c)
DAV:   6    -0.690140435231E+03   -0.12815E-03   -0.14501E-03  2528   0.874E-02    0.775E-02
DAV:   7    -0.690140397416E+03    0.37815E-04   -0.11528E-04  1152   0.448E-02
   1 F= -.69014040E+03 E0= -.69014040E+03  d E =-.152280E-17
the core state eigenenergies are
  57-  1s -26627.8817  2s  -3973.4659  2p  -3570.8779  3s   -747.6983  3p   -614.3977
       3d   -405.7532  4s   -108.6513  4p    -69.0709

       N       E                     dE             d eps       ncg     rms          rms(c)
DAV:  20    -0.878784571581E+03    0.64789E-04   -0.17418E-04  1416   0.339E-02    0.760E-02
DAV:  21    -0.878784548482E+03    0.23098E-04   -0.16214E-04  1328   0.353E-02
   1 F= -.87878455E+03 E0= -.87878455E+03  d E =-.591086E-20
```

VASP's list of core levels for the supercell without the hole has it at -405.7532 eV. So the hole adds (-878.785) − (-690.140) + (-405.753) + 0.555 = -593.842 eV to the level's depth.

| Site | Depth (eV) | Hole taken from | What it adds (eV) | Sum (eV) |
| --- | --- | --- | --- | --- |
| Cl1 | 192.540 | Cl1 | -279.600 | -87.060 |
| Cl2 | 192.528 | Cl32 | -279.770 | -87.241 |
| Cl3 | 192.661 | Cl3 | -279.797 | -87.136 |
| Cl4 | 192.259 | Cl8 | -279.569 | -87.309 |
| Cl5 | 192.299 | Cl9 | -279.595 | -87.297 |
| Cl6 | 192.338 | Cl24 | -279.560 | -87.222 |
| Cl7 | 192.273 | Cl12 | -279.586 | -87.313 |
| Cl8 | 192.116 | Cl8 | -279.569 | -87.453 |
| Cl9 | 192.283 | Cl9 | -279.595 | -87.312 |
| Cl10 | 192.592 | Cl3 | -279.797 | -87.205 |
| Cl11 | 192.584 | Cl32 | -279.770 | -87.185 |
| Cl12 | 192.427 | Cl12 | -279.586 | -87.158 |
| Cl13 | 192.623 | Cl3 | -279.797 | -87.174 |
| Cl14 | 192.626 | Cl32 | -279.770 | -87.144 |
| Cl15 | 192.576 | Cl3 | -279.797 | -87.221 |
| Cl16 | 192.621 | Cl32 | -279.770 | -87.149 |
| Cl17 | 192.653 | Cl3 | -279.797 | -87.144 |
| Cl18 | 192.507 | Cl18 | -279.904 | -87.397 |
| Cl19 | 192.578 | Cl32 | -279.770 | -87.192 |
| Cl20 | 192.384 | Cl24 | -279.560 | -87.177 |
| Cl21 | 192.597 | Cl3 | -279.797 | -87.200 |
| Cl22 | 192.300 | Cl12 | -279.586 | -87.286 |
| Cl23 | 192.295 | Cl9 | -279.595 | -87.301 |
| Cl24 | 192.296 | Cl24 | -279.560 | -87.264 |
| Cl25 | 192.214 | Cl24 | -279.560 | -87.347 |
| Cl26 | 192.256 | Cl8 | -279.569 | -87.313 |
| Cl27 | 192.322 | Cl12 | -279.586 | -87.264 |
| Cl28 | 192.630 | Cl3 | -279.797 | -87.167 |
| Cl29 | 192.542 | Cl1 | -279.600 | -87.058 |
| Cl30 | 192.539 | Cl12 | -279.586 | -87.047 |
| Cl31 | 192.582 | Cl3 | -279.797 | -87.214 |
| Cl32 | 192.700 | Cl32 | -279.770 | -87.070 |
| Cl33 | 192.600 | Cl18 | -279.904 | -87.305 |
| Cl34 | 192.623 | Cl18 | -279.904 | -87.281 |
| Cl35 | 192.488 | Cl32 | -279.770 | -87.282 |
| Cl36 | 192.555 | Cl18 | -279.904 | -87.349 |
| Ca1 | 338.281 | Ca1 | -506.005 | -167.725 |
| Ca2 | 338.464 | Ca2 | -506.006 | -167.542 |
| Ca3 | 338.641 | Ca3 | -506.101 | -167.460 |
| Ca4 | 338.452 | Ca2 | -506.006 | -167.555 |
| Rb1 | 106.237 | Rb1 | -209.544 | -103.307 |
| Rb2 | 106.322 | Rb9 | -209.495 | -103.173 |
| Rb3 | 106.285 | Rb8 | -209.526 | -103.241 |
| Rb4 | 106.319 | Rb4 | -209.522 | -103.203 |
| Rb5 | 106.361 | Rb8 | -209.526 | -103.165 |
| Rb6 | 106.382 | Rb6 | -209.516 | -103.134 |
| Rb7 | 106.246 | Rb7 | -209.550 | -103.303 |
| Rb8 | 106.311 | Rb8 | -209.526 | -103.215 |
| Rb9 | 106.395 | Rb9 | -209.495 | -103.100 |
| Rb10 | 106.370 | Rb10 | -209.526 | -103.156 |
| Rb11 | 106.332 | Rb8 | -209.526 | -103.194 |
| Rb12 | 106.348 | Rb12 | -209.523 | -103.175 |
| Sr1 | 129.983 | Sr2 | -253.542 | -123.559 |
| Sr2 | 130.077 | Sr2 | -253.542 | -123.465 |
| Sr3 | 129.930 | Sr4 | -253.469 | -123.539 |
| Sr4 | 129.889 | Sr4 | -253.469 | -123.580 |
| Cd1 | 403.922 | Cd2 | -593.794 | -189.872 |
| Cd2 | 403.855 | Cd2 | -593.794 | -189.939 |
| Cd3 | 403.913 | Cd3 | -593.842 | -189.930 |
| Cd4 | 403.808 | Cd3 | -593.842 | -190.034 |

### RbCaCl3, a competing phase

Within 0.02 Å its space group is Pnma, and its cell of 20 atoms has these vectors in Å, which fix x, y and z: a₁ = (0.0000, 0.0000, 7.3494); a₂ = (7.5598, 0.0000, 0.0000); a₃ = (0.0000, 10.5714, 0.0000). Each atom's number in VASP's tables for this cell (a supercell has its own), its site and its fractional coordinates are:

(This output is printed above, under “NMR shieldings of Rb3SrCaCdCl9, polymorph F4”.)

(This table is printed above, under “NMR shieldings of Rb3SrCaCdCl9, polymorph F4”.)

The ground state in r²SCAN, on a 3×3×2 mesh, where the highest filled level is at -0.6829 and the lowest empty one at 5.6678 eV. Its core levels, by atom, are:

```
       N       E                     dE             d eps       ncg     rms          rms(c)
DAV:  10    -0.236474250846E+03    0.18825E-06   -0.22366E-06  1248   0.160E-02
   1 F= -.23647425E+03 E0= -.23647425E+03  d E =-.361135E-35

the core state eigenenergies are
   1-  1s  -2775.9573  2s   -254.0211  2p   -192.9077
   2-  1s  -2775.9573  2s   -254.0211  2p   -192.9077
   3-  1s  -2775.9573  2s   -254.0211  2p   -192.9077
   4-  1s  -2775.9573  2s   -254.0211  2p   -192.9077
   5-  1s  -2775.9573  2s   -254.0211  2p   -192.9077
   6-  1s  -2775.9573  2s   -254.0211  2p   -192.9077
   7-  1s  -2775.9573  2s   -254.0211  2p   -192.9077
   8-  1s  -2775.9573  2s   -254.0211  2p   -192.9077
   9-  1s  -2775.9651  2s   -254.0349  2p   -192.9210
  10-  1s  -2775.9651  2s   -254.0349  2p   -192.9210
  11-  1s  -2775.9651  2s   -254.0349  2p   -192.9210
  12-  1s  -2775.9651  2s   -254.0349  2p   -192.9210
  13-  1s  -3981.5175  2s   -418.2409  2p   -338.9857
  14-  1s  -3981.5175  2s   -418.2409  2p   -338.9857
  15-  1s  -3981.5175  2s   -418.2409  2p   -338.9857
  16-  1s  -3981.5175  2s   -418.2409  2p   -338.9857
  17-  1s -15107.1331  2s  -2029.2018  2p  -1802.8909  3s   -303.0669  3p   -229.2018
       3d   -106.6225
  18-  1s -15107.1331  2s  -2029.2018  2p  -1802.8909  3s   -303.0669  3p   -229.2018
       3d   -106.6225
  19-  1s -15107.1331  2s  -2029.2018  2p  -1802.8909  3s   -303.0669  3p   -229.2018
       3d   -106.6225
  20-  1s -15107.1331  2s  -2029.2018  2p  -1802.8909  3s   -303.0669  3p   -229.2018
       3d   -106.6225
```

The ground state in LAK, on a 3×3×2 mesh, where the highest filled level is at -0.7567 and the lowest empty one at 5.5637 eV. Its core levels, by atom, are:

```
       N       E                     dE             d eps       ncg     rms          rms(c)
DAV:  17     0.138546314875E+02   -0.15581E-05   -0.34404E-06  1208   0.148E-02
   1 F= 0.13854631E+02 E0= 0.13854631E+02  d E =-.186943E-36

the core state eigenenergies are
   1-  1s  -2780.8805  2s   -256.7722  2p   -195.5108
   2-  1s  -2780.8805  2s   -256.7722  2p   -195.5108
   3-  1s  -2780.8805  2s   -256.7722  2p   -195.5108
   4-  1s  -2780.8805  2s   -256.7722  2p   -195.5108
   5-  1s  -2780.8805  2s   -256.7722  2p   -195.5108
   6-  1s  -2780.8805  2s   -256.7722  2p   -195.5108
   7-  1s  -2780.8805  2s   -256.7722  2p   -195.5108
   8-  1s  -2780.8805  2s   -256.7722  2p   -195.5108
   9-  1s  -2780.8846  2s   -256.7826  2p   -195.5207
  10-  1s  -2780.8846  2s   -256.7826  2p   -195.5207
  11-  1s  -2780.8846  2s   -256.7826  2p   -195.5207
  12-  1s  -2780.8846  2s   -256.7826  2p   -195.5207
  13-  1s  -3988.3757  2s   -421.5597  2p   -342.4533
  14-  1s  -3988.3757  2s   -421.5597  2p   -342.4533
  15-  1s  -3988.3757  2s   -421.5597  2p   -342.4533
  16-  1s  -3988.3757  2s   -421.5597  2p   -342.4533
  17-  1s -15123.0666  2s  -2037.5102  2p  -1812.0845  3s   -306.9552  3p   -232.8507
       3d   -109.7118
  18-  1s -15123.0666  2s  -2037.5102  2p  -1812.0845  3s   -306.9552  3p   -232.8507
       3d   -109.7118
  19-  1s -15123.0666  2s  -2037.5102  2p  -1812.0845  3s   -306.9552  3p   -232.8507
       3d   -109.7118
  20-  1s -15123.0666  2s  -2037.5102  2p  -1812.0845  3s   -306.9552  3p   -232.8507
       3d   -109.7118
```

A level's depth is the highest filled level less its own energy:

| Site | Shell | Depth in r²SCAN (eV) | Depth in LAK (eV) |
| --- | --- | --- | --- |
| Cl1 | 2p | 192.225 | 194.754 |
| Cl2 | 2p | 192.238 | 194.764 |
| Ca1 | 2p | 338.303 | 341.697 |
| Rb1 | 3d | 105.940 | 108.955 |

Its holes are made in a supercell of 40 atoms, in which a hole's images lie at least 10.5 Å away. The electron leaves the cell, whose charge a uniform background cancels.

The charge's images are screened by the electrons' permittivity, which r²SCAN gives, for independent particles and at zero frequency, as:

```
  frequency dependent      REAL DIELECTRIC FUNCTION (independent particle, no local field effects) density-density
     E(ev)        X           Y           Z          XY          YZ          ZX
  --------------------------------------------------------------------------------------------------------------
    0.000000    2.804440    2.808941    2.801218    0.000000    0.000000    0.000000
```

With it, Ewald's sum for a point charge in this supercell gives 0.697 eV, which the images have taken off the hole's energy and is added back.

A hole in Cl1's 2p shell, on a 2×2×2 mesh. The settings with the hole are below, and then the last cycles without it and with it.

```
ENCUT = 450
LREAL = Auto
NBANDS = 152
ISMEAR = 0
SIGMA = 0.03
METAGGA = R2SCAN
ICORELEVEL = 2
CLNT = 1
CLN = 2
CLL = 1
CLZ = 1
NELECT = 288.0

       N       E                     dE             d eps       ncg     rms          rms(c)
DAV:   8    -0.414886930246E+03   -0.60421E-04   -0.27369E-05  1408   0.198E-02    0.394E-03
DAV:   9    -0.414886929963E+03    0.28304E-06   -0.98456E-06  1408   0.177E-02
   1 F= -.41488693E+03 E0= -.41488693E+03  d E =-.307881E-22
the core state eigenenergies are
   1-  1s  -2777.1964  2s   -255.2626  2p   -194.1491

       N       E                     dE             d eps       ncg     rms          rms(c)
DAV:  17    -0.501007038669E+03    0.10568E-03   -0.21160E-04  2176   0.603E-02    0.329E-02
DAV:  18    -0.501007039896E+03   -0.12273E-05   -0.10054E-04  1640   0.295E-02
   1 F= -.50100704E+03 E0= -.50100704E+03  d E =-.179887E-18
```

VASP's list of core levels for the supercell without the hole has it at -194.1491 eV. So the hole adds (-501.007) − (-414.887) + (-194.149) + 0.697 = -279.572 eV to the level's depth.

A hole in Cl2's 2p shell, on a 2×2×2 mesh. The settings with the hole are below, and then the last cycles without it and with it.

```
ENCUT = 450
LREAL = Auto
NBANDS = 152
ISMEAR = 0
SIGMA = 0.03
METAGGA = R2SCAN
ICORELEVEL = 2
CLNT = 1
CLN = 2
CLL = 1
CLZ = 1
NELECT = 288.0

       N       E                     dE             d eps       ncg     rms          rms(c)
DAV:   8    -0.414886532279E+03   -0.58974E-04   -0.27616E-05  1056   0.187E-02    0.430E-03
DAV:   9    -0.414886531068E+03    0.12117E-05   -0.96764E-06  1056   0.170E-02
   1 F= -.41488653E+03 E0= -.41488653E+03  d E =-.390601E-24
the core state eigenenergies are
   1-  1s  -2777.2024  2s   -255.2750  2p   -194.1608

       N       E                     dE             d eps       ncg     rms          rms(c)
DAV:  14    -0.500996378222E+03   -0.13969E-03   -0.24658E-04  1312   0.504E-02    0.635E-02
DAV:  15    -0.500996365757E+03    0.12466E-04   -0.11969E-04  1296   0.444E-02
   1 F= -.50099637E+03 E0= -.50099637E+03  d E =-.653450E-17
```

VASP's list of core levels for the supercell without the hole has it at -194.1608 eV. So the hole adds (-500.996) − (-414.887) + (-194.161) + 0.697 = -279.573 eV to the level's depth.

A hole in Ca1's 2p shell, on a 2×2×2 mesh. The settings with the hole are below, and then the last cycles without it and with it.

```
ENCUT = 450
LREAL = Auto
NBANDS = 153
ISMEAR = 0
SIGMA = 0.03
NELECT = 290.0
METAGGA = R2SCAN
ICORELEVEL = 2
CLNT = 2
CLN = 2
CLL = 1
CLZ = 1

       N       E                     dE             d eps       ncg     rms          rms(c)
DAV:   7    -0.419843610816E+03    0.10758E-03   -0.91892E-05  1686   0.551E-02    0.367E-02
DAV:   8    -0.419843643454E+03   -0.32638E-04   -0.87407E-05  1720   0.530E-02
   1 F= -.41984364E+03 E0= -.41984364E+03  d E =-.112257E-26
the core state eigenenergies are
  25-  1s  -3982.6651  2s   -419.4089  2p   -340.1515

       N       E                     dE             d eps       ncg     rms          rms(c)
DAV:  17    -0.586347579627E+03    0.10527E-03   -0.87114E-04  3015   0.966E-02    0.203E-01
DAV:  18    -0.586347566899E+03    0.12728E-04   -0.15610E-04  2248   0.414E-02
   1 F= -.58634757E+03 E0= -.58634757E+03  d E =-.567023E-41
```

VASP's list of core levels for the supercell without the hole has it at -340.1515 eV. So the hole adds (-586.348) − (-419.844) + (-340.151) + 0.697 = -505.958 eV to the level's depth.

A hole in Rb1's 3d shell, on a 2×2×2 mesh. The settings with the hole are below, and then the last cycles without it and with it.

```
ENCUT = 450
LREAL = Auto
NBANDS = 153
ISMEAR = 0
SIGMA = 0.03
NELECT = 290.0
METAGGA = R2SCAN
ICORELEVEL = 2
CLNT = 3
CLN = 3
CLL = 2
CLZ = 1

       N       E                     dE             d eps       ncg     rms          rms(c)
DAV:   8    -0.417168322079E+03    0.23465E-04   -0.55899E-04  2399   0.829E-02    0.158E-01
DAV:   9    -0.417168360789E+03   -0.38710E-04   -0.23545E-04  1832   0.791E-02
   1 F= -.41716836E+03 E0= -.41716836E+03  d E =-.474331E-17
the core state eigenenergies are
  33-  1s -15108.2644  2s  -2030.3305  2p  -1804.0200  3s   -304.1915  3p   -230.3262
       3d   -107.7469

       N       E                     dE             d eps       ncg     rms          rms(c)
DAV:  12    -0.519692177344E+03   -0.12501E-03   -0.39414E-03  2744   0.163E-01    0.294E-01
DAV:  13    -0.519692176271E+03    0.10725E-05   -0.17666E-04  1688   0.454E-02
   1 F= -.51969218E+03 E0= -.51969218E+03  d E =-.351695E-27
```

VASP's list of core levels for the supercell without the hole has it at -107.7469 eV. So the hole adds (-519.692) − (-417.168) + (-107.747) + 0.697 = -209.573 eV to the level's depth.

| Site | Depth (eV) | Hole taken from | What it adds (eV) | Sum (eV) |
| --- | --- | --- | --- | --- |
| Cl1 | 192.225 | Cl1 | -279.572 | -87.347 |
| Cl2 | 192.238 | Cl2 | -279.573 | -87.335 |
| Ca1 | 338.303 | Ca1 | -505.958 | -167.655 |
| Rb1 | 105.940 | Rb1 | -209.573 | -103.634 |

### RbCdCl3, a competing phase

Within 0.02 Å its space group is Pnma, and its cell of 20 atoms has these vectors in Å, which fix x, y and z: a₁ = (0.0000, -4.0149, 0.0000); a₂ = (-8.8925, 0.0000, 0.0000); a₃ = (0.0000, 0.0000, -14.9003). Each atom's number in VASP's tables for this cell (a supercell has its own), its site and its fractional coordinates are:

(This output is printed above, under “NMR shieldings of Rb3SrCaCdCl9, polymorph F4”.)

(This table is printed above, under “NMR shieldings of Rb3SrCaCdCl9, polymorph F4”.)

The ground state in r²SCAN, on a 6×3×2 mesh, where the highest filled level is at -0.1206 and the lowest empty one at 4.2640 eV. Its core levels, by atom, are:

```
       N       E                     dE             d eps       ncg     rms          rms(c)
DAV:  11    -0.252618173490E+03   -0.23706E-06   -0.21577E-05  3432   0.165E-02
   1 F= -.25261817E+03 E0= -.25261817E+03  d E =-.116326E-19

the core state eigenenergies are
   1-  1s  -2776.3076  2s   -254.3331  2p   -193.2234
   2-  1s  -2775.9169  2s   -253.9528  2p   -192.8421
   3-  1s  -2775.9169  2s   -253.9528  2p   -192.8421
   4-  1s  -2775.9169  2s   -253.9528  2p   -192.8421
   5-  1s  -2775.5810  2s   -253.6207  2p   -192.5095
   6-  1s  -2775.5810  2s   -253.6207  2p   -192.5095
   7-  1s  -2775.5810  2s   -253.6207  2p   -192.5095
   8-  1s  -2776.3076  2s   -254.3331  2p   -193.2234
   9-  1s  -2776.3076  2s   -254.3331  2p   -193.2234
  10-  1s  -2776.3076  2s   -254.3331  2p   -193.2234
  11-  1s  -2775.5810  2s   -253.6207  2p   -192.5095
  12-  1s  -2775.9169  2s   -253.9528  2p   -192.8421
  13-  1s -15106.6529  2s  -2028.7258  2p  -1802.4143  3s   -302.6001  3p   -228.7351
       3d   -106.1561
  14-  1s -15106.6529  2s  -2028.7258  2p  -1802.4143  3s   -302.6001  3p   -228.7351
       3d   -106.1561
  15-  1s -15106.6529  2s  -2028.7258  2p  -1802.4143  3s   -302.6001  3p   -228.7351
       3d   -106.1561
  16-  1s -15106.6529  2s  -2028.7258  2p  -1802.4143  3s   -302.6001  3p   -228.7351
       3d   -106.1561
  17-  1s -26626.1485  2s  -3971.7361  2p  -3569.1480  3s   -745.9680  3p   -612.6673
       3d   -404.0231  4s   -106.9194  4p    -67.3391
  18-  1s -26626.1485  2s  -3971.7361  2p  -3569.1480  3s   -745.9680  3p   -612.6673
       3d   -404.0231  4s   -106.9194  4p    -67.3391
  19-  1s -26626.1485  2s  -3971.7361  2p  -3569.1480  3s   -745.9680  3p   -612.6673
       3d   -404.0231  4s   -106.9194  4p    -67.3391
  20-  1s -26626.1485  2s  -3971.7361  2p  -3569.1480  3s   -745.9680  3p   -612.6673
       3d   -404.0231  4s   -106.9194  4p    -67.3391
```

The ground state in LAK, on a 6×3×2 mesh, where the highest filled level is at -0.1669 and the lowest empty one at 4.4945 eV. Its core levels, by atom, are:

```
       N       E                     dE             d eps       ncg     rms          rms(c)
DAV:  12     0.159757516691E+03   -0.88463E-06   -0.57849E-06  2600   0.112E-02
   1 F= 0.15975752E+03 E0= 0.15975752E+03  d E =-.439791E-11

the core state eigenenergies are
   1-  1s  -2781.1097  2s   -256.9855  2p   -195.7252
   2-  1s  -2780.7341  2s   -256.6134  2p   -195.3529
   3-  1s  -2780.7341  2s   -256.6134  2p   -195.3529
   4-  1s  -2780.7341  2s   -256.6134  2p   -195.3529
   5-  1s  -2780.4240  2s   -256.2996  2p   -195.0393
   6-  1s  -2780.4240  2s   -256.2996  2p   -195.0393
   7-  1s  -2780.4240  2s   -256.2996  2p   -195.0393
   8-  1s  -2781.1097  2s   -256.9855  2p   -195.7252
   9-  1s  -2781.1097  2s   -256.9855  2p   -195.7252
  10-  1s  -2781.1097  2s   -256.9855  2p   -195.7252
  11-  1s  -2780.4240  2s   -256.2996  2p   -195.0393
  12-  1s  -2780.7341  2s   -256.6134  2p   -195.3529
  13-  1s -15122.5195  2s  -2036.9694  2p  -1811.5428  3s   -306.4270  3p   -232.3227
       3d   -109.1841
  14-  1s -15122.5195  2s  -2036.9694  2p  -1811.5428  3s   -306.4270  3p   -232.3227
       3d   -109.1841
  15-  1s -15122.5195  2s  -2036.9694  2p  -1811.5428  3s   -306.4270  3p   -232.3227
       3d   -109.1841
  16-  1s -15122.5195  2s  -2036.9694  2p  -1811.5428  3s   -306.4270  3p   -232.3227
       3d   -109.1841
  17-  1s -26647.1782  2s  -3983.2420  2p  -3581.6630  3s   -750.4086  3p   -617.1422
       3d   -408.8321  4s   -108.6364  4p    -68.9575
  18-  1s -26647.1782  2s  -3983.2420  2p  -3581.6630  3s   -750.4086  3p   -617.1422
       3d   -408.8321  4s   -108.6364  4p    -68.9575
  19-  1s -26647.1782  2s  -3983.2420  2p  -3581.6630  3s   -750.4086  3p   -617.1422
       3d   -408.8321  4s   -108.6364  4p    -68.9575
  20-  1s -26647.1782  2s  -3983.2420  2p  -3581.6630  3s   -750.4086  3p   -617.1422
       3d   -408.8321  4s   -108.6364  4p    -68.9575
```

A level's depth is the highest filled level less its own energy:

| Site | Shell | Depth in r²SCAN (eV) | Depth in LAK (eV) |
| --- | --- | --- | --- |
| Cl1 | 2p | 193.103 | 195.558 |
| Cl2 | 2p | 192.721 | 195.186 |
| Cl3 | 2p | 192.389 | 194.872 |
| Rb1 | 3d | 106.035 | 109.017 |
| Cd1 | 3d | 403.902 | 408.665 |

Its holes are made in a supercell of 60 atoms, in which a hole's images lie at least 9.8 Å away. The electron leaves the cell, whose charge a uniform background cancels.

The charge's images are screened by the electrons' permittivity, which r²SCAN gives, for independent particles and at zero frequency, as:

```
  frequency dependent      REAL DIELECTRIC FUNCTION (independent particle, no local field effects) density-density
     E(ev)        X           Y           Z          XY          YZ          ZX
  --------------------------------------------------------------------------------------------------------------
    0.000000    3.184262    3.257573    3.228599   -0.000000    0.000000    0.000000
```

With it, Ewald's sum for a point charge in this supercell gives 0.516 eV, which the images have taken off the hole's energy and is added back.

A hole in Cl1's 2p shell, on a 2×2×1 mesh. The settings with the hole are below, and then the last cycles without it and with it.

```
ENCUT = 450
LREAL = Auto
NBANDS = 249
ISMEAR = 0
SIGMA = 0.03
METAGGA = R2SCAN
ICORELEVEL = 2
CLNT = 1
CLN = 2
CLL = 1
CLZ = 1
NELECT = 480.0

       N       E                     dE             d eps       ncg     rms          rms(c)
DAV:   6    -0.729663318142E+03   -0.19815E-03   -0.58029E-04  1712   0.449E-02    0.477E-02
DAV:   7    -0.729663307084E+03    0.11058E-04   -0.28504E-05  1088   0.147E-02
   1 F= -.72966331E+03 E0= -.72966331E+03  d E =-.133843E-19
the core state eigenenergies are
   1-  1s  -2777.7618  2s   -255.7910  2p   -194.6809

       N       E                     dE             d eps       ncg     rms          rms(c)
DAV:  15    -0.815662879916E+03    0.19776E-04   -0.10652E-03  2136   0.758E-02    0.712E-02
DAV:  16    -0.815662821301E+03    0.58615E-04   -0.17843E-04  1496   0.470E-02
   1 F= -.81566282E+03 E0= -.81566282E+03  d E =-.636411E-22
```

VASP's list of core levels for the supercell without the hole has it at -194.6809 eV. So the hole adds (-815.663) − (-729.663) + (-194.681) + 0.516 = -280.164 eV to the level's depth.

A hole in Cl2's 2p shell, on a 2×2×1 mesh. The settings with the hole are below, and then the last cycles without it and with it.

```
ENCUT = 450
LREAL = Auto
NBANDS = 249
ISMEAR = 0
SIGMA = 0.03
METAGGA = R2SCAN
ICORELEVEL = 2
CLNT = 1
CLN = 2
CLL = 1
CLZ = 1
NELECT = 480.0

       N       E                     dE             d eps       ncg     rms          rms(c)
DAV:   6    -0.729663655302E+03   -0.19988E-03   -0.58511E-04  1712   0.451E-02    0.476E-02
DAV:   7    -0.729663644430E+03    0.10872E-04   -0.29425E-05  1088   0.150E-02
   1 F= -.72966364E+03 E0= -.72966364E+03  d E =-.134253E-19
the core state eigenenergies are
   1-  1s  -2777.3685  2s   -255.4076  2p   -194.2966

       N       E                     dE             d eps       ncg     rms          rms(c)
DAV:  14    -0.815906593424E+03    0.93613E-04   -0.17745E-03  2032   0.963E-02    0.105E-01
DAV:  15    -0.815906538734E+03    0.54689E-04   -0.25186E-04  1560   0.359E-02
   1 F= -.81590654E+03 E0= -.81590654E+03  d E =-.117740E-19
```

VASP's list of core levels for the supercell without the hole has it at -194.2966 eV. So the hole adds (-815.907) − (-729.664) + (-194.297) + 0.516 = -280.023 eV to the level's depth.

A hole in Cl3's 2p shell, on a 2×2×1 mesh. The settings with the hole are below, and then the last cycles without it and with it.

```
ENCUT = 450
LREAL = Auto
NBANDS = 249
ISMEAR = 0
SIGMA = 0.03
METAGGA = R2SCAN
ICORELEVEL = 2
CLNT = 1
CLN = 2
CLL = 1
CLZ = 1
NELECT = 480.0

       N       E                     dE             d eps       ncg     rms          rms(c)
DAV:   6    -0.729663973384E+03   -0.19695E-03   -0.57072E-04  1711   0.446E-02    0.467E-02
DAV:   7    -0.729663963844E+03    0.95398E-05   -0.29598E-05  1085   0.151E-02
   1 F= -.72966396E+03 E0= -.72966396E+03  d E =-.140941E-19
the core state eigenenergies are
   1-  1s  -2777.0279  2s   -255.0713  2p   -193.9599

       N       E                     dE             d eps       ncg     rms          rms(c)
DAV:  16    -0.816101122124E+03    0.20047E-03   -0.69421E-04  2032   0.894E-02    0.469E-02
DAV:  17    -0.816101121982E+03    0.14190E-06   -0.23616E-04  1568   0.376E-02
   1 F= -.81610112E+03 E0= -.81610112E+03  d E =-.477145E-14
```

VASP's list of core levels for the supercell without the hole has it at -193.9599 eV. So the hole adds (-816.101) − (-729.664) + (-193.960) + 0.516 = -279.881 eV to the level's depth.

A hole in Rb1's 3d shell, on a 2×2×1 mesh. The settings with the hole are below, and then the last cycles without it and with it.

```
ENCUT = 450
LREAL = Auto
NBANDS = 250
ISMEAR = 0
SIGMA = 0.03
NELECT = 482.0
METAGGA = R2SCAN
ICORELEVEL = 2
CLNT = 2
CLN = 3
CLL = 2
CLZ = 1

       N       E                     dE             d eps       ncg     rms          rms(c)
DAV:   7    -0.731957449502E+03    0.11615E-03   -0.29677E-04  1816   0.500E-02    0.115E-01
DAV:   8    -0.731957392435E+03    0.57068E-04   -0.37452E-04  1728   0.597E-02
   1 F= -.73195739E+03 E0= -.73195739E+03  d E =-.263470E-12
the core state eigenenergies are
  37-  1s -15108.0178  2s  -2030.0897  2p  -1803.7783  3s   -303.9620  3p   -230.0970
       3d   -107.5179

       N       E                     dE             d eps       ncg     rms          rms(c)
DAV:  22    -0.834718859218E+03    0.19607E-03   -0.13299E-03  2096   0.809E-02    0.186E-01
DAV:  23    -0.834718885359E+03   -0.26140E-04   -0.15663E-04  1320   0.315E-02
   1 F= -.83471889E+03 E0= -.83471889E+03  d E =-.471451E-33
```

VASP's list of core levels for the supercell without the hole has it at -107.5179 eV. So the hole adds (-834.719) − (-731.957) + (-107.518) + 0.516 = -209.763 eV to the level's depth.

A hole in Cd1's 3d shell, on a 2×2×1 mesh. The settings with the hole are below, and then the last cycles without it and with it.

```
ENCUT = 450
LREAL = Auto
NBANDS = 249
ISMEAR = 0
SIGMA = 0.03
METAGGA = R2SCAN
ICORELEVEL = 2
CLNT = 3
CLN = 3
CLL = 2
CLZ = 1
NELECT = 480.0

       N       E                     dE             d eps       ncg     rms          rms(c)
DAV:   6    -0.729719333375E+03   -0.21273E-03   -0.11214E-03  2096   0.720E-02    0.515E-02
DAV:   7    -0.729719326383E+03    0.69922E-05   -0.52942E-05  1086   0.291E-02
   1 F= -.72971933E+03 E0= -.72971933E+03  d E =-.430585E-20
the core state eigenenergies are
  49-  1s -26627.5650  2s  -3973.1526  2p  -3570.5645  3s   -747.3840  3p   -614.0834
       3d   -405.4392  4s   -108.3345  4p    -68.7540

       N       E                     dE             d eps       ncg     rms          rms(c)
DAV:  16    -0.918654828006E+03    0.17768E-03   -0.61191E-04  1950   0.907E-02    0.420E-02
DAV:  17    -0.918654840263E+03   -0.12257E-04   -0.38799E-04  1808   0.405E-02
   1 F= -.91865484E+03 E0= -.91865484E+03  d E =-.625764E-12
```

VASP's list of core levels for the supercell without the hole has it at -405.4392 eV. So the hole adds (-918.655) − (-729.719) + (-405.439) + 0.516 = -593.858 eV to the level's depth.

| Site | Depth (eV) | Hole taken from | What it adds (eV) | Sum (eV) |
| --- | --- | --- | --- | --- |
| Cl1 | 193.103 | Cl1 | -280.164 | -87.061 |
| Cl2 | 192.721 | Cl2 | -280.023 | -87.301 |
| Cl3 | 192.389 | Cl3 | -279.881 | -87.492 |
| Rb1 | 106.035 | Rb1 | -209.763 | -103.727 |
| Cd1 | 403.902 | Cd1 | -593.858 | -189.956 |

### RbSr2Cl5, a competing phase

Within 0.02 Å its space group is P21/c, and its cell of 32 atoms has these vectors in Å, which fix x, y and z: a₁ = (0.0000, -7.8684, 0.0000); a₂ = (-8.9731, 0.0000, 0.0053); a₃ = (0.0501, 0.0000, -12.5691). Each atom's number in VASP's tables for this cell (a supercell has its own), its site and its fractional coordinates are:

(This output is printed above, under “Field gradients at the nuclei of Rb3SrCaCdCl9, polymorph F4”.)

(This table is printed above, under “NMR shieldings of Rb3SrCaCdCl9, polymorph F4”.)

The ground state in r²SCAN, on a 3×3×2 mesh, where the highest filled level is at 0.1300 and the lowest empty one at 6.2199 eV. Its core levels, by atom, are:

```
       N       E                     dE             d eps       ncg     rms          rms(c)
DAV:   9    -0.430612346784E+03    0.95649E-06   -0.23215E-05  2424   0.103E-02
   1 F= -.43061235E+03 E0= -.43061235E+03  d E =-.209589E-16

the core state eigenenergies are
   1-  1s  -2775.0976  2s   -253.1555  2p   -192.0427
   2-  1s  -2775.0976  2s   -253.1555  2p   -192.0427
   3-  1s  -2775.0976  2s   -253.1555  2p   -192.0427
   4-  1s  -2775.0976  2s   -253.1555  2p   -192.0427
   5-  1s  -2775.4258  2s   -253.4785  2p   -192.3662
   6-  1s  -2775.4258  2s   -253.4785  2p   -192.3662
   7-  1s  -2775.4258  2s   -253.4785  2p   -192.3662
   8-  1s  -2775.4258  2s   -253.4785  2p   -192.3662
   9-  1s  -2775.5973  2s   -253.6591  2p   -192.5459
  10-  1s  -2775.5973  2s   -253.6591  2p   -192.5459
  11-  1s  -2775.5973  2s   -253.6591  2p   -192.5459
  12-  1s  -2775.5973  2s   -253.6591  2p   -192.5459
  13-  1s  -2775.3381  2s   -253.4017  2p   -192.2884
  14-  1s  -2775.3381  2s   -253.4017  2p   -192.2884
  15-  1s  -2775.3381  2s   -253.4017  2p   -192.2884
  16-  1s  -2775.3381  2s   -253.4017  2p   -192.2884
  17-  1s  -2775.3811  2s   -253.4628  2p   -192.3478
  18-  1s  -2775.3811  2s   -253.4628  2p   -192.3478
  19-  1s  -2775.3811  2s   -253.4628  2p   -192.3478
  20-  1s  -2775.3811  2s   -253.4628  2p   -192.3478
  21-  1s -15106.5367  2s  -2028.6080  2p  -1802.2967  3s   -302.4790  3p   -228.6140
       3d   -106.0349
  22-  1s -15106.5367  2s  -2028.6080  2p  -1802.2967  3s   -302.4790  3p   -228.6140
       3d   -106.0349
  23-  1s -15106.5367  2s  -2028.6080  2p  -1802.2967  3s   -302.4790  3p   -228.6140
       3d   -106.0349
  24-  1s -15106.5367  2s  -2028.6080  2p  -1802.2967  3s   -302.4790  3p   -228.6140
       3d   -106.0349
  25-  1s -16012.2035  2s  -2179.0693  2p  -1940.2694  3s   -338.4985  3p   -260.1493
       3d   -130.4061
  26-  1s -16012.2035  2s  -2179.0693  2p  -1940.2694  3s   -338.4985  3p   -260.1493
       3d   -130.4061
  27-  1s -16012.2035  2s  -2179.0693  2p  -1940.2694  3s   -338.4985  3p   -260.1493
       3d   -130.4061
  28-  1s -16012.2035  2s  -2179.0693  2p  -1940.2694  3s   -338.4985  3p   -260.1493
       3d   -130.4061
  29-  1s -16011.8639  2s  -2178.7367  2p  -1939.9356  3s   -338.1818  3p   -259.8328
       3d   -130.0896
  30-  1s -16011.8639  2s  -2178.7367  2p  -1939.9356  3s   -338.1818  3p   -259.8328
       3d   -130.0896
  31-  1s -16011.8639  2s  -2178.7367  2p  -1939.9356  3s   -338.1818  3p   -259.8328
       3d   -130.0896
  32-  1s -16011.8639  2s  -2178.7367  2p  -1939.9356  3s   -338.1818  3p   -259.8328
       3d   -130.0896
```

The ground state in LAK, on a 3×3×2 mesh, where the highest filled level is at 0.0795 and the lowest empty one at 6.2195 eV. Its core levels, by atom, are:

```
       N       E                     dE             d eps       ncg     rms          rms(c)
DAV:  12     0.115285296966E+03    0.30156E-05   -0.31259E-06  1664   0.841E-03
   1 F= 0.11528530E+03 E0= 0.11528530E+03  d E =-.387282E-23

the core state eigenenergies are
   1-  1s  -2779.9716  2s   -255.8607  2p   -194.5995
   2-  1s  -2779.9716  2s   -255.8607  2p   -194.5995
   3-  1s  -2779.9716  2s   -255.8607  2p   -194.5995
   4-  1s  -2779.9716  2s   -255.8607  2p   -194.5995
   5-  1s  -2780.3074  2s   -256.1921  2p   -194.9312
   6-  1s  -2780.3074  2s   -256.1921  2p   -194.9312
   7-  1s  -2780.3074  2s   -256.1921  2p   -194.9312
   8-  1s  -2780.3074  2s   -256.1921  2p   -194.9312
   9-  1s  -2780.4683  2s   -256.3635  2p   -195.1018
  10-  1s  -2780.4683  2s   -256.3635  2p   -195.1018
  11-  1s  -2780.4683  2s   -256.3635  2p   -195.1018
  12-  1s  -2780.4683  2s   -256.3635  2p   -195.1018
  13-  1s  -2780.1957  2s   -256.0925  2p   -194.8307
  14-  1s  -2780.1957  2s   -256.0925  2p   -194.8307
  15-  1s  -2780.1957  2s   -256.0925  2p   -194.8307
  16-  1s  -2780.1957  2s   -256.0925  2p   -194.8307
  17-  1s  -2780.2220  2s   -256.1407  2p   -194.8771
  18-  1s  -2780.2220  2s   -256.1407  2p   -194.8771
  19-  1s  -2780.2220  2s   -256.1407  2p   -194.8771
  20-  1s  -2780.2220  2s   -256.1407  2p   -194.8771
  21-  1s -15122.4218  2s  -2036.8698  2p  -1811.4435  3s   -306.3238  3p   -232.2195
       3d   -109.0808
  22-  1s -15122.4218  2s  -2036.8698  2p  -1811.4435  3s   -306.3238  3p   -232.2195
       3d   -109.0808
  23-  1s -15122.4218  2s  -2036.8698  2p  -1811.4435  3s   -306.3238  3p   -232.2195
       3d   -109.0808
  24-  1s -15122.4218  2s  -2036.8698  2p  -1811.4435  3s   -306.3238  3p   -232.2195
       3d   -109.0808
  25-  1s -16028.6176  2s  -2187.6145  2p  -1949.7245  3s   -342.4369  3p   -263.8742
       3d   -133.6434
  26-  1s -16028.6176  2s  -2187.6145  2p  -1949.7245  3s   -342.4369  3p   -263.8742
       3d   -133.6434
  27-  1s -16028.6176  2s  -2187.6145  2p  -1949.7245  3s   -342.4369  3p   -263.8742
       3d   -133.6434
  28-  1s -16028.6176  2s  -2187.6145  2p  -1949.7245  3s   -342.4369  3p   -263.8742
       3d   -133.6434
  29-  1s -16028.2824  2s  -2187.2857  2p  -1949.3946  3s   -342.1226  3p   -263.5602
       3d   -133.3294
  30-  1s -16028.2824  2s  -2187.2857  2p  -1949.3946  3s   -342.1226  3p   -263.5602
       3d   -133.3294
  31-  1s -16028.2824  2s  -2187.2857  2p  -1949.3946  3s   -342.1226  3p   -263.5602
       3d   -133.3294
  32-  1s -16028.2824  2s  -2187.2857  2p  -1949.3946  3s   -342.1226  3p   -263.5602
       3d   -133.3294
```

A level's depth is the highest filled level less its own energy:

| Site | Shell | Depth in r²SCAN (eV) | Depth in LAK (eV) |
| --- | --- | --- | --- |
| Cl1 | 2p | 192.173 | 194.679 |
| Cl2 | 2p | 192.496 | 195.011 |
| Cl3 | 2p | 192.676 | 195.181 |
| Cl4 | 2p | 192.418 | 194.910 |
| Cl5 | 2p | 192.478 | 194.957 |
| Rb1 | 3d | 106.165 | 109.160 |
| Sr1 | 3d | 130.536 | 133.723 |
| Sr2 | 3d | 130.220 | 133.409 |

Its holes are made in a supercell of 64 atoms, in which a hole's images lie at least 11.9 Å away. The electron leaves the cell, whose charge a uniform background cancels.

The charge's images are screened by the electrons' permittivity, which r²SCAN gives, for independent particles and at zero frequency, as:

```
  frequency dependent      REAL DIELECTRIC FUNCTION (independent particle, no local field effects) density-density
     E(ev)        X           Y           Z          XY          YZ          ZX
  --------------------------------------------------------------------------------------------------------------
    0.000000    3.027672    3.012768    3.013500    0.000000    0.000000   -0.001981
```

With it, Ewald's sum for a point charge in this supercell gives 0.563 eV, which the images have taken off the hole's energy and is added back.

A hole in Cl1's 2p shell, on a 2×2×2 mesh. The settings with the hole are below, and then the last cycles without it and with it.

```
ENCUT = 450
LREAL = Auto
NBANDS = 258
ISMEAR = 0
SIGMA = 0.03
METAGGA = R2SCAN
ICORELEVEL = 2
CLNT = 1
CLN = 2
CLL = 1
CLZ = 1
NELECT = 496.0

       N       E                     dE             d eps       ncg     rms          rms(c)
DAV:   6    -0.767159643349E+03   -0.33126E-05   -0.16501E-03  4032   0.783E-02    0.777E-02
DAV:   7    -0.767159692882E+03   -0.49533E-04   -0.13130E-04  2400   0.275E-02
   1 F= -.76715969E+03 E0= -.76715969E+03  d E =-.254726E-20
the core state eigenenergies are
   1-  1s  -2776.0811  2s   -254.1403  2p   -193.0273

       N       E                     dE             d eps       ncg     rms          rms(c)
DAV:  13    -0.854361140193E+03    0.18131E-04   -0.17681E-03  4568   0.833E-02    0.145E-01
DAV:  14    -0.854361129705E+03    0.10489E-04   -0.51035E-04  3688   0.381E-02
   1 F= -.85436113E+03 E0= -.85436113E+03  d E =-.123878E-17
```

VASP's list of core levels for the supercell without the hole has it at -193.0273 eV. So the hole adds (-854.361) − (-767.160) + (-193.027) + 0.563 = -279.666 eV to the level's depth.

A hole in Cl3's 2p shell, on a 2×2×2 mesh. The settings with the hole are below, and then the last cycles without it and with it.

```
ENCUT = 450
LREAL = Auto
NBANDS = 258
ISMEAR = 0
SIGMA = 0.03
METAGGA = R2SCAN
ICORELEVEL = 2
CLNT = 1
CLN = 2
CLL = 1
CLZ = 1
NELECT = 496.0

       N       E                     dE             d eps       ncg     rms          rms(c)
DAV:   6    -0.767159590143E+03   -0.73986E-06   -0.16389E-03  4032   0.777E-02    0.776E-02
DAV:   7    -0.767159639521E+03   -0.49378E-04   -0.12887E-04  2400   0.273E-02
   1 F= -.76715964E+03 E0= -.76715964E+03  d E =-.234985E-20
the core state eigenenergies are
   1-  1s  -2776.5755  2s   -254.6392  2p   -193.5258

       N       E                     dE             d eps       ncg     rms          rms(c)
DAV:  13    -0.853902924807E+03   -0.10263E-03   -0.16024E-03  4136   0.647E-02    0.118E-01
DAV:  14    -0.853902869295E+03    0.55512E-04   -0.18843E-04  2688   0.378E-02
   1 F= -.85390287E+03 E0= -.85390287E+03  d E =-.180048E-24
```

VASP's list of core levels for the supercell without the hole has it at -193.5258 eV. So the hole adds (-853.903) − (-767.160) + (-193.526) + 0.563 = -279.706 eV to the level's depth.

A hole in Cl5's 2p shell, on a 2×2×2 mesh. The settings with the hole are below, and then the last cycles without it and with it.

```
ENCUT = 450
LREAL = Auto
NBANDS = 258
ISMEAR = 0
SIGMA = 0.03
METAGGA = R2SCAN
ICORELEVEL = 2
CLNT = 1
CLN = 2
CLL = 1
CLZ = 1
NELECT = 496.0

       N       E                     dE             d eps       ncg     rms          rms(c)
DAV:   6    -0.767158987070E+03   -0.16089E-05   -0.16422E-03  4032   0.779E-02    0.781E-02
DAV:   7    -0.767159036941E+03   -0.49871E-04   -0.13077E-04  2400   0.275E-02
   1 F= -.76715904E+03 E0= -.76715904E+03  d E =-.232971E-20
the core state eigenenergies are
   1-  1s  -2776.3585  2s   -254.4414  2p   -193.3264

       N       E                     dE             d eps       ncg     rms          rms(c)
DAV:  14    -0.854121707690E+03    0.11475E-03   -0.42994E-04  3568   0.439E-02    0.106E-01
DAV:  15    -0.854121650714E+03    0.56975E-04   -0.61152E-04  3960   0.549E-02
   1 F= -.85412165E+03 E0= -.85412165E+03  d E =-.345496E-13
```

VASP's list of core levels for the supercell without the hole has it at -193.3264 eV. So the hole adds (-854.122) − (-767.159) + (-193.326) + 0.563 = -279.726 eV to the level's depth.

A hole in Rb1's 3d shell, on a 2×2×2 mesh. The settings with the hole are below, and then the last cycles without it and with it.

```
ENCUT = 450
LREAL = Auto
NBANDS = 259
ISMEAR = 0
SIGMA = 0.03
NELECT = 498.0
METAGGA = R2SCAN
ICORELEVEL = 2
CLNT = 2
CLN = 3
CLL = 2
CLZ = 1

       N       E                     dE             d eps       ncg     rms          rms(c)
DAV:   7    -0.769448374519E+03    0.34166E-03   -0.16467E-03  4272   0.829E-02    0.263E-01
DAV:   8    -0.769448341838E+03    0.32681E-04   -0.18696E-04  2632   0.446E-02
   1 F= -.76944834E+03 E0= -.76944834E+03  d E =-.353914E-18
the core state eigenenergies are
  41-  1s -15107.4326  2s  -2029.5030  2p  -1803.1919  3s   -303.3727  3p   -229.5076
       3d   -106.9284

       N       E                     dE             d eps       ncg     rms          rms(c)
DAV:  15    -0.872760221995E+03   -0.87025E-04   -0.10257E-03  4112   0.537E-02    0.398E-01
DAV:  16    -0.872760238724E+03   -0.16729E-04   -0.40451E-05  2368   0.138E-02
   1 F= -.87276024E+03 E0= -.87276024E+03  d E =-.118842E-10
```

VASP's list of core levels for the supercell without the hole has it at -106.9284 eV. So the hole adds (-872.760) − (-769.448) + (-106.928) + 0.563 = -209.677 eV to the level's depth.

A hole in Sr1's 3d shell, on a 2×2×2 mesh. The settings with the hole are below, and then the last cycles without it and with it.

```
ENCUT = 450
LREAL = Auto
NBANDS = 258
ISMEAR = 0
SIGMA = 0.03
METAGGA = R2SCAN
ICORELEVEL = 2
CLNT = 3
CLN = 3
CLL = 2
CLZ = 1
NELECT = 496.0

       N       E                     dE             d eps       ncg     rms          rms(c)
DAV:   6    -0.771880496974E+03    0.58612E-04   -0.81013E-04  4096   0.581E-02    0.103E-01
DAV:   7    -0.771880527071E+03   -0.30097E-04   -0.17176E-04  2672   0.334E-02
   1 F= -.77188053E+03 E0= -.77188053E+03  d E =-.321685E-20
the core state eigenenergies are
  49-  1s -16013.1599  2s  -2180.0237  2p  -1941.2240  3s   -339.4494  3p   -261.1001
       3d   -131.3569

       N       E                     dE             d eps       ncg     rms          rms(c)
DAV:  15    -0.894604758316E+03   -0.52813E-04   -0.93087E-04  3864   0.494E-02    0.890E-02
DAV:  16    -0.894604754610E+03    0.37058E-05   -0.21225E-05  2368   0.101E-02
   1 F= -.89460475E+03 E0= -.89460475E+03  d E =-.127440E-23
```

VASP's list of core levels for the supercell without the hole has it at -131.3569 eV. So the hole adds (-894.605) − (-771.881) + (-131.357) + 0.563 = -253.518 eV to the level's depth.

A hole in Sr2's 3d shell, on a 2×2×2 mesh. The settings with the hole are below, and then the last cycles without it and with it.

```
ENCUT = 450
LREAL = Auto
NBANDS = 258
ISMEAR = 0
SIGMA = 0.03
METAGGA = R2SCAN
ICORELEVEL = 2
CLNT = 3
CLN = 3
CLL = 2
CLZ = 1
NELECT = 496.0

       N       E                     dE             d eps       ncg     rms          rms(c)
DAV:   6    -0.771884058489E+03    0.37334E-04   -0.79134E-04  4096   0.573E-02    0.102E-01
DAV:   7    -0.771884091372E+03   -0.32883E-04   -0.14966E-04  2448   0.324E-02
   1 F= -.77188409E+03 E0= -.77188409E+03  d E =-.421349E-20
the core state eigenenergies are
  49-  1s -16012.8223  2s  -2179.6930  2p  -1940.8922  3s   -339.1345  3p   -260.7855
       3d   -131.0422

       N       E                     dE             d eps       ncg     rms          rms(c)
DAV:  12    -0.894920865869E+03   -0.27586E-05   -0.84598E-04  4064   0.503E-02    0.182E-01
DAV:  13    -0.894920813528E+03    0.52341E-04   -0.97849E-05  2512   0.191E-02
   1 F= -.89492081E+03 E0= -.89492081E+03  d E =-.272953E-17
```

VASP's list of core levels for the supercell without the hole has it at -131.0422 eV. So the hole adds (-894.921) − (-771.884) + (-131.042) + 0.563 = -253.516 eV to the level's depth.

| Site | Depth (eV) | Hole taken from | What it adds (eV) | Sum (eV) |
| --- | --- | --- | --- | --- |
| Cl1 | 192.173 | Cl1 | -279.666 | -87.493 |
| Cl2 | 192.496 | Cl3 | -279.706 | -87.210 |
| Cl3 | 192.676 | Cl3 | -279.706 | -87.030 |
| Cl4 | 192.418 | Cl3 | -279.706 | -87.288 |
| Cl5 | 192.478 | Cl5 | -279.726 | -87.248 |
| Rb1 | 106.165 | Rb1 | -209.677 | -103.512 |
| Sr1 | 130.536 | Sr1 | -253.518 | -122.982 |
| Sr2 | 130.220 | Sr2 | -253.516 | -123.296 |

### Rb4CdCl6, a competing phase

Within 0.02 Å its space group is R-3c, and its cell of 22 atoms has these vectors in Å, which fix x, y and z: a₁ = (6.1643, 3.5589, 5.1700); a₂ = (-6.1643, 3.5589, 5.1700); a₃ = (0.0000, -7.1179, 5.1700). Each atom's number in VASP's tables for this cell (a supercell has its own), its site and its fractional coordinates are:

(This output is printed above, under “NMR shieldings of Rb3SrCaCdCl9, polymorph F4”.)

(This table is printed above, under “NMR shieldings of Rb3SrCaCdCl9, polymorph F4”.)

The ground state in r²SCAN, on a 3×3×3 mesh, where the highest filled level is at -0.8123 and the lowest empty one at 3.9410 eV. Its core levels, by atom, are:

```
       N       E                     dE             d eps       ncg     rms          rms(c)
DAV:   9    -0.286501557869E+03    0.22349E-05   -0.13373E-05  1160   0.140E-02
   1 F= -.28650156E+03 E0= -.28650156E+03  d E =-.441029E-25

the core state eigenenergies are
   1-  1s  -2776.2874  2s   -254.3232  2p   -193.2124
   2-  1s  -2776.2874  2s   -254.3232  2p   -193.2124
   3-  1s  -2776.2874  2s   -254.3232  2p   -193.2124
   4-  1s  -2776.2874  2s   -254.3232  2p   -193.2124
   5-  1s  -2776.2874  2s   -254.3232  2p   -193.2124
   6-  1s  -2776.2874  2s   -254.3232  2p   -193.2124
   7-  1s  -2776.2874  2s   -254.3232  2p   -193.2124
   8-  1s  -2776.2874  2s   -254.3232  2p   -193.2124
   9-  1s  -2776.2874  2s   -254.3232  2p   -193.2124
  10-  1s  -2776.2874  2s   -254.3232  2p   -193.2124
  11-  1s  -2776.2874  2s   -254.3232  2p   -193.2124
  12-  1s  -2776.2874  2s   -254.3232  2p   -193.2124
  13-  1s -15107.4712  2s  -2029.5501  2p  -1803.2377  3s   -303.4370  3p   -229.5724
       3d   -106.9935
  14-  1s -15107.4712  2s  -2029.5501  2p  -1803.2377  3s   -303.4370  3p   -229.5724
       3d   -106.9935
  15-  1s -15107.4992  2s  -2029.5699  2p  -1803.2588  3s   -303.4398  3p   -229.5747
       3d   -106.9956
  16-  1s -15107.4992  2s  -2029.5699  2p  -1803.2588  3s   -303.4398  3p   -229.5747
       3d   -106.9956
  17-  1s -15107.4992  2s  -2029.5699  2p  -1803.2588  3s   -303.4398  3p   -229.5747
       3d   -106.9956
  18-  1s -15107.4992  2s  -2029.5699  2p  -1803.2588  3s   -303.4398  3p   -229.5747
       3d   -106.9956
  19-  1s -15107.4992  2s  -2029.5699  2p  -1803.2588  3s   -303.4398  3p   -229.5747
       3d   -106.9956
  20-  1s -15107.4992  2s  -2029.5699  2p  -1803.2588  3s   -303.4398  3p   -229.5747
       3d   -106.9956
  21-  1s -26626.7008  2s  -3972.2873  2p  -3569.6993  3s   -746.5176  3p   -613.2170
       3d   -404.5729  4s   -107.4661  4p    -67.8852
  22-  1s -26626.7008  2s  -3972.2873  2p  -3569.6993  3s   -746.5176  3p   -613.2170
       3d   -404.5729  4s   -107.4661  4p    -67.8852
```

The ground state in LAK, on a 3×3×3 mesh, where the highest filled level is at -0.8989 and the lowest empty one at 3.9458 eV. Its core levels, by atom, are:

```
       N       E                     dE             d eps       ncg     rms          rms(c)
DAV:  21     0.161177583925E+03   -0.16480E-05   -0.13050E-05  1056   0.150E-02
   1 F= 0.16117758E+03 E0= 0.16117758E+03  d E =-.247306E-26

the core state eigenenergies are
   1-  1s  -2781.1885  2s   -257.0587  2p   -195.7989
   2-  1s  -2781.1885  2s   -257.0587  2p   -195.7989
   3-  1s  -2781.1885  2s   -257.0587  2p   -195.7989
   4-  1s  -2781.1885  2s   -257.0587  2p   -195.7989
   5-  1s  -2781.1885  2s   -257.0587  2p   -195.7989
   6-  1s  -2781.1885  2s   -257.0587  2p   -195.7989
   7-  1s  -2781.1885  2s   -257.0587  2p   -195.7989
   8-  1s  -2781.1885  2s   -257.0587  2p   -195.7989
   9-  1s  -2781.1885  2s   -257.0587  2p   -195.7989
  10-  1s  -2781.1885  2s   -257.0587  2p   -195.7989
  11-  1s  -2781.1885  2s   -257.0587  2p   -195.7989
  12-  1s  -2781.1885  2s   -257.0587  2p   -195.7989
  13-  1s -15123.3512  2s  -2037.8108  2p  -1812.3828  3s   -307.2872  3p   -233.1834
       3d   -110.0452
  14-  1s -15123.3512  2s  -2037.8108  2p  -1812.3828  3s   -307.2872  3p   -233.1834
       3d   -110.0452
  15-  1s -15123.4151  2s  -2037.8622  2p  -1812.4361  3s   -307.3144  3p   -233.2100
       3d   -110.0713
  16-  1s -15123.4151  2s  -2037.8622  2p  -1812.4361  3s   -307.3144  3p   -233.2100
       3d   -110.0713
  17-  1s -15123.4151  2s  -2037.8622  2p  -1812.4361  3s   -307.3144  3p   -233.2100
       3d   -110.0713
  18-  1s -15123.4151  2s  -2037.8622  2p  -1812.4361  3s   -307.3144  3p   -233.2100
       3d   -110.0713
  19-  1s -15123.4151  2s  -2037.8622  2p  -1812.4361  3s   -307.3144  3p   -233.2100
       3d   -110.0713
  20-  1s -15123.4151  2s  -2037.8622  2p  -1812.4361  3s   -307.3144  3p   -233.2100
       3d   -110.0713
  21-  1s -26647.7807  2s  -3983.8432  2p  -3582.2643  3s   -751.0083  3p   -617.7419
       3d   -409.4320  4s   -109.2337  4p    -69.5546
  22-  1s -26647.7807  2s  -3983.8432  2p  -3582.2643  3s   -751.0083  3p   -617.7419
       3d   -409.4320  4s   -109.2337  4p    -69.5546
```

A level's depth is the highest filled level less its own energy:

| Site | Shell | Depth in r²SCAN (eV) | Depth in LAK (eV) |
| --- | --- | --- | --- |
| Cl1 | 2p | 192.400 | 194.900 |
| Rb1 | 3d | 106.181 | 109.146 |
| Rb2 | 3d | 106.183 | 109.172 |
| Cd1 | 3d | 403.761 | 408.533 |

Its holes are made in a supercell of 44 atoms, in which a hole's images lie at least 12.3 Å away. The electron leaves the cell, whose charge a uniform background cancels.

The charge's images are screened by the electrons' permittivity, which r²SCAN gives, for independent particles and at zero frequency, as:

```
  frequency dependent      REAL DIELECTRIC FUNCTION (independent particle, no local field effects) density-density
     E(ev)        X           Y           Z          XY          YZ          ZX
  --------------------------------------------------------------------------------------------------------------
    0.000000    2.807265    2.807265    2.828882   -0.000000   -0.000000   -0.000000
```

With it, Ewald's sum for a point charge in this supercell gives 0.667 eV, which the images have taken off the hole's energy and is added back.

A hole in Cl1's 2p shell, on a 2×2×2 mesh. The settings with the hole are below, and then the last cycles without it and with it.

```
ENCUT = 450
LREAL = Auto
NBANDS = 172
ISMEAR = 0
SIGMA = 0.03
METAGGA = R2SCAN
ICORELEVEL = 2
CLNT = 1
CLN = 2
CLL = 1
CLZ = 1
NELECT = 328.0

       N       E                     dE             d eps       ncg     rms          rms(c)
DAV:   4    -0.536020049642E+03   -0.22495E-02   -0.30793E-03  2896   0.170E-01    0.123E-01
DAV:   5    -0.536020064355E+03   -0.14714E-04   -0.39920E-04  2304   0.544E-02
   1 F= -.53602006E+03 E0= -.53602006E+03  d E =-.925424E-21
the core state eigenenergies are
   1-  1s  -2778.1043  2s   -256.1445  2p   -195.0333

       N       E                     dE             d eps       ncg     rms          rms(c)
DAV:  13    -0.621420359683E+03   -0.12355E-03   -0.22592E-04  2296   0.492E-02    0.396E-02
DAV:  14    -0.621420369718E+03   -0.10036E-04   -0.78316E-05  1680   0.323E-02
   1 F= -.62142037E+03 E0= -.62142037E+03  d E =-.242911E-14
```

VASP's list of core levels for the supercell without the hole has it at -195.0333 eV. So the hole adds (-621.420) − (-536.020) + (-195.033) + 0.667 = -279.767 eV to the level's depth.

A hole in Rb1's 3d shell, on a 2×2×2 mesh. The settings with the hole are below, and then the last cycles without it and with it.

```
ENCUT = 450
LREAL = Auto
NBANDS = 173
ISMEAR = 0
SIGMA = 0.03
NELECT = 330.0
METAGGA = R2SCAN
ICORELEVEL = 2
CLNT = 2
CLN = 3
CLL = 2
CLZ = 1

       N       E                     dE             d eps       ncg     rms          rms(c)
DAV:   8    -0.538333361634E+03    0.44538E-04   -0.22282E-04  1312   0.495E-02    0.533E-02
DAV:   9    -0.538333351070E+03    0.10564E-04   -0.14436E-04  1136   0.543E-02
   1 F= -.53833335E+03 E0= -.53833335E+03  d E =-.986078E-22
the core state eigenenergies are
  25-  1s -15109.1937  2s  -2031.2721  2p  -1804.9598  3s   -305.1581  3p   -231.2934
       3d   -108.7145

       N       E                     dE             d eps       ncg     rms          rms(c)
DAV:  13    -0.639944529521E+03   -0.58447E-04   -0.69944E-05   946   0.266E-02    0.919E-02
DAV:  14    -0.639944557851E+03   -0.28330E-04   -0.14366E-04  1114   0.324E-02
   1 F= -.63994456E+03 E0= -.63994456E+03  d E =-.104499E-19
```

VASP's list of core levels for the supercell without the hole has it at -108.7145 eV. So the hole adds (-639.945) − (-538.333) + (-108.715) + 0.667 = -209.659 eV to the level's depth.

A hole in Rb2's 3d shell, on a 2×2×2 mesh. The settings with the hole are below, and then the last cycles without it and with it.

```
ENCUT = 450
LREAL = Auto
NBANDS = 173
ISMEAR = 0
SIGMA = 0.03
NELECT = 330.0
METAGGA = R2SCAN
ICORELEVEL = 2
CLNT = 2
CLN = 3
CLL = 2
CLZ = 1

       N       E                     dE             d eps       ncg     rms          rms(c)
DAV:   7    -0.538307602959E+03    0.95457E-04   -0.46601E-04  2000   0.674E-02    0.106E-01
DAV:   8    -0.538307571270E+03    0.31688E-04   -0.16245E-04  1808   0.394E-02
   1 F= -.53830757E+03 E0= -.53830757E+03  d E =-.576559E-24
the core state eigenenergies are
  25-  1s -15109.2204  2s  -2031.2893  2p  -1804.9783  3s   -305.1559  3p   -231.2908
       3d   -108.7115

       N       E                     dE             d eps       ncg     rms          rms(c)
DAV:  14    -0.639883178658E+03   -0.84065E-04   -0.78195E-04  2312   0.556E-02    0.520E-01
DAV:  15    -0.639883151620E+03    0.27038E-04   -0.24859E-04  1824   0.436E-02
   1 F= -.63988315E+03 E0= -.63988315E+03  d E =-.117228E-32
```

VASP's list of core levels for the supercell without the hole has it at -108.7115 eV. So the hole adds (-639.883) − (-538.308) + (-108.712) + 0.667 = -209.620 eV to the level's depth.

A hole in Cd1's 3d shell, on a 2×2×2 mesh. The settings with the hole are below, and then the last cycles without it and with it.

```
ENCUT = 450
LREAL = Auto
NBANDS = 172
ISMEAR = 0
SIGMA = 0.03
METAGGA = R2SCAN
ICORELEVEL = 2
CLNT = 3
CLN = 3
CLL = 2
CLZ = 1
NELECT = 328.0

       N       E                     dE             d eps       ncg     rms          rms(c)
DAV:   7    -0.536071601359E+03   -0.48597E-04   -0.29491E-05   724   0.339E-02    0.706E-03
DAV:   8    -0.536071609746E+03   -0.83874E-05   -0.11052E-05   736   0.179E-02
   1 F= -.53607161E+03 E0= -.53607161E+03  d E =-.736602E-20
the core state eigenenergies are
  41-  1s -26628.4792  2s  -3974.0657  2p  -3571.4778  3s   -748.2955  3p   -614.9949
       3d   -406.3508  4s   -109.2428  4p    -69.6617

       N       E                     dE             d eps       ncg     rms          rms(c)
DAV:  12    -0.724160854261E+03   -0.42973E-04   -0.49942E-04  1336   0.515E-02    0.137E-01
DAV:  13    -0.724160859965E+03   -0.57037E-05   -0.18904E-05   808   0.187E-02
   1 F= -.72416086E+03 E0= -.72416086E+03  d E =-.507487E-13
```

VASP's list of core levels for the supercell without the hole has it at -406.3508 eV. So the hole adds (-724.161) − (-536.072) + (-406.351) + 0.667 = -593.773 eV to the level's depth.

| Site | Depth (eV) | Hole taken from | What it adds (eV) | Sum (eV) |
| --- | --- | --- | --- | --- |
| Cl1 | 192.400 | Cl1 | -279.767 | -87.367 |
| Rb1 | 106.181 | Rb1 | -209.659 | -103.478 |
| Rb2 | 106.183 | Rb2 | -209.620 | -103.437 |
| Cd1 | 403.761 | Cd1 | -593.773 | -190.013 |

### Shifts

The mean of Cl's sums in RbCaCl3, weighted by atoms, is -87.343 eV. So Cl1's line lies at -87.212 − (-87.343) = +0.13 eV from it. The column without the hole is the same difference of the depths alone, and the error bar is how much that changes in LAK.

| Element | Reference | Mean of its sums (eV) |
| --- | --- | --- |
| Cl | RbCaCl3 | -87.343 |
| Ca | RbCaCl3 | -167.655 |
| Rb | RbCaCl3 | -103.634 |
| Sr | RbSr2Cl5 | -123.139 |
| Cd | RbCdCl3 | -189.956 |

| Line | Phase | Site | Atoms | Reference | Shift (eV) | That shell's level, without the hole (eV) | Own hole |
| --- | --- | --- | --- | --- | --- | --- | --- |
| Cl 2p | F4-294 | Cl1 | 1 | RbCaCl3 | +0.13 ± <0.01 | +0.14 | no |
| Cl 2p | F4-294 | Cl2 | 1 | RbCaCl3 | +0.12 ± <0.01 | +0.13 | yes |
| Cl 2p | F4-294 | Cl3 | 1 | RbCaCl3 | +0.03 ± 0.02 | +0.22 | yes |
| Cl 2p | F4-294 | Cl4 | 1 | RbCaCl3 | -0.09 ± 0.05 | +0.26 | no |
| Cl 2p | F4-294 | Cl5 | 1 | RbCaCl3 | +0.01 ± 0.03 | +0.20 | no |
| Cl 2p | F4-294 | Cl6 | 1 | RbCaCl3 | +0.03 ± 0.04 | +0.23 | no |
| Cl 2p | F4-294 | Cl7 | 1 | RbCaCl3 | -0.02 ± 0.04 | +0.17 | yes |
| Cl 2p | F4-294 | Cl8 | 1 | RbCaCl3 | +0.08 ± 0.04 | +0.27 | no |
| Cl 2p | F4-294 | Cl9 | 1 | RbCaCl3 | +0.10 ± 0.02 | +0.11 | no |
| Cl 2p | F4-294 | Cl10 | 1 | RbCaCl3 | -0.10 ± 0.03 | +0.25 | no |
| Cl 2p | F4-294 | Cl11 | 1 | RbCaCl3 | +0.12 ± <0.01 | +0.14 | yes |
| Cl 2p | F4-294 | Cl12 | 1 | RbCaCl3 | +0.18 ± <0.01 | +0.19 | no |
| Cl 2p | F4-294 | Cl13 | 1 | RbCaCl3 | +0.00 ± 0.02 | +0.01 | yes |
| Cl 2p | F4-294 | Cl14 | 1 | RbCaCl3 | +0.07 ± 0.02 | +0.08 | no |
| Cl 2p | F4-294 | Cl15 | 1 | RbCaCl3 | -0.03 ± 0.04 | +0.17 | no |
| Cl 2p | F4-294 | Cl16 | 1 | RbCaCl3 | -0.07 ± 0.04 | +0.12 | no |
| Cl 2p | F4-294 | Cl17 | 1 | RbCaCl3 | +0.06 ± 0.02 | +0.08 | no |
| Cl 2p | F4-294 | Cl18 | 1 | RbCaCl3 | -0.04 ± 0.04 | +0.16 | no |
| Cl 2p | F4-294 | Cl19 | 1 | RbCaCl3 | +0.08 ± 0.02 | +0.29 | yes |
| Cl 2p | F4-294 | Cl20 | 1 | RbCaCl3 | +0.03 ± 0.02 | +0.24 | no |
| Cl 2p | F4-294 | Cl21 | 1 | RbCaCl3 | +0.02 ± 0.02 | +0.21 | no |
| Cl 2p | F4-294 | Cl22 | 1 | RbCaCl3 | +0.10 ± 0.02 | +0.11 | no |
| Cl 2p | F4-294 | Cl23 | 1 | RbCaCl3 | -0.01 ± 0.04 | +0.19 | no |
| Cl 2p | F4-294 | Cl24 | 1 | RbCaCl3 | +0.07 ± 0.04 | +0.27 | no |
| Cl 2p | F4-294 | Cl25 | 1 | RbCaCl3 | +0.00 ± 0.04 | +0.20 | no |
| Cl 2p | F4-294 | Cl26 | 1 | RbCaCl3 | +0.09 ± 0.04 | +0.28 | no |
| Cl 2p | F4-294 | Cl27 | 1 | RbCaCl3 | -0.06 ± 0.05 | +0.29 | yes |
| Cl 2p | F4-294 | Cl28 | 1 | RbCaCl3 | +0.13 ± 0.01 | +0.14 | yes |
| Cl 2p | F4-294 | Cl29 | 1 | RbCaCl3 | +0.10 ± 0.02 | +0.29 | no |
| Cl 2p | F4-294 | Cl30 | 1 | RbCaCl3 | -0.02 ± 0.02 | +0.19 | no |
| Cl 2p | F4-294 | Cl31 | 1 | RbCaCl3 | +0.03 ± 0.02 | +0.04 | no |
| Cl 2p | F4-294 | Cl32 | 1 | RbCaCl3 | +0.07 ± 0.02 | +0.08 | no |
| Cl 2p | F4-294 | Cl33 | 1 | RbCaCl3 | +0.02 ± 0.02 | +0.04 | no |
| Cl 2p | F4-294 | Cl34 | 1 | RbCaCl3 | +0.04 ± 0.02 | +0.05 | no |
| Cl 2p | F4-294 | Cl35 | 1 | RbCaCl3 | +0.02 ± 0.02 | +0.04 | no |
| Cl 2p | F4-294 | Cl36 | 1 | RbCaCl3 | -0.03 ± 0.04 | +0.16 | no |
| Cl 2p | F4-1518 | Cl1 | 1 | RbCaCl3 | +0.28 ± 0.01 | +0.31 | yes |
| Cl 2p | F4-1518 | Cl2 | 1 | RbCaCl3 | +0.10 ± 0.01 | +0.30 | no |
| Cl 2p | F4-1518 | Cl3 | 1 | RbCaCl3 | +0.21 ± 0.02 | +0.43 | yes |
| Cl 2p | F4-1518 | Cl4 | 1 | RbCaCl3 | +0.03 ± 0.01 | +0.03 | no |
| Cl 2p | F4-1518 | Cl5 | 1 | RbCaCl3 | +0.05 ± <0.01 | +0.07 | no |
| Cl 2p | F4-1518 | Cl6 | 1 | RbCaCl3 | +0.12 ± <0.01 | +0.11 | no |
| Cl 2p | F4-1518 | Cl7 | 1 | RbCaCl3 | +0.03 ± <0.01 | +0.04 | no |
| Cl 2p | F4-1518 | Cl8 | 1 | RbCaCl3 | -0.11 ± 0.01 | -0.11 | yes |
| Cl 2p | F4-1518 | Cl9 | 1 | RbCaCl3 | +0.03 ± 0.01 | +0.05 | yes |
| Cl 2p | F4-1518 | Cl10 | 1 | RbCaCl3 | +0.14 ± 0.01 | +0.36 | no |
| Cl 2p | F4-1518 | Cl11 | 1 | RbCaCl3 | +0.16 ± 0.01 | +0.35 | no |
| Cl 2p | F4-1518 | Cl12 | 1 | RbCaCl3 | +0.18 ± 0.01 | +0.20 | yes |
| Cl 2p | F4-1518 | Cl13 | 1 | RbCaCl3 | +0.17 ± 0.02 | +0.39 | no |
| Cl 2p | F4-1518 | Cl14 | 1 | RbCaCl3 | +0.20 ± 0.02 | +0.40 | no |
| Cl 2p | F4-1518 | Cl15 | 1 | RbCaCl3 | +0.12 ± 0.02 | +0.35 | no |
| Cl 2p | F4-1518 | Cl16 | 1 | RbCaCl3 | +0.19 ± 0.02 | +0.39 | no |
| Cl 2p | F4-1518 | Cl17 | 1 | RbCaCl3 | +0.20 ± 0.02 | +0.42 | no |
| Cl 2p | F4-1518 | Cl18 | 1 | RbCaCl3 | -0.05 ± 0.03 | +0.28 | yes |
| Cl 2p | F4-1518 | Cl19 | 1 | RbCaCl3 | +0.15 ± 0.01 | +0.35 | no |
| Cl 2p | F4-1518 | Cl20 | 1 | RbCaCl3 | +0.17 ± 0.01 | +0.15 | no |
| Cl 2p | F4-1518 | Cl21 | 1 | RbCaCl3 | +0.14 ± 0.01 | +0.37 | no |
| Cl 2p | F4-1518 | Cl22 | 1 | RbCaCl3 | +0.06 ± <0.01 | +0.07 | no |
| Cl 2p | F4-1518 | Cl23 | 1 | RbCaCl3 | +0.04 ± <0.01 | +0.07 | no |
| Cl 2p | F4-1518 | Cl24 | 1 | RbCaCl3 | +0.08 ± 0.01 | +0.07 | yes |
| Cl 2p | F4-1518 | Cl25 | 1 | RbCaCl3 | +0.00 ± 0.01 | -0.02 | no |
| Cl 2p | F4-1518 | Cl26 | 1 | RbCaCl3 | +0.03 ± 0.01 | +0.03 | no |
| Cl 2p | F4-1518 | Cl27 | 1 | RbCaCl3 | +0.08 ± <0.01 | +0.09 | no |
| Cl 2p | F4-1518 | Cl28 | 1 | RbCaCl3 | +0.18 ± 0.01 | +0.40 | no |
| Cl 2p | F4-1518 | Cl29 | 1 | RbCaCl3 | +0.28 ± 0.01 | +0.31 | no |
| Cl 2p | F4-1518 | Cl30 | 1 | RbCaCl3 | +0.30 ± 0.01 | +0.31 | no |
| Cl 2p | F4-1518 | Cl31 | 1 | RbCaCl3 | +0.13 ± 0.02 | +0.35 | no |
| Cl 2p | F4-1518 | Cl32 | 1 | RbCaCl3 | +0.27 ± 0.02 | +0.47 | yes |
| Cl 2p | F4-1518 | Cl33 | 1 | RbCaCl3 | +0.04 ± 0.03 | +0.37 | no |
| Cl 2p | F4-1518 | Cl34 | 1 | RbCaCl3 | +0.06 ± 0.04 | +0.39 | no |
| Cl 2p | F4-1518 | Cl35 | 1 | RbCaCl3 | +0.06 ± 0.02 | +0.26 | no |
| Cl 2p | F4-1518 | Cl36 | 1 | RbCaCl3 | -0.01 ± 0.03 | +0.33 | no |
| Cl 2p | RbCaCl3 | Cl1 | 8 | RbCaCl3 | +0.00 ± <0.01 | +0.00 | yes |
| Cl 2p | RbCaCl3 | Cl2 | 4 | RbCaCl3 | +0.01 ± <0.01 | +0.01 | yes |
| Cl 2p | RbCdCl3 | Cl1 | 4 | RbCaCl3 | +0.28 ± 0.07 | +0.87 | yes |
| Cl 2p | RbCdCl3 | Cl2 | 4 | RbCaCl3 | +0.04 ± 0.06 | +0.49 | yes |
| Cl 2p | RbCdCl3 | Cl3 | 4 | RbCaCl3 | -0.15 ± 0.04 | +0.16 | yes |
| Cl 2p | RbSr2Cl5 | Cl1 | 4 | RbCaCl3 | -0.15 ± 0.02 | -0.06 | yes |
| Cl 2p | RbSr2Cl5 | Cl2 | 4 | RbCaCl3 | +0.13 ± 0.01 | +0.27 | no |
| Cl 2p | RbSr2Cl5 | Cl3 | 4 | RbCaCl3 | +0.31 ± 0.02 | +0.45 | yes |
| Cl 2p | RbSr2Cl5 | Cl4 | 4 | RbCaCl3 | +0.06 ± 0.04 | +0.19 | no |
| Cl 2p | RbSr2Cl5 | Cl5 | 4 | RbCaCl3 | +0.09 ± 0.05 | +0.25 | yes |
| Cl 2p | Rb4CdCl6 | Cl1 | 12 | RbCaCl3 | -0.02 ± 0.03 | +0.17 | yes |
| Ca 2p | F4-294 | Ca1 | 1 | RbCaCl3 | -0.02 ± 0.01 | +0.02 | yes |
| Ca 2p | F4-294 | Ca2 | 1 | RbCaCl3 | +0.05 ± 0.02 | +0.09 | no |
| Ca 2p | F4-294 | Ca3 | 1 | RbCaCl3 | +0.06 ± 0.01 | +0.10 | no |
| Ca 2p | F4-294 | Ca4 | 1 | RbCaCl3 | -0.04 ± 0.02 | +0.00 | no |
| Ca 2p | F4-1518 | Ca1 | 1 | RbCaCl3 | -0.07 ± <0.01 | -0.02 | yes |
| Ca 2p | F4-1518 | Ca2 | 1 | RbCaCl3 | +0.11 ± <0.01 | +0.16 | yes |
| Ca 2p | F4-1518 | Ca3 | 1 | RbCaCl3 | +0.19 ± 0.01 | +0.34 | yes |
| Ca 2p | F4-1518 | Ca4 | 1 | RbCaCl3 | +0.10 ± <0.01 | +0.15 | no |
| Rb 3d | F4-294 | Rb1 | 1 | RbCaCl3 | +0.43 ± <0.01 | +0.38 | no |
| Rb 3d | F4-294 | Rb2 | 1 | RbCaCl3 | +0.38 ± <0.01 | +0.31 | no |
| Rb 3d | F4-294 | Rb3 | 1 | RbCaCl3 | +0.34 ± <0.01 | +0.29 | no |
| Rb 3d | F4-294 | Rb4 | 1 | RbCaCl3 | +0.41 ± <0.01 | +0.34 | no |
| Rb 3d | F4-294 | Rb5 | 1 | RbCaCl3 | +0.35 ± <0.01 | +0.30 | no |
| Rb 3d | F4-294 | Rb6 | 1 | RbCaCl3 | +0.34 ± <0.01 | +0.29 | no |
| Rb 3d | F4-294 | Rb7 | 1 | RbCaCl3 | +0.40 ± <0.01 | +0.35 | no |
| Rb 3d | F4-294 | Rb8 | 1 | RbCaCl3 | +0.43 ± <0.01 | +0.36 | yes |
| Rb 3d | F4-294 | Rb9 | 1 | RbCaCl3 | +0.35 ± <0.01 | +0.29 | no |
| Rb 3d | F4-294 | Rb10 | 1 | RbCaCl3 | +0.40 ± <0.01 | +0.33 | no |
| Rb 3d | F4-294 | Rb11 | 1 | RbCaCl3 | +0.35 ± <0.01 | +0.29 | no |
| Rb 3d | F4-294 | Rb12 | 1 | RbCaCl3 | +0.37 ± <0.01 | +0.32 | yes |
| Rb 3d | F4-1518 | Rb1 | 1 | RbCaCl3 | +0.33 ± 0.02 | +0.30 | yes |
| Rb 3d | F4-1518 | Rb2 | 1 | RbCaCl3 | +0.46 ± 0.02 | +0.38 | no |
| Rb 3d | F4-1518 | Rb3 | 1 | RbCaCl3 | +0.39 ± 0.02 | +0.35 | no |
| Rb 3d | F4-1518 | Rb4 | 1 | RbCaCl3 | +0.43 ± 0.01 | +0.38 | yes |
| Rb 3d | F4-1518 | Rb5 | 1 | RbCaCl3 | +0.47 ± 0.03 | +0.42 | no |
| Rb 3d | F4-1518 | Rb6 | 1 | RbCaCl3 | +0.50 ± 0.02 | +0.44 | yes |
| Rb 3d | F4-1518 | Rb7 | 1 | RbCaCl3 | +0.33 ± 0.02 | +0.31 | yes |
| Rb 3d | F4-1518 | Rb8 | 1 | RbCaCl3 | +0.42 ± 0.02 | +0.37 | yes |
| Rb 3d | F4-1518 | Rb9 | 1 | RbCaCl3 | +0.53 ± 0.02 | +0.46 | yes |
| Rb 3d | F4-1518 | Rb10 | 1 | RbCaCl3 | +0.48 ± 0.01 | +0.43 | yes |
| Rb 3d | F4-1518 | Rb11 | 1 | RbCaCl3 | +0.44 ± 0.02 | +0.39 | no |
| Rb 3d | F4-1518 | Rb12 | 1 | RbCaCl3 | +0.46 ± 0.02 | +0.41 | yes |
| Rb 3d | RbCdCl3 | Rb1 | 4 | RbCaCl3 | -0.09 ± 0.03 | +0.10 | yes |
| Rb 3d | RbSr2Cl5 | Rb1 | 4 | RbCaCl3 | +0.12 ± 0.02 | +0.23 | yes |
| Rb 3d | Rb4CdCl6 | Rb1 | 2 | RbCaCl3 | +0.16 ± 0.05 | +0.24 | yes |
| Rb 3d | Rb4CdCl6 | Rb2 | 6 | RbCaCl3 | +0.20 ± 0.03 | +0.24 | yes |
| Sr 3d | F4-294 | Sr1 | 1 | RbSr2Cl5 | -0.41 ± <0.01 | -0.39 | no |
| Sr 3d | F4-294 | Sr2 | 1 | RbSr2Cl5 | -0.45 ± <0.01 | -0.43 | yes |
| Sr 3d | F4-294 | Sr3 | 1 | RbSr2Cl5 | -0.47 ± <0.01 | -0.44 | no |
| Sr 3d | F4-294 | Sr4 | 1 | RbSr2Cl5 | -0.49 ± <0.01 | -0.47 | no |
| Sr 3d | F4-1518 | Sr1 | 1 | RbSr2Cl5 | -0.42 ± 0.01 | -0.39 | no |
| Sr 3d | F4-1518 | Sr2 | 1 | RbSr2Cl5 | -0.33 ± 0.02 | -0.30 | yes |
| Sr 3d | F4-1518 | Sr3 | 1 | RbSr2Cl5 | -0.40 ± 0.01 | -0.45 | no |
| Sr 3d | F4-1518 | Sr4 | 1 | RbSr2Cl5 | -0.44 ± 0.01 | -0.49 | yes |
| Sr 3d | RbSr2Cl5 | Sr1 | 4 | RbSr2Cl5 | +0.16 ± <0.01 | +0.16 | yes |
| Sr 3d | RbSr2Cl5 | Sr2 | 4 | RbSr2Cl5 | -0.16 ± <0.01 | -0.16 | yes |
| Cd 3d | F4-294 | Cd1 | 1 | RbCdCl3 | -0.11 ± 0.04 | -0.20 | no |
| Cd 3d | F4-294 | Cd2 | 1 | RbCdCl3 | -0.16 ± 0.04 | -0.25 | yes |
| Cd 3d | F4-294 | Cd3 | 1 | RbCdCl3 | -0.10 ± 0.03 | -0.16 | no |
| Cd 3d | F4-294 | Cd4 | 1 | RbCdCl3 | -0.04 ± 0.02 | -0.10 | yes |
| Cd 3d | F4-1518 | Cd1 | 1 | RbCdCl3 | +0.08 ± 0.01 | +0.02 | no |
| Cd 3d | F4-1518 | Cd2 | 1 | RbCdCl3 | +0.02 ± 0.01 | -0.05 | yes |
| Cd 3d | F4-1518 | Cd3 | 1 | RbCdCl3 | +0.03 ± 0.01 | +0.01 | yes |
| Cd 3d | F4-1518 | Cd4 | 1 | RbCdCl3 | -0.08 ± 0.02 | -0.09 | no |
| Cd 3d | Rb4CdCl6 | Cd1 | 2 | RbCdCl3 | -0.06 ± 0.01 | -0.14 | yes |

The spacing of two elements' lines needs no valence top, and no correction for images while both holes stay compact, so its change from a competing phase is the surer mark. Its error bar is how much the same change, taken from the depths alone, differs in LAK.

| Lines | Phase | Competing phase | Difference of the mean sums (eV) | The same in the competing phase (eV) | Change (eV) |
| --- | --- | --- | --- | --- | --- |
| Ca 2p − Cl 2p | F4-294 | RbCaCl3 | -80.336 | -80.312 | -0.02 ± 0.01 |
| Ca 2p − Cl 2p | F4-1518 | RbCaCl3 | -80.342 | -80.312 | -0.03 ± 0.01 |
| Rb 3d − Cl 2p | F4-294 | RbCaCl3 | -15.948 | -16.291 | +0.34 ± 0.03 |
| Rb 3d − Cl 2p | F4-294 | RbCdCl3 | -15.948 | -16.443 | +0.49 ± <0.01 |
| Rb 3d − Cl 2p | F4-294 | RbSr2Cl5 | -15.948 | -16.259 | +0.31 ± 0.02 |
| Rb 3d − Cl 2p | F4-294 | Rb4CdCl6 | -15.948 | -16.080 | +0.13 ± 0.03 |
| Rb 3d − Cl 2p | F4-1518 | RbCaCl3 | -15.968 | -16.291 | +0.32 ± 0.03 |
| Rb 3d − Cl 2p | F4-1518 | RbCdCl3 | -15.968 | -16.443 | +0.47 ± <0.01 |
| Rb 3d − Cl 2p | F4-1518 | RbSr2Cl5 | -15.968 | -16.259 | +0.29 ± 0.02 |
| Rb 3d − Cl 2p | F4-1518 | Rb4CdCl6 | -15.968 | -16.080 | +0.11 ± 0.03 |
| Sr 3d − Cl 2p | F4-294 | RbSr2Cl5 | -36.286 | -35.885 | -0.40 ± <0.01 |
| Sr 3d − Cl 2p | F4-1518 | RbSr2Cl5 | -36.307 | -35.885 | -0.42 ± 0.01 |
| Cd 3d − Cl 2p | F4-294 | RbCdCl3 | -102.749 | -102.671 | -0.08 ± 0.06 |
| Cd 3d − Cl 2p | F4-294 | Rb4CdCl6 | -102.749 | -102.646 | -0.10 ± 0.04 |
| Cd 3d − Cl 2p | F4-1518 | RbCdCl3 | -102.715 | -102.671 | -0.04 ± 0.06 |
| Cd 3d − Cl 2p | F4-1518 | Rb4CdCl6 | -102.715 | -102.646 | -0.07 ± 0.04 |
| Rb 3d − Ca 2p | F4-294 | RbCaCl3 | 64.388 | 64.022 | +0.37 ± 0.01 |
| Rb 3d − Ca 2p | F4-1518 | RbCaCl3 | 64.373 | 64.022 | +0.35 ± 0.02 |
| Sr 3d − Rb 3d | F4-294 | RbSr2Cl5 | -20.339 | -19.627 | -0.71 ± 0.02 |
| Sr 3d − Rb 3d | F4-1518 | RbSr2Cl5 | -20.338 | -19.627 | -0.71 ± 0.03 |
| Cd 3d − Rb 3d | F4-294 | RbCdCl3 | -86.801 | -86.228 | -0.57 ± 0.06 |
| Cd 3d − Rb 3d | F4-294 | Rb4CdCl6 | -86.801 | -86.565 | -0.24 ± 0.07 |
| Cd 3d − Rb 3d | F4-1518 | RbCdCl3 | -86.747 | -86.228 | -0.52 ± 0.06 |
| Cd 3d − Rb 3d | F4-1518 | Rb4CdCl6 | -86.747 | -86.565 | -0.18 ± 0.07 |

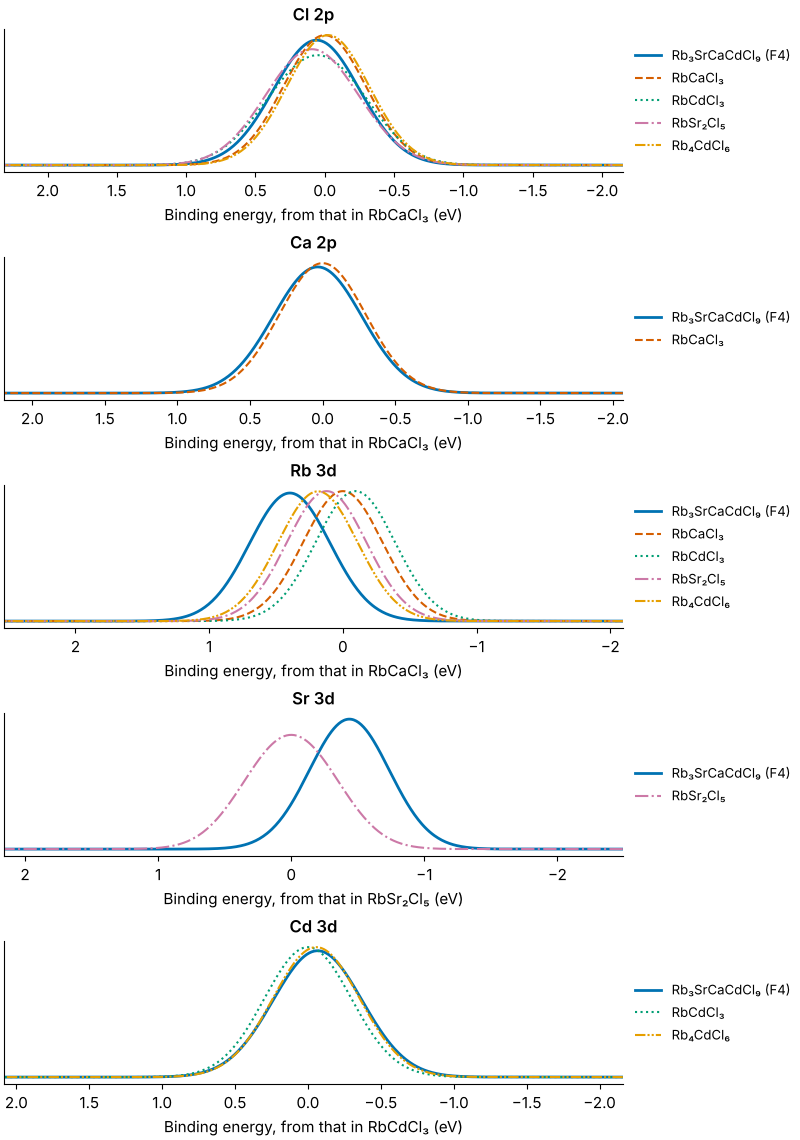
The core-level photoemission lines of Rb3SrCaCdCl9 (F4) and of its competing phases, with a core hole, in r²SCAN. Each crystal's energies are counted from its own valence top, or Fermi level if it has no gap, so unless both are metals, an offset between two crystals' lines includes the difference between those zeros. Each panel's zero is the mean line of the phase that its axis names. Lines are drawn 0.7 eV wide, without spin–orbit partners or satellites.

### Wall times

Each is the whole time from the start to the converged result. Like runs can differ several times over from one machine to another.

```
VASP, r²SCAN, core levels, Rb3SrCaCdCl9 (F4-294), 60 atoms, 500 eV, 3×2×2 k-points: 298.7 min on 16 virtual CPU cores (AMD EPYC)
VASP, LAK, core levels, Rb3SrCaCdCl9 (F4-294), 60 atoms, 500 eV, 3×2×2 k-points: 44.0 min on 16 virtual CPU cores (AMD EPYC)
VASP, r²SCAN, permittivity, Rb3SrCaCdCl9 (F4-294), 60 atoms, 450 eV, 3×2×2 k-points: 38.6 min on 60 virtual CPU cores (AMD EPYC)
VASP, r²SCAN, ground state and a hole in Cl2's 2p, Rb3SrCaCdCl9 (F4-294), 60 atoms, 450 eV, 2×2×1 k-points: 10.1 min on 16 virtual CPU cores (Intel(R) Xeon(R) Processor)
VASP, r²SCAN, ground state and a hole in Cl3's 2p, Rb3SrCaCdCl9 (F4-294), 60 atoms, 450 eV, 2×2×1 k-points: 11.6 min on 16 virtual CPU cores (AMD EPYC)
VASP, r²SCAN, ground state and a hole in Cl7's 2p, Rb3SrCaCdCl9 (F4-294), 60 atoms, 450 eV, 2×2×1 k-points: 10.5 min on 16 virtual CPU cores (Intel(R) Xeon(R) Processor)
VASP, r²SCAN, ground state and a hole in Cl11's 2p, Rb3SrCaCdCl9 (F4-294), 60 atoms, 450 eV, 2×2×1 k-points: 10.2 min on 16 virtual CPU cores (AMD EPYC)
VASP, r²SCAN, ground state and a hole in Cl13's 2p, Rb3SrCaCdCl9 (F4-294), 60 atoms, 450 eV, 2×2×1 k-points: 10.8 min on 16 virtual CPU cores (AMD EPYC)
VASP, r²SCAN, ground state and a hole in Cl19's 2p, Rb3SrCaCdCl9 (F4-294), 60 atoms, 450 eV, 2×2×1 k-points: 12.7 min on 16 virtual CPU cores (AMD EPYC)
VASP, r²SCAN, ground state and a hole in Cl27's 2p, Rb3SrCaCdCl9 (F4-294), 60 atoms, 450 eV, 2×2×1 k-points: 13.8 min on 16 virtual CPU cores (Intel(R) Xeon(R) Processor @ 2.80GHz)
VASP, r²SCAN, ground state and a hole in Cl28's 2p, Rb3SrCaCdCl9 (F4-294), 60 atoms, 450 eV, 2×2×1 k-points: 11.9 min on 16 virtual CPU cores (AMD EPYC)
VASP, r²SCAN, ground state and a hole in Ca1's 2p, Rb3SrCaCdCl9 (F4-294), 60 atoms, 450 eV, 2×2×1 k-points: 33.6 min on 16 virtual CPU cores (Intel(R) Xeon(R) Processor)
VASP, r²SCAN, ground state and a hole in Rb8's 3d, Rb3SrCaCdCl9 (F4-294), 60 atoms, 450 eV, 2×2×1 k-points: 16.8 min on 16 virtual CPU cores (Intel(R) Xeon(R) Processor @ 2.80GHz)
VASP, r²SCAN, ground state and a hole in Rb12's 3d, Rb3SrCaCdCl9 (F4-294), 60 atoms, 450 eV, 2×2×1 k-points: 12.1 min on 16 virtual CPU cores (AMD EPYC)
VASP, r²SCAN, ground state and a hole in Sr2's 3d, Rb3SrCaCdCl9 (F4-294), 60 atoms, 450 eV, 2×2×1 k-points: 11.4 min on 16 virtual CPU cores (AMD EPYC)
VASP, r²SCAN, ground state and a hole in Cd2's 3d, Rb3SrCaCdCl9 (F4-294), 60 atoms, 450 eV, 2×2×1 k-points: 12.3 min on 16 virtual CPU cores (AMD EPYC)
VASP, r²SCAN, ground state and a hole in Cd4's 3d, Rb3SrCaCdCl9 (F4-294), 60 atoms, 450 eV, 2×2×1 k-points: 16.8 min on 16 virtual CPU cores (Intel(R) Xeon(R) Processor @ 2.80GHz)
VASP, r²SCAN, core levels, Rb3SrCaCdCl9 (F4-1518), 60 atoms, 500 eV, 3×2×2 k-points: 263.6 min on 16 virtual CPU cores (Intel(R) Xeon(R) Processor)
VASP, LAK, core levels, Rb3SrCaCdCl9 (F4-1518), 60 atoms, 500 eV, 3×2×2 k-points: 33.5 min on 16 virtual CPU cores (AMD EPYC)
VASP, r²SCAN, permittivity, Rb3SrCaCdCl9 (F4-1518), 60 atoms, 450 eV, 3×2×2 k-points: 33.1 min on 60 virtual CPU cores (Intel(R) Xeon(R) Processor)
VASP, r²SCAN, ground state and a hole in Cl1's 2p, Rb3SrCaCdCl9 (F4-1518), 60 atoms, 450 eV, 2×2×1 k-points: 9.3 min on 16 virtual CPU cores (AMD EPYC)
VASP, r²SCAN, ground state and a hole in Cl3's 2p, Rb3SrCaCdCl9 (F4-1518), 60 atoms, 450 eV, 2×2×1 k-points: 13.1 min on 16 virtual CPU cores (AMD EPYC)
VASP, r²SCAN, ground state and a hole in Cl8's 2p, Rb3SrCaCdCl9 (F4-1518), 60 atoms, 450 eV, 2×2×1 k-points: 12.7 min on 16 virtual CPU cores (AMD EPYC)
VASP, r²SCAN, ground state and a hole in Cl9's 2p, Rb3SrCaCdCl9 (F4-1518), 60 atoms, 450 eV, 2×2×1 k-points: 10.0 min on 16 virtual CPU cores (AMD EPYC)
VASP, r²SCAN, ground state and a hole in Cl12's 2p, Rb3SrCaCdCl9 (F4-1518), 60 atoms, 450 eV, 2×2×1 k-points: 10.5 min on 16 virtual CPU cores (AMD EPYC)
VASP, r²SCAN, ground state and a hole in Cl18's 2p, Rb3SrCaCdCl9 (F4-1518), 60 atoms, 450 eV, 2×2×1 k-points: 10.9 min on 16 virtual CPU cores (AMD EPYC)
VASP, r²SCAN, ground state and a hole in Cl24's 2p, Rb3SrCaCdCl9 (F4-1518), 60 atoms, 450 eV, 2×2×1 k-points: 12.3 min on 16 virtual CPU cores (AMD EPYC)
VASP, r²SCAN, ground state and a hole in Cl32's 2p, Rb3SrCaCdCl9 (F4-1518), 60 atoms, 450 eV, 2×2×1 k-points: 9.1 min on 16 virtual CPU cores (AMD EPYC)
VASP, r²SCAN, ground state and a hole in Ca1's 2p, Rb3SrCaCdCl9 (F4-1518), 60 atoms, 450 eV, 2×2×1 k-points: 12.6 min on 16 virtual CPU cores (AMD EPYC)
VASP, r²SCAN, ground state and a hole in Ca2's 2p, Rb3SrCaCdCl9 (F4-1518), 60 atoms, 450 eV, 2×2×1 k-points: 9.4 min on 16 virtual CPU cores (AMD EPYC)
VASP, r²SCAN, ground state and a hole in Ca3's 2p, Rb3SrCaCdCl9 (F4-1518), 60 atoms, 450 eV, 2×2×1 k-points: 12.9 min on 16 virtual CPU cores (AMD EPYC)
VASP, r²SCAN, ground state and a hole in Rb1's 3d, Rb3SrCaCdCl9 (F4-1518), 60 atoms, 450 eV, 2×2×1 k-points: 14.2 min on 16 virtual CPU cores (AMD EPYC)
VASP, r²SCAN, ground state and a hole in Rb4's 3d, Rb3SrCaCdCl9 (F4-1518), 60 atoms, 450 eV, 2×2×1 k-points: 29.1 min on 16 virtual CPU cores (Intel(R) Xeon(R) Processor @ 2.80GHz)
VASP, r²SCAN, ground state and a hole in Rb6's 3d, Rb3SrCaCdCl9 (F4-1518), 60 atoms, 450 eV, 2×2×1 k-points: 16.7 min on 16 virtual CPU cores (Intel(R) Xeon(R) Processor @ 2.80GHz)
VASP, r²SCAN, ground state and a hole in Rb7's 3d, Rb3SrCaCdCl9 (F4-1518), 60 atoms, 450 eV, 2×2×1 k-points: 75.5 min on 16 virtual CPU cores (AMD EPYC)
VASP, r²SCAN, ground state and a hole in Rb8's 3d, Rb3SrCaCdCl9 (F4-1518), 60 atoms, 450 eV, 2×2×1 k-points: 11.6 min on 16 virtual CPU cores (AMD EPYC)
VASP, r²SCAN, ground state and a hole in Rb9's 3d, Rb3SrCaCdCl9 (F4-1518), 60 atoms, 450 eV, 2×2×1 k-points: 8.7 min on 16 virtual CPU cores (Intel(R) Xeon(R) Processor)
VASP, r²SCAN, ground state and a hole in Rb10's 3d, Rb3SrCaCdCl9 (F4-1518), 60 atoms, 450 eV, 2×2×1 k-points: 20.7 min on 16 virtual CPU cores (AMD EPYC)
VASP, r²SCAN, ground state and a hole in Rb12's 3d, Rb3SrCaCdCl9 (F4-1518), 60 atoms, 450 eV, 2×2×1 k-points: 17.1 min on 16 virtual CPU cores (AMD EPYC)
VASP, r²SCAN, ground state and a hole in Sr2's 3d, Rb3SrCaCdCl9 (F4-1518), 60 atoms, 450 eV, 2×2×1 k-points: 15.7 min on 16 virtual CPU cores (Intel(R) Xeon(R) Processor @ 2.80GHz)
VASP, r²SCAN, ground state and a hole in Sr4's 3d, Rb3SrCaCdCl9 (F4-1518), 60 atoms, 450 eV, 2×2×1 k-points: 12.7 min on 16 virtual CPU cores (AMD EPYC)
VASP, r²SCAN, ground state and a hole in Cd2's 3d, Rb3SrCaCdCl9 (F4-1518), 60 atoms, 450 eV, 2×2×1 k-points: 12.8 min on 16 virtual CPU cores (AMD EPYC)
VASP, r²SCAN, ground state and a hole in Cd3's 3d, Rb3SrCaCdCl9 (F4-1518), 60 atoms, 450 eV, 2×2×1 k-points: 18.1 min on 16 virtual CPU cores (AMD EPYC)
VASP, r²SCAN, core levels, RbCaCl3, 20 atoms, 500 eV, 3×3×2 k-points: 1.8 min on 16 virtual CPU cores (Intel(R) Xeon(R) Processor)
VASP, LAK, core levels, RbCaCl3, 20 atoms, 500 eV, 3×3×2 k-points: 3.6 min on 16 virtual CPU cores (AMD EPYC)
VASP, r²SCAN, permittivity, RbCaCl3, 20 atoms, 450 eV, 3×3×2 k-points: 5.9 min on 16 virtual CPU cores (AMD EPYC)
VASP, r²SCAN, ground state and a hole in Cl1's 2p, RbCaCl3, 40 atoms, 450 eV, 2×2×2 k-points: 8.9 min on 16 virtual CPU cores (AMD EPYC)
VASP, r²SCAN, ground state and a hole in Cl2's 2p, RbCaCl3, 40 atoms, 450 eV, 2×2×2 k-points: 6.6 min on 16 virtual CPU cores (AMD EPYC)
VASP, r²SCAN, ground state and a hole in Ca1's 2p, RbCaCl3, 40 atoms, 450 eV, 2×2×2 k-points: 9.0 min on 16 virtual CPU cores (AMD EPYC)
VASP, r²SCAN, ground state and a hole in Rb1's 3d, RbCaCl3, 40 atoms, 450 eV, 2×2×2 k-points: 6.8 min on 16 virtual CPU cores (AMD EPYC)
VASP, r²SCAN, core levels, RbCdCl3, 20 atoms, 500 eV, 6×3×2 k-points: 4.7 min on 16 virtual CPU cores (Intel(R) Xeon(R) Processor)
VASP, LAK, core levels, RbCdCl3, 20 atoms, 500 eV, 6×3×2 k-points: 5.3 min on 16 virtual CPU cores (Intel(R) Xeon(R) Processor)
VASP, r²SCAN, permittivity, RbCdCl3, 20 atoms, 450 eV, 5×3×2 k-points: 5.9 min on 16 virtual CPU cores (AMD EPYC)
VASP, r²SCAN, ground state and a hole in Cl1's 2p, RbCdCl3, 60 atoms, 450 eV, 2×2×1 k-points: 7.6 min on 16 virtual CPU cores (AMD EPYC)
VASP, r²SCAN, ground state and a hole in Cl2's 2p, RbCdCl3, 60 atoms, 450 eV, 2×2×1 k-points: 8.0 min on 16 virtual CPU cores (AMD EPYC)
VASP, r²SCAN, ground state and a hole in Cl3's 2p, RbCdCl3, 60 atoms, 450 eV, 2×2×1 k-points: 17.0 min on 16 virtual CPU cores (AMD EPYC)
VASP, r²SCAN, ground state and a hole in Rb1's 3d, RbCdCl3, 60 atoms, 450 eV, 2×2×1 k-points: 10.9 min on 16 virtual CPU cores (AMD EPYC)
VASP, r²SCAN, ground state and a hole in Cd1's 3d, RbCdCl3, 60 atoms, 450 eV, 2×2×1 k-points: 9.0 min on 16 virtual CPU cores (AMD EPYC)
VASP, r²SCAN, core levels, RbSr2Cl5, 32 atoms, 500 eV, 3×3×2 k-points: 4.2 min on 16 virtual CPU cores (AMD EPYC)
VASP, LAK, core levels, RbSr2Cl5, 32 atoms, 500 eV, 3×3×2 k-points: 4.9 min on 16 virtual CPU cores (Intel(R) Xeon(R) Processor)
VASP, r²SCAN, permittivity, RbSr2Cl5, 32 atoms, 450 eV, 3×3×2 k-points: 12.9 min on 16 virtual CPU cores (AMD EPYC)
VASP, r²SCAN, ground state and a hole in Cl1's 2p, RbSr2Cl5, 64 atoms, 450 eV, 2×2×2 k-points: 25.1 min on 16 virtual CPU cores (AMD EPYC)
VASP, r²SCAN, ground state and a hole in Cl3's 2p, RbSr2Cl5, 64 atoms, 450 eV, 2×2×2 k-points: 21.9 min on 16 virtual CPU cores (Intel(R) Xeon(R) Processor)
VASP, r²SCAN, ground state and a hole in Cl5's 2p, RbSr2Cl5, 64 atoms, 450 eV, 2×2×2 k-points: 26.6 min on 16 virtual CPU cores (Intel(R) Xeon(R) Processor @ 2.80GHz)
VASP, r²SCAN, ground state and a hole in Rb1's 3d, RbSr2Cl5, 64 atoms, 450 eV, 2×2×2 k-points: 29.4 min on 16 virtual CPU cores (Intel(R) Xeon(R) Processor @ 2.80GHz)
VASP, r²SCAN, ground state and a hole in Sr1's 3d, RbSr2Cl5, 64 atoms, 450 eV, 2×2×2 k-points: 20.1 min on 16 virtual CPU cores (AMD EPYC)
VASP, r²SCAN, ground state and a hole in Sr2's 3d, RbSr2Cl5, 64 atoms, 450 eV, 2×2×2 k-points: 20.9 min on 16 virtual CPU cores (AMD EPYC)
VASP, r²SCAN, core levels, Rb4CdCl6, 22 atoms, 500 eV, 3×3×3 k-points: 2.6 min on 16 virtual CPU cores (Intel(R) Xeon(R) Processor @ 2.80GHz)
VASP, LAK, core levels, Rb4CdCl6, 22 atoms, 500 eV, 3×3×3 k-points: 3.8 min on 16 virtual CPU cores (AMD EPYC)
VASP, r²SCAN, permittivity, Rb4CdCl6, 22 atoms, 450 eV, 3×3×3 k-points: 10.4 min on 16 virtual CPU cores (AMD EPYC)
VASP, r²SCAN, ground state and a hole in Cl1's 2p, Rb4CdCl6, 44 atoms, 450 eV, 2×2×2 k-points: 7.4 min on 16 virtual CPU cores (Intel(R) Xeon(R) Processor)
VASP, r²SCAN, ground state and a hole in Rb1's 3d, Rb4CdCl6, 44 atoms, 450 eV, 2×2×2 k-points: 6.7 min on 16 virtual CPU cores (AMD EPYC)
VASP, r²SCAN, ground state and a hole in Rb2's 3d, Rb4CdCl6, 44 atoms, 450 eV, 2×2×2 k-points: 10.7 min on 16 virtual CPU cores (AMD EPYC)
VASP, r²SCAN, ground state and a hole in Cd1's 3d, Rb4CdCl6, 44 atoms, 450 eV, 2×2×2 k-points: 6.7 min on 16 virtual CPU cores (AMD EPYC)
```

Further known sources of error: the form of the fit or interpolation; a numerical error that none of the above covers.

## Valence photoemission of Rb3SrCaCdCl9, polymorph F4

An X-ray ejects a valence electron from close to a nucleus, where its orbital is much as in the free atom. So the spectrum is the density of filled states, with each element's s, p, d and f parts weighted by that atomic shell's cross-section: I(E) = Σ (σ/s) × D(E), with s the share that is explained below. The weights fall at different rates as the photons harden, so two photon energies tell the orbitals apart.

The states are from r²SCAN, at a cutoff of 500 eV, on the structure that r²SCAN+rVV10 relaxed, and are repeated in LAK, a meta-GGA of another design, for an error bar. Their energies are Kohn–Sham levels, which put localised bands at too small a binding energy. Spin–orbit splitting, satellites, lifetimes and the angle of emission are left out. Spectra are broadened to 0.6 eV at half height.

A cross-section is for a whole electron, while D(E) counts only the part of each state that lies inside the atoms' spheres. So each cross-section is divided by the share of the free atom's orbital that lies inside the same sphere. That is rough where the share is small, as for a cation's empty outer shells.

Nothing bound by more than 34 eV is shown.

Orderings of polymorph F4: F4-294, P1, 60 atoms, standing for orderings with 46% of the polymorph's weight at 300 K; F4-1518, P1, 60 atoms, standing for orderings with 21% of the polymorph's weight at 300 K.

For reference, RbCaCl3, RbCdCl3, RbSr2Cl5 and Rb4CdCl6 are relaxed in the same way and put through the same calculation. They made up the lowest mixture of competing phases at 0 K in the learned potential of the structure search. DFT may favour another mixture, so a sample that split could hold other phases, with other spectra.

The cross-sections are calculated for free atoms in their ground configurations, in the Hartree–Fock–Slater model, without relativity. For each electron of a shell l they are σ = (4π²αω/3)[l R(l − 1)² + (l + 1) R(l + 1)²]/(2l + 1), with R the radial dipole integral to the continuum. Each orbital is given the cross-section of the element's outermost shell of that kind. Where the filled s or p shell beneath is in the valence too, states within 6 eV of that deep band's peak are given the deep shell's cross-section instead. A d or f part with no such shell in the valence is mostly the neighbours' tails, and gets no weight.

| Shell | Level in the free atom (eV) | Barns per electron at 1.5 keV | Barns per electron at 6 keV | Radius set for the sphere (Å) | Share inside it |
| --- | --- | --- | --- | --- | --- |
| Cl 3s | -24.7 | 1230 | 44.4 | 1.1 | 0.851 |
| Cl 3p | -12.3 | 378 | 3.89 | 1.1 | 0.719 |
| Ca 4s | -5.4 | 179 | 7.33 | 1.45 | 0.208 |
| Ca 4p | -3.1 | 40.2 | 0.508 | 1.45 | 0.0626 |
| Ca 3p | -33.8 | 1120 | 13.9 | 1.45 | 0.99 |
| Ca 3d | -5.7 | 32.7 | 0.0921 | 1.45 | 0.853 |
| Rb 5s | -4.0 | 94.8 | 5.84 | 1.45 | 0.0643 |
| Rb 4s | -35.6 | 1690 | 105 | 1.45 | 0.981 |
| Rb 5p | -2.5 | 39.7 | 1.16 | 1.45 | 0.0171 |
| Rb 4p | -20.1 | 1380 | 40.5 | 1.45 | 0.94 |
| Sr 5s | -5.0 | 171 | 10.7 | 1.45 | 0.14 |
| Sr 4s | -45.0 | 1970 | 124 | 1.45 | 0.99 |
| Sr 5p | -2.9 | 72.1 | 2.2 | 1.45 | 0.0359 |
| Sr 4p | -27.7 | 1700 | 52.2 | 1.45 | 0.968 |
| Sr 4d | -4.0 | 280 | 2.1 | 1.45 | 0.616 |
| Cd 5s | -7.7 | 368 | 25 | 1.44 | 0.48 |
| Cd 5p | -3.7 | 137 | 5.78 | 1.44 | 0.163 |
| Cd 4d | -18.3 | 2570 | 31 | 1.44 | 0.984 |
| Rb 4d | -1.8 | 39.5 | 0.28 | 1.45 | 0.128 |

### Rb3SrCaCdCl9, polymorph F4, ordering F4-294

In r²SCAN, on a 3×3×2 mesh, the highest filled level is at -0.2801 eV. The settings and the last cycles are below, and then, as a sample of VASP's projections, those of the highest filled band at the first k-point. The atoms are 36 Cl, 4 Ca, 12 Rb, 4 Sr, 4 Cd, in that order.

```
ENCUT = 500
ISMEAR = 0
SIGMA = 0.03
METAGGA = R2SCAN
LORBIT = 1
RWIGS = 1.1 1.45 1.45 1.45 1.44

       N       E                     dE             d eps       ncg     rms          rms(c)
DAV:  12    -0.756708951457E+03    0.29392E-03   -0.43383E-04  6560   0.103E-01    0.175E-01
DAV:  13    -0.756708995548E+03   -0.44091E-04   -0.50254E-04  7104   0.389E-02
   1 F= -.75670900E+03 E0= -.75670900E+03  d E =-.359483E-39

band   244 # energy   -0.33015472 # occ.  2.00000000
ion      s     py     pz     px    dxy    dyz    dz2    dxz  x2-y2  fy3x2   fxyz   fyz2    fz3   fxz2   fzx2    fx3    tot
    1  0.000  0.000  0.001  0.000  0.000  0.000  0.000  0.000  0.000  0.000  0.000  0.000  0.000  0.000  0.000  0.000  0.001
    2  0.000  0.000  0.003  0.001  0.000  0.000  0.000  0.000  0.000  0.000  0.000  0.000  0.000  0.000  0.000  0.000  0.004
    3  0.000  0.027  0.004  0.000  0.000  0.000  0.000  0.000  0.000  0.000  0.000  0.000  0.000  0.000  0.000  0.000  0.031
    4  0.000  0.000  0.046  0.018  0.000  0.000  0.000  0.000  0.000  0.000  0.000  0.000  0.000  0.000  0.000  0.000  0.064
    5  0.000  0.000  0.037  0.007  0.000  0.000  0.000  0.000  0.000  0.000  0.000  0.000  0.000  0.000  0.000  0.000  0.044
    6  0.000  0.000  0.002  0.000  0.000  0.000  0.000  0.000  0.000  0.000  0.000  0.000  0.000  0.000  0.000  0.000  0.002
    7  0.000  0.005  0.025  0.005  0.000  0.000  0.000  0.000  0.000  0.000  0.000  0.000  0.000  0.000  0.000  0.000  0.036
    8  0.000  0.000  0.000  0.002  0.000  0.000  0.000  0.000  0.000  0.000  0.000  0.000  0.000  0.000  0.000  0.000  0.003
    9  0.000  0.000  0.001  0.006  0.000  0.000  0.000  0.000  0.000  0.000  0.000  0.000  0.000  0.000  0.000  0.000  0.007
   10  0.000  0.069  0.002  0.000  0.000  0.000  0.000  0.000  0.000  0.000  0.000  0.000  0.000  0.000  0.000  0.000  0.072
   11  0.000  0.000  0.000  0.001  0.000  0.000  0.000  0.000  0.000  0.000  0.000  0.000  0.000  0.000  0.000  0.000  0.001
   12  0.000  0.000  0.000  0.000  0.000  0.000  0.000  0.000  0.000  0.000  0.000  0.000  0.000  0.000  0.000  0.000  0.000
   13  0.000  0.000  0.004  0.001  0.000  0.000  0.000  0.000  0.000  0.000  0.000  0.000  0.000  0.000  0.000  0.000  0.005
   14  0.000  0.000  0.000  0.006  0.000  0.000  0.000  0.000  0.000  0.000  0.000  0.000  0.000  0.000  0.000  0.000  0.006
   15  0.000  0.000  0.014  0.004  0.000  0.000  0.000  0.000  0.000  0.000  0.000  0.000  0.000  0.000  0.000  0.000  0.018
   16  0.000  0.005  0.004  0.062  0.000  0.000  0.000  0.000  0.000  0.000  0.000  0.000  0.000  0.000  0.000  0.000  0.071
   17  0.000  0.000  0.002  0.012  0.000  0.000  0.000  0.000  0.000  0.000  0.000  0.000  0.000  0.000  0.000  0.000  0.014
   18  0.000  0.000  0.023  0.005  0.000  0.000  0.000  0.000  0.000  0.000  0.000  0.000  0.000  0.000  0.000  0.000  0.029
   19  0.000  0.001  0.000  0.000  0.000  0.000  0.000  0.000  0.000  0.000  0.000  0.000  0.000  0.000  0.000  0.000  0.001
   20  0.000  0.002  0.001  0.000  0.000  0.000  0.000  0.000  0.000  0.000  0.000  0.000  0.000  0.000  0.000  0.000  0.002
   21  0.000  0.025  0.001  0.000  0.000  0.000  0.000  0.000  0.000  0.000  0.000  0.000  0.000  0.000  0.000  0.000  0.027
   22  0.000  0.002  0.001  0.006  0.000  0.000  0.000  0.000  0.000  0.000  0.000  0.000  0.000  0.000  0.000  0.000  0.009
   23  0.000  0.000  0.016  0.003  0.000  0.000  0.000  0.000  0.000  0.000  0.000  0.000  0.000  0.000  0.000  0.000  0.019
   24  0.000  0.000  0.002  0.000  0.000  0.000  0.000  0.000  0.000  0.000  0.000  0.000  0.000  0.000  0.000  0.000  0.002
   25  0.000  0.002  0.005  0.000  0.000  0.000  0.000  0.000  0.000  0.000  0.000  0.000  0.000  0.000  0.000  0.000  0.006
   26  0.000  0.000  0.000  0.001  0.000  0.000  0.000  0.000  0.000  0.000  0.000  0.000  0.000  0.000  0.000  0.000  0.001
   27  0.000  0.000  0.012  0.002  0.000  0.000  0.000  0.000  0.000  0.000  0.000  0.000  0.000  0.000  0.000  0.000  0.014
   28  0.000  0.006  0.001  0.000  0.000  0.000  0.000  0.000  0.000  0.000  0.000  0.000  0.000  0.000  0.000  0.000  0.007
   29  0.000  0.000  0.001  0.000  0.000  0.000  0.000  0.000  0.000  0.000  0.000  0.000  0.000  0.000  0.000  0.000  0.002
   30  0.000  0.001  0.001  0.000  0.000  0.000  0.000  0.000  0.000  0.000  0.000  0.000  0.000  0.000  0.000  0.000  0.002
   31  0.000  0.000  0.037  0.002  0.000  0.000  0.000  0.000  0.000  0.000  0.000  0.000  0.000  0.000  0.000  0.000  0.038
   32  0.000  0.000  0.004  0.005  0.000  0.000  0.000  0.000  0.000  0.000  0.000  0.000  0.000  0.000  0.000  0.000  0.009
   33  0.000  0.001  0.002  0.021  0.000  0.000  0.000  0.000  0.000  0.000  0.000  0.000  0.000  0.000  0.000  0.000  0.024
   34  0.000  0.001  0.002  0.019  0.000  0.000  0.000  0.000  0.000  0.000  0.000  0.000  0.000  0.000  0.000  0.000  0.022
   35  0.000  0.000  0.000  0.007  0.000  0.000  0.000  0.000  0.000  0.000  0.000  0.000  0.000  0.000  0.000  0.000  0.008
   36  0.000  0.000  0.010  0.000  0.000  0.000  0.000  0.000  0.000  0.000  0.000  0.000  0.000  0.000  0.000  0.000  0.010
   37  0.000  0.000  0.000  0.000  0.000  0.000  0.000  0.000  0.000  0.000  0.000  0.000  0.000  0.000  0.000  0.000  0.001
   38  0.000  0.000  0.000  0.000  0.000  0.000  0.000  0.000  0.000  0.000  0.000  0.000  0.000  0.000  0.000  0.000  0.000
   39  0.000  0.000  0.000  0.000  0.000  0.000  0.000  0.000  0.000  0.000  0.000  0.000  0.000  0.000  0.000  0.000  0.001
   40  0.000  0.000  0.000  0.000  0.000  0.000  0.000  0.000  0.000  0.000  0.000  0.000  0.000  0.000  0.000  0.000  0.001
   41  0.000  0.000  0.000  0.000  0.000  0.000  0.000  0.000  0.000  0.000  0.000  0.000  0.000  0.000  0.000  0.000  0.000
   42  0.000  0.000  0.000  0.000  0.000  0.000  0.000  0.000  0.000  0.000  0.000  0.000  0.000  0.000  0.000  0.000  0.000
   43  0.000  0.000  0.000  0.000  0.000  0.000  0.000  0.000  0.000  0.000  0.000  0.000  0.000  0.000  0.000  0.000  0.000
   44  0.000  0.000  0.000  0.000  0.000  0.000  0.000  0.000  0.000  0.000  0.000  0.000  0.000  0.000  0.000  0.000  0.000
   45  0.000  0.000  0.000  0.000  0.000  0.000  0.000  0.000  0.000  0.000  0.000  0.000  0.000  0.000  0.000  0.000  0.000
   46  0.000  0.000  0.000  0.000  0.000  0.000  0.000  0.000  0.000  0.000  0.000  0.000  0.000  0.000  0.000  0.000  0.000
   47  0.000  0.000  0.000  0.000  0.000  0.000  0.000  0.000  0.000  0.000  0.000  0.000  0.000  0.000  0.000  0.000  0.000
   48  0.000  0.000  0.000  0.000  0.000  0.000  0.000  0.000  0.000  0.000  0.000  0.000  0.000  0.000  0.000  0.000  0.000
   49  0.000  0.000  0.000  0.000  0.000  0.000  0.000  0.000  0.000  0.000  0.000  0.000  0.000  0.000  0.000  0.000  0.000
   50  0.000  0.000  0.000  0.000  0.000  0.000  0.000  0.000  0.000  0.000  0.000  0.000  0.000  0.000  0.000  0.000  0.000
   51  0.000  0.000  0.000  0.000  0.000  0.000  0.000  0.000  0.000  0.000  0.000  0.000  0.000  0.000  0.000  0.000  0.000
   52  0.000  0.000  0.000  0.000  0.000  0.000  0.000  0.000  0.000  0.000  0.000  0.000  0.000  0.000  0.000  0.000  0.000
   53  0.000  0.000  0.001  0.000  0.000  0.000  0.000  0.001  0.000  0.000  0.000  0.000  0.000  0.000  0.000  0.000  0.001
   54  0.000  0.001  0.000  0.000  0.000  0.000  0.000  0.000  0.000  0.000  0.000  0.000  0.000  0.000  0.000  0.000  0.002
   55  0.000  0.000  0.000  0.000  0.000  0.000  0.000  0.000  0.000  0.000  0.000  0.000  0.000  0.000  0.000  0.000  0.001
   56  0.000  0.001  0.000  0.000  0.000  0.000  0.000  0.000  0.000  0.000  0.000  0.000  0.000  0.000  0.000  0.000  0.002
   57  0.000  0.000  0.000  0.000  0.000  0.000  0.016  0.001  0.007  0.000  0.000  0.000  0.000  0.000  0.000  0.000  0.024
   58  0.000  0.000  0.000  0.000  0.000  0.000  0.007  0.000  0.010  0.000  0.000  0.000  0.000  0.000  0.000  0.000  0.018
   59  0.000  0.000  0.000  0.000  0.000  0.000  0.003  0.001  0.000  0.000  0.000  0.000  0.000  0.000  0.000  0.000  0.004
   60  0.000  0.000  0.000  0.000  0.000  0.000  0.006  0.001  0.001  0.000  0.000  0.000  0.000  0.000  0.000  0.000  0.008
tot    0.002  0.153  0.265  0.199  0.000  0.000  0.032  0.005  0.019  0.000  0.000  0.000  0.001  0.000  0.000  0.000  0.676
```

In LAK, on a 3×3×2 mesh, the highest filled level is at -0.3486 eV. The settings and the last cycles are below, and then, as a sample of VASP's projections, those of the highest filled band at the first k-point. The atoms are 36 Cl, 4 Ca, 12 Rb, 4 Sr, 4 Cd, in that order.

```
ENCUT = 500
ISMEAR = 0
SIGMA = 0.03
METAGGA = LAK
LORBIT = 1
RWIGS = 1.1 1.45 1.45 1.45 1.44

       N       E                     dE             d eps       ncg     rms          rms(c)
DAV:  12     0.260124848932E+03    0.37853E-04   -0.88601E-04  5312   0.683E-02    0.177E-01
DAV:  13     0.260124896786E+03    0.47853E-04   -0.24664E-04  5120   0.566E-02
   1 F= 0.26012490E+03 E0= 0.26012490E+03  d E =-.772330E-32

band   244 # energy   -0.39048130 # occ.  2.00000000
ion      s     py     pz     px    dxy    dyz    dz2    dxz  x2-y2  fy3x2   fxyz   fyz2    fz3   fxz2   fzx2    fx3    tot
    1  0.000  0.000  0.000  0.000  0.000  0.000  0.000  0.000  0.000  0.000  0.000  0.000  0.000  0.000  0.000  0.000  0.000
    2  0.000  0.000  0.002  0.003  0.000  0.000  0.000  0.000  0.000  0.000  0.000  0.000  0.000  0.000  0.000  0.000  0.005
    3  0.000  0.015  0.004  0.000  0.000  0.000  0.000  0.000  0.000  0.000  0.000  0.000  0.000  0.000  0.000  0.000  0.018
    4  0.000  0.000  0.028  0.013  0.000  0.000  0.000  0.000  0.000  0.000  0.000  0.000  0.000  0.000  0.000  0.000  0.041
    5  0.000  0.000  0.025  0.004  0.000  0.000  0.000  0.000  0.000  0.000  0.000  0.000  0.000  0.000  0.000  0.000  0.029
    6  0.000  0.000  0.001  0.000  0.000  0.000  0.000  0.000  0.000  0.000  0.000  0.000  0.000  0.000  0.000  0.000  0.002
    7  0.000  0.004  0.013  0.002  0.000  0.000  0.000  0.000  0.000  0.000  0.000  0.000  0.000  0.000  0.000  0.000  0.020
    8  0.000  0.000  0.001  0.001  0.000  0.000  0.000  0.000  0.000  0.000  0.000  0.000  0.000  0.000  0.000  0.000  0.001
    9  0.000  0.000  0.001  0.005  0.000  0.000  0.000  0.000  0.000  0.000  0.000  0.000  0.000  0.000  0.000  0.000  0.005
   10  0.000  0.040  0.001  0.000  0.000  0.000  0.000  0.000  0.000  0.000  0.000  0.000  0.000  0.000  0.000  0.000  0.042
   11  0.000  0.000  0.000  0.001  0.000  0.000  0.000  0.000  0.000  0.000  0.000  0.000  0.000  0.000  0.000  0.000  0.001
   12  0.000  0.000  0.000  0.000  0.000  0.000  0.000  0.000  0.000  0.000  0.000  0.000  0.000  0.000  0.000  0.000  0.000
   13  0.000  0.000  0.016  0.005  0.000  0.000  0.000  0.000  0.000  0.000  0.000  0.000  0.000  0.000  0.000  0.000  0.021
   14  0.000  0.000  0.000  0.011  0.000  0.000  0.000  0.000  0.000  0.000  0.000  0.000  0.000  0.000  0.000  0.000  0.011
   15  0.000  0.000  0.010  0.000  0.000  0.000  0.000  0.000  0.000  0.000  0.000  0.000  0.000  0.000  0.000  0.000  0.010
   16  0.000  0.003  0.000  0.082  0.000  0.000  0.000  0.000  0.000  0.000  0.000  0.000  0.000  0.000  0.000  0.000  0.085
   17  0.000  0.000  0.003  0.024  0.000  0.000  0.000  0.000  0.000  0.000  0.000  0.000  0.000  0.000  0.000  0.000  0.026
   18  0.000  0.000  0.040  0.008  0.000  0.000  0.000  0.000  0.000  0.000  0.000  0.000  0.000  0.000  0.000  0.000  0.049
   19  0.000  0.000  0.000  0.001  0.000  0.000  0.000  0.000  0.000  0.000  0.000  0.000  0.000  0.000  0.000  0.000  0.001
   20  0.000  0.001  0.001  0.000  0.000  0.000  0.000  0.000  0.000  0.000  0.000  0.000  0.000  0.000  0.000  0.000  0.002
   21  0.000  0.015  0.001  0.001  0.000  0.000  0.000  0.000  0.000  0.000  0.000  0.000  0.000  0.000  0.000  0.000  0.017
   22  0.000  0.001  0.001  0.003  0.000  0.000  0.000  0.000  0.000  0.000  0.000  0.000  0.000  0.000  0.000  0.000  0.004
   23  0.000  0.000  0.010  0.001  0.000  0.000  0.000  0.000  0.000  0.000  0.000  0.000  0.000  0.000  0.000  0.000  0.011
   24  0.000  0.000  0.001  0.000  0.000  0.000  0.000  0.000  0.000  0.000  0.000  0.000  0.000  0.000  0.000  0.000  0.001
   25  0.000  0.001  0.003  0.000  0.000  0.000  0.000  0.000  0.000  0.000  0.000  0.000  0.000  0.000  0.000  0.000  0.004
   26  0.000  0.000  0.000  0.001  0.000  0.000  0.000  0.000  0.000  0.000  0.000  0.000  0.000  0.000  0.000  0.000  0.001
   27  0.000  0.000  0.006  0.001  0.000  0.000  0.000  0.000  0.000  0.000  0.000  0.000  0.000  0.000  0.000  0.000  0.007
   28  0.000  0.003  0.002  0.000  0.000  0.000  0.000  0.000  0.000  0.000  0.000  0.000  0.000  0.000  0.000  0.000  0.005
   29  0.000  0.000  0.002  0.000  0.000  0.000  0.000  0.000  0.000  0.000  0.000  0.000  0.000  0.000  0.000  0.000  0.002
   30  0.000  0.000  0.001  0.000  0.000  0.000  0.000  0.000  0.000  0.000  0.000  0.000  0.000  0.000  0.000  0.000  0.002
   31  0.000  0.000  0.049  0.006  0.000  0.000  0.000  0.000  0.000  0.000  0.000  0.000  0.000  0.000  0.000  0.000  0.055
   32  0.000  0.000  0.013  0.010  0.000  0.000  0.000  0.000  0.000  0.000  0.000  0.000  0.000  0.000  0.000  0.000  0.023
   33  0.000  0.000  0.004  0.039  0.000  0.000  0.000  0.000  0.000  0.000  0.000  0.000  0.000  0.000  0.000  0.000  0.044
   34  0.000  0.000  0.004  0.035  0.000  0.000  0.000  0.000  0.000  0.000  0.000  0.000  0.000  0.000  0.000  0.000  0.039
   35  0.000  0.000  0.002  0.026  0.000  0.000  0.000  0.000  0.000  0.000  0.000  0.000  0.000  0.000  0.000  0.000  0.029
   36  0.000  0.000  0.006  0.001  0.000  0.000  0.000  0.000  0.000  0.000  0.000  0.000  0.000  0.000  0.000  0.000  0.007
   37  0.000  0.000  0.000  0.000  0.000  0.000  0.000  0.000  0.000  0.000  0.000  0.000  0.000  0.000  0.000  0.000  0.001
   38  0.000  0.000  0.000  0.000  0.000  0.000  0.000  0.000  0.000  0.000  0.000  0.000  0.000  0.000  0.000  0.000  0.000
   39  0.000  0.000  0.000  0.000  0.000  0.000  0.000  0.000  0.000  0.000  0.000  0.000  0.000  0.000  0.000  0.000  0.001
   40  0.000  0.000  0.000  0.000  0.000  0.000  0.000  0.000  0.000  0.000  0.000  0.000  0.000  0.000  0.000  0.000  0.001
   41  0.000  0.000  0.000  0.000  0.000  0.000  0.000  0.000  0.000  0.000  0.000  0.000  0.000  0.000  0.000  0.000  0.000
   42  0.000  0.000  0.000  0.000  0.000  0.000  0.000  0.000  0.000  0.000  0.000  0.000  0.000  0.000  0.000  0.000  0.000
   43  0.000  0.000  0.000  0.000  0.000  0.000  0.000  0.000  0.000  0.000  0.000  0.000  0.000  0.000  0.000  0.000  0.000
   44  0.000  0.000  0.000  0.000  0.000  0.000  0.000  0.000  0.000  0.000  0.000  0.000  0.000  0.000  0.000  0.000  0.000
   45  0.000  0.000  0.000  0.000  0.000  0.000  0.000  0.000  0.000  0.000  0.000  0.000  0.000  0.000  0.000  0.000  0.000
   46  0.000  0.000  0.000  0.000  0.000  0.000  0.000  0.000  0.000  0.000  0.000  0.000  0.000  0.000  0.000  0.000  0.000
   47  0.000  0.000  0.000  0.000  0.000  0.000  0.000  0.000  0.000  0.000  0.000  0.000  0.000  0.000  0.000  0.000  0.000
   48  0.000  0.000  0.000  0.000  0.000  0.000  0.000  0.000  0.000  0.000  0.000  0.000  0.000  0.000  0.000  0.000  0.000
   49  0.000  0.000  0.000  0.000  0.000  0.000  0.000  0.000  0.000  0.000  0.000  0.000  0.000  0.000  0.000  0.000  0.000
   50  0.000  0.000  0.000  0.000  0.000  0.000  0.000  0.000  0.000  0.000  0.000  0.000  0.000  0.000  0.000  0.000  0.000
   51  0.000  0.000  0.000  0.000  0.000  0.000  0.000  0.000  0.000  0.000  0.000  0.000  0.000  0.000  0.000  0.000  0.000
   52  0.000  0.000  0.000  0.000  0.000  0.000  0.000  0.000  0.000  0.000  0.000  0.000  0.000  0.000  0.000  0.000  0.000
   53  0.000  0.000  0.000  0.000  0.000  0.000  0.000  0.000  0.000  0.000  0.000  0.000  0.000  0.000  0.000  0.000  0.001
   54  0.000  0.000  0.000  0.000  0.000  0.000  0.000  0.000  0.000  0.000  0.000  0.000  0.000  0.000  0.000  0.000  0.001
   55  0.000  0.000  0.000  0.000  0.000  0.000  0.000  0.000  0.000  0.000  0.000  0.000  0.000  0.000  0.000  0.000  0.001
   56  0.000  0.001  0.001  0.000  0.000  0.000  0.000  0.000  0.000  0.000  0.000  0.000  0.000  0.000  0.000  0.000  0.002
   57  0.000  0.000  0.000  0.000  0.000  0.000  0.009  0.001  0.004  0.000  0.000  0.000  0.000  0.000  0.000  0.000  0.014
   58  0.000  0.000  0.000  0.000  0.000  0.000  0.003  0.000  0.007  0.000  0.000  0.000  0.000  0.000  0.000  0.000  0.011
   59  0.000  0.000  0.000  0.000  0.000  0.000  0.001  0.000  0.000  0.000  0.000  0.000  0.000  0.000  0.000  0.000  0.002
   60  0.000  0.000  0.000  0.000  0.000  0.000  0.003  0.001  0.000  0.000  0.000  0.000  0.000  0.000  0.000  0.000  0.005
tot    0.001  0.089  0.253  0.288  0.000  0.000  0.017  0.003  0.012  0.000  0.000  0.000  0.001  0.001  0.000  0.000  0.665
```

The filled states of r²SCAN, per eV and atom, summed from VASP's projections with a Gaussian of standard deviation 0.15 eV, and the two spectra in barns per eV and atom, are below. Rows with next to no filled states are left out.

| Binding energy (eV) | Cl s | Cl p | Ca s | Ca p | Ca d | Rb s | Rb p | Sr s | Sr p | Sr d | Cd s | Cd p | Cd d | At 1.5 keV | At 6 keV |
| --- | --- | --- | --- | --- | --- | --- | --- | --- | --- | --- | --- | --- | --- | --- | --- |
| -0.4 | 0.000 | 0.003 | 0.000 | 0.000 | 0.000 | 0.000 | 0.000 | 0.000 | 0.000 | 0.000 | 0.000 | 0.000 | 0.000 | 43.7 | 0.484 |
| -0.2 | 0.000 | 0.091 | 0.000 | 0.000 | 0.000 | 0.000 | 0.000 | 0.000 | 0.000 | 0.000 | 0.000 | 0.000 | 0.005 | 171 | 1.88 |
| 0.0 | 0.000 | 0.613 | 0.000 | 0.001 | 0.001 | 0.000 | 0.002 | 0.000 | 0.002 | 0.001 | 0.000 | 0.001 | 0.023 | 411 | 4.54 |
| 0.2 | 0.001 | 1.318 | 0.000 | 0.002 | 0.003 | 0.000 | 0.005 | 0.000 | 0.003 | 0.003 | 0.000 | 0.001 | 0.029 | 653 | 7.22 |
| 0.4 | 0.001 | 1.426 | 0.000 | 0.002 | 0.004 | 0.000 | 0.007 | 0.000 | 0.003 | 0.004 | 0.000 | 0.002 | 0.022 | 750 | 8.38 |
| 0.6 | 0.002 | 1.204 | 0.000 | 0.002 | 0.006 | 0.000 | 0.008 | 0.001 | 0.003 | 0.005 | 0.000 | 0.002 | 0.018 | 709 | 8.05 |
| 0.8 | 0.002 | 0.986 | 0.000 | 0.002 | 0.007 | 0.001 | 0.009 | 0.001 | 0.003 | 0.005 | 0.001 | 0.002 | 0.016 | 630 | 7.35 |
| 1.0 | 0.002 | 0.892 | 0.000 | 0.004 | 0.010 | 0.001 | 0.011 | 0.000 | 0.005 | 0.005 | 0.001 | 0.002 | 0.015 | 581 | 6.97 |
| 1.2 | 0.002 | 0.943 | 0.001 | 0.008 | 0.017 | 0.002 | 0.010 | 0.001 | 0.007 | 0.009 | 0.001 | 0.003 | 0.013 | 549 | 6.73 |
| 1.4 | 0.001 | 0.833 | 0.001 | 0.009 | 0.017 | 0.002 | 0.008 | 0.001 | 0.006 | 0.010 | 0.001 | 0.005 | 0.011 | 479 | 6.01 |
| 1.6 | 0.001 | 0.549 | 0.002 | 0.006 | 0.010 | 0.001 | 0.004 | 0.002 | 0.004 | 0.007 | 0.001 | 0.011 | 0.006 | 372 | 4.87 |
| 1.8 | 0.001 | 0.392 | 0.004 | 0.004 | 0.005 | 0.000 | 0.002 | 0.002 | 0.003 | 0.004 | 0.001 | 0.018 | 0.003 | 279 | 3.89 |
| 2.0 | 0.001 | 0.359 | 0.007 | 0.002 | 0.002 | 0.000 | 0.001 | 0.003 | 0.002 | 0.003 | 0.001 | 0.021 | 0.002 | 207 | 3.07 |
| 2.2 | 0.001 | 0.204 | 0.006 | 0.001 | 0.001 | 0.000 | 0.001 | 0.002 | 0.001 | 0.002 | 0.000 | 0.012 | 0.001 | 131 | 2.02 |
| 2.4 | 0.000 | 0.038 | 0.001 | 0.000 | 0.000 | 0.000 | 0.000 | 0.000 | 0.000 | 0.000 | 0.000 | 0.002 | 0.000 | 63.4 | 1.06 |
| 2.6 | 0.000 | 0.018 | 0.000 | 0.000 | 0.000 | 0.000 | 0.000 | 0.000 | 0.000 | 0.000 | 0.005 | 0.000 | 0.000 | 36 | 0.81 |
| 2.8 | 0.002 | 0.052 | 0.000 | 0.000 | 0.000 | 0.000 | 0.000 | 0.000 | 0.001 | 0.001 | 0.015 | 0.001 | 0.001 | 41.1 | 1.12 |
| 3.0 | 0.002 | 0.061 | 0.000 | 0.000 | 0.000 | 0.000 | 0.000 | 0.000 | 0.001 | 0.001 | 0.020 | 0.001 | 0.001 | 50.8 | 1.47 |
| 3.2 | 0.002 | 0.062 | 0.000 | 0.000 | 0.000 | 0.000 | 0.000 | 0.000 | 0.000 | 0.000 | 0.023 | 0.001 | 0.001 | 52.4 | 1.57 |
| 3.4 | 0.002 | 0.059 | 0.000 | 0.000 | 0.000 | 0.000 | 0.000 | 0.000 | 0.000 | 0.000 | 0.023 | 0.000 | 0.001 | 42.9 | 1.31 |
| 3.6 | 0.001 | 0.020 | 0.000 | 0.000 | 0.000 | 0.000 | 0.000 | 0.000 | 0.000 | 0.000 | 0.008 | 0.000 | 0.000 | 24.5 | 0.761 |
| 3.8 | 0.000 | 0.002 | 0.000 | 0.000 | 0.000 | 0.000 | 0.000 | 0.000 | 0.000 | 0.000 | 0.001 | 0.000 | 0.000 | 8.72 | 0.272 |
| 5.6 | 0.000 | 0.000 | 0.000 | 0.000 | 0.000 | 0.000 | 0.000 | 0.000 | 0.000 | 0.000 | 0.000 | 0.000 | 0.009 | 313 | 3.8 |
| 5.8 | 0.000 | 0.002 | 0.000 | 0.000 | 0.000 | 0.000 | 0.000 | 0.000 | 0.000 | 0.000 | 0.000 | 0.000 | 0.205 | 1050 | 12.8 |
| 6.0 | 0.004 | 0.014 | 0.000 | 0.000 | 0.000 | 0.000 | 0.001 | 0.000 | 0.000 | 0.000 | 0.000 | 0.000 | 1.014 | 2010 | 24.4 |
| 6.2 | 0.008 | 0.028 | 0.000 | 0.000 | 0.000 | 0.000 | 0.001 | 0.000 | 0.000 | 0.000 | 0.000 | 0.000 | 1.213 | 2250 | 27.3 |
| 6.4 | 0.005 | 0.020 | 0.000 | 0.000 | 0.000 | 0.000 | 0.000 | 0.000 | 0.000 | 0.000 | 0.000 | 0.000 | 0.498 | 1500 | 18.3 |
| 6.6 | 0.001 | 0.005 | 0.000 | 0.000 | 0.000 | 0.000 | 0.000 | 0.000 | 0.000 | 0.000 | 0.000 | 0.000 | 0.096 | 624 | 7.61 |
| 6.8 | 0.000 | 0.000 | 0.000 | 0.000 | 0.000 | 0.000 | 0.000 | 0.000 | 0.000 | 0.000 | 0.000 | 0.000 | 0.007 | 164 | 2 |
| 8.0 | 0.000 | 0.000 | 0.000 | 0.000 | 0.000 | 0.000 | 0.032 | 0.000 | 0.000 | 0.000 | 0.000 | 0.000 | 0.000 | 471 | 13.9 |
| 8.2 | 0.003 | 0.001 | 0.000 | 0.000 | 0.000 | 0.000 | 0.635 | 0.000 | 0.000 | 0.000 | 0.000 | 0.000 | 0.000 | 1400 | 41.3 |
| 8.4 | 0.008 | 0.004 | 0.000 | 0.000 | 0.000 | 0.000 | 2.446 | 0.000 | 0.000 | 0.000 | 0.000 | 0.000 | 0.000 | 2290 | 67.4 |
| 8.6 | 0.005 | 0.003 | 0.000 | 0.000 | 0.000 | 0.000 | 1.821 | 0.000 | 0.000 | 0.000 | 0.000 | 0.000 | 0.000 | 2060 | 60.5 |
| 8.8 | 0.001 | 0.000 | 0.000 | 0.000 | 0.000 | 0.000 | 0.263 | 0.000 | 0.000 | 0.000 | 0.000 | 0.000 | 0.000 | 1010 | 29.9 |
| 9.0 | 0.000 | 0.000 | 0.000 | 0.000 | 0.000 | 0.000 | 0.007 | 0.000 | 0.000 | 0.000 | 0.000 | 0.000 | 0.000 | 275 | 8.09 |
| 12.4 | 0.015 | 0.000 | 0.000 | 0.000 | 0.000 | 0.000 | 0.000 | 0.000 | 0.003 | 0.000 | 0.000 | 0.000 | 0.000 | 180 | 6.3 |
| 12.6 | 0.198 | 0.000 | 0.000 | 0.001 | 0.000 | 0.000 | 0.000 | 0.000 | 0.035 | 0.000 | 0.000 | 0.000 | 0.001 | 571 | 20 |
| 12.8 | 0.732 | 0.000 | 0.000 | 0.005 | 0.001 | 0.000 | 0.001 | 0.000 | 0.095 | 0.000 | 0.000 | 0.001 | 0.003 | 1170 | 41.2 |
| 13.0 | 1.274 | 0.000 | 0.001 | 0.008 | 0.002 | 0.000 | 0.002 | 0.000 | 0.077 | 0.001 | 0.001 | 0.003 | 0.007 | 1610 | 57 |
| 13.2 | 1.248 | 0.000 | 0.001 | 0.005 | 0.001 | 0.000 | 0.003 | 0.001 | 0.026 | 0.001 | 0.002 | 0.003 | 0.007 | 1520 | 54.2 |
| 13.4 | 0.609 | 0.000 | 0.001 | 0.001 | 0.000 | 0.000 | 0.002 | 0.001 | 0.007 | 0.000 | 0.004 | 0.001 | 0.003 | 991 | 35.4 |
| 13.6 | 0.157 | 0.000 | 0.000 | 0.000 | 0.000 | 0.000 | 0.000 | 0.000 | 0.002 | 0.000 | 0.002 | 0.000 | 0.000 | 439 | 15.7 |
| 13.8 | 0.015 | 0.000 | 0.000 | 0.000 | 0.000 | 0.000 | 0.000 | 0.000 | 0.000 | 0.000 | 0.000 | 0.000 | 0.000 | 130 | 4.68 |
| 14.4 | 0.000 | 0.000 | 0.000 | 0.000 | 0.000 | 0.000 | 0.000 | 0.000 | 0.002 | 0.000 | 0.000 | 0.000 | 0.000 | 92.9 | 2.89 |
| 14.6 | 0.006 | 0.000 | 0.000 | 0.000 | 0.000 | 0.000 | 0.000 | 0.000 | 0.062 | 0.000 | 0.000 | 0.000 | 0.000 | 361 | 11.2 |
| 14.8 | 0.051 | 0.002 | 0.000 | 0.000 | 0.000 | 0.000 | 0.000 | 0.000 | 0.487 | 0.000 | 0.000 | 0.000 | 0.000 | 774 | 24 |
| 15.0 | 0.085 | 0.003 | 0.000 | 0.000 | 0.000 | 0.000 | 0.000 | 0.000 | 0.765 | 0.000 | 0.000 | 0.000 | 0.000 | 917 | 28.5 |
| 15.2 | 0.028 | 0.001 | 0.000 | 0.000 | 0.000 | 0.000 | 0.000 | 0.000 | 0.242 | 0.000 | 0.000 | 0.000 | 0.000 | 600 | 18.6 |
| 15.4 | 0.002 | 0.000 | 0.000 | 0.000 | 0.000 | 0.000 | 0.000 | 0.000 | 0.015 | 0.000 | 0.000 | 0.000 | 0.000 | 217 | 6.74 |
| 19.2 | 0.000 | 0.000 | 0.000 | 0.008 | 0.000 | 0.000 | 0.000 | 0.000 | 0.000 | 0.000 | 0.000 | 0.000 | 0.000 | 118 | 1.49 |
| 19.4 | 0.001 | 0.000 | 0.000 | 0.193 | 0.000 | 0.000 | 0.000 | 0.000 | 0.000 | 0.000 | 0.000 | 0.000 | 0.000 | 371 | 4.66 |
| 19.6 | 0.004 | 0.001 | 0.000 | 0.853 | 0.000 | 0.000 | 0.000 | 0.000 | 0.000 | 0.000 | 0.000 | 0.000 | 0.000 | 635 | 7.99 |
| 19.8 | 0.004 | 0.001 | 0.000 | 0.719 | 0.000 | 0.000 | 0.000 | 0.000 | 0.000 | 0.000 | 0.000 | 0.000 | 0.000 | 597 | 7.51 |
| 20.0 | 0.001 | 0.000 | 0.000 | 0.114 | 0.000 | 0.000 | 0.000 | 0.000 | 0.000 | 0.000 | 0.000 | 0.000 | 0.000 | 307 | 3.87 |
| 20.2 | 0.000 | 0.000 | 0.000 | 0.003 | 0.000 | 0.000 | 0.000 | 0.000 | 0.000 | 0.000 | 0.000 | 0.000 | 0.000 | 86.5 | 1.09 |
| 24.4 | 0.000 | 0.000 | 0.000 | 0.000 | 0.000 | 0.002 | 0.000 | 0.000 | 0.000 | 0.000 | 0.000 | 0.000 | 0.000 | 115 | 7.17 |
| 24.6 | 0.000 | 0.000 | 0.000 | 0.000 | 0.000 | 0.091 | 0.000 | 0.000 | 0.000 | 0.000 | 0.000 | 0.000 | 0.000 | 431 | 26.7 |
| 24.8 | 0.000 | 0.000 | 0.000 | 0.000 | 0.000 | 0.670 | 0.000 | 0.000 | 0.000 | 0.000 | 0.000 | 0.000 | 0.000 | 873 | 54.2 |
| 25.0 | 0.000 | 0.000 | 0.000 | 0.000 | 0.000 | 0.879 | 0.000 | 0.000 | 0.000 | 0.000 | 0.000 | 0.000 | 0.000 | 961 | 59.7 |
| 25.2 | 0.000 | 0.000 | 0.000 | 0.000 | 0.000 | 0.206 | 0.000 | 0.000 | 0.000 | 0.000 | 0.000 | 0.000 | 0.000 | 575 | 35.7 |
| 25.4 | 0.000 | 0.000 | 0.000 | 0.000 | 0.000 | 0.009 | 0.000 | 0.000 | 0.000 | 0.000 | 0.000 | 0.000 | 0.000 | 187 | 11.6 |
| 32.8 | 0.000 | 0.000 | 0.000 | 0.000 | 0.000 | 0.000 | 0.000 | 0.003 | 0.000 | 0.000 | 0.000 | 0.000 | 0.000 | 74.2 | 4.66 |
| 33.0 | 0.000 | 0.000 | 0.000 | 0.000 | 0.000 | 0.000 | 0.000 | 0.072 | 0.000 | 0.000 | 0.000 | 0.000 | 0.000 | 226 | 14.2 |
| 33.2 | 0.000 | 0.000 | 0.000 | 0.000 | 0.000 | 0.000 | 0.000 | 0.297 | 0.000 | 0.000 | 0.000 | 0.000 | 0.000 | 375 | 23.5 |
| 33.4 | 0.000 | 0.000 | 0.000 | 0.000 | 0.000 | 0.000 | 0.000 | 0.223 | 0.000 | 0.000 | 0.000 | 0.000 | 0.000 | 339 | 21.3 |
| 33.6 | 0.000 | 0.000 | 0.000 | 0.000 | 0.000 | 0.000 | 0.000 | 0.030 | 0.000 | 0.000 | 0.000 | 0.000 | 0.000 | 167 | 10.5 |
| 33.8 | 0.000 | 0.000 | 0.000 | 0.000 | 0.000 | 0.000 | 0.000 | 0.001 | 0.000 | 0.000 | 0.000 | 0.000 | 0.000 | 44.7 | 2.81 |

The peaks at 1.5 keV are below. A peak's place in LAK is the energy that has the same share of the electrons above it.

| Phase | Binding energy (eV) | In LAK (eV) | Height (b/eV per atom) | Made of |
| --- | --- | --- | --- | --- |
| F4-294 | 0.4 ± <0.1 | 0.4 | 750 | Cl p 88% |
| F4-294 | 6.1 ± <0.1 | 6.1 | 2270 | Cd d 99% |
| F4-294 | 8.5 ± <0.1 | 8.5 | 2340 | Rb p 100% |
| F4-294 | 13.1 ± 0.2 | 13.3 | 1640 | Cl s 93% |
| F4-294 | 15.0 ± 0.1 | 15.1 | 917 | Sr p 92% |
| F4-294 | 19.7 ± 0.1 | 19.8 | 664 | Ca p 99% |
| F4-294 | 24.9 ± <0.1 | 24.9 | 988 | Rb s 100% |
| F4-294 | 33.3 ± 0.2 | 33.5 | 385 | Sr s 100% |

### Rb3SrCaCdCl9, polymorph F4, ordering F4-1518

In r²SCAN, on a 3×3×2 mesh, the highest filled level is at -0.2160 eV. The settings and the last cycles are below, and then, as a sample of VASP's projections, those of the highest filled band at the first k-point. The atoms are 36 Cl, 4 Ca, 12 Rb, 4 Sr, 4 Cd, in that order.

```
ENCUT = 500
ISMEAR = 0
SIGMA = 0.03
METAGGA = R2SCAN
LORBIT = 1
RWIGS = 1.1 1.45 1.45 1.45 1.44

       N       E                     dE             d eps       ncg     rms          rms(c)
DAV:  14    -0.756668720642E+03    0.64296E-04   -0.37853E-04  6448   0.537E-02    0.211E-01
DAV:  15    -0.756668739997E+03   -0.19355E-04   -0.25278E-04  6072   0.404E-02
   1 F= -.75666874E+03 E0= -.75666874E+03  d E =-.229050E-25

band   244 # energy   -0.21599385 # occ.  2.00000000
ion      s     py     pz     px    dxy    dyz    dz2    dxz  x2-y2  fy3x2   fxyz   fyz2    fz3   fxz2   fzx2    fx3    tot
    1  0.000  0.000  0.000  0.000  0.000  0.000  0.000  0.000  0.000  0.000  0.000  0.000  0.000  0.000  0.000  0.000  0.000
    2  0.000  0.000  0.000  0.000  0.000  0.000  0.000  0.000  0.000  0.000  0.000  0.000  0.000  0.000  0.000  0.000  0.001
    3  0.000  0.001  0.002  0.000  0.000  0.000  0.000  0.000  0.000  0.000  0.000  0.000  0.000  0.000  0.000  0.000  0.004
    4  0.000  0.000  0.022  0.018  0.000  0.000  0.000  0.000  0.000  0.000  0.000  0.000  0.000  0.000  0.000  0.000  0.040
    5  0.000  0.000  0.137  0.000  0.000  0.000  0.000  0.000  0.000  0.000  0.000  0.000  0.000  0.000  0.000  0.000  0.138
    6  0.000  0.000  0.044  0.002  0.000  0.000  0.000  0.000  0.000  0.000  0.000  0.000  0.000  0.000  0.000  0.000  0.047
    7  0.000  0.000  0.019  0.022  0.000  0.000  0.000  0.000  0.000  0.000  0.000  0.000  0.000  0.000  0.000  0.000  0.041
    8  0.000  0.002  0.138  0.000  0.000  0.000  0.000  0.000  0.000  0.000  0.000  0.000  0.000  0.000  0.000  0.000  0.141
    9  0.000  0.000  0.015  0.000  0.000  0.000  0.000  0.000  0.000  0.000  0.000  0.000  0.000  0.000  0.000  0.000  0.015
   10  0.000  0.002  0.001  0.000  0.000  0.000  0.000  0.000  0.000  0.000  0.000  0.000  0.000  0.000  0.000  0.000  0.003
   11  0.000  0.000  0.000  0.000  0.000  0.000  0.000  0.000  0.000  0.000  0.000  0.000  0.000  0.000  0.000  0.000  0.000
   12  0.000  0.001  0.000  0.003  0.000  0.000  0.000  0.000  0.000  0.000  0.000  0.000  0.000  0.000  0.000  0.000  0.004
   13  0.000  0.000  0.000  0.000  0.000  0.000  0.000  0.000  0.000  0.000  0.000  0.000  0.000  0.000  0.000  0.000  0.000
   14  0.000  0.000  0.000  0.000  0.000  0.000  0.000  0.000  0.000  0.000  0.000  0.000  0.000  0.000  0.000  0.000  0.000
   15  0.000  0.000  0.000  0.000  0.000  0.000  0.000  0.000  0.000  0.000  0.000  0.000  0.000  0.000  0.000  0.000  0.000
   16  0.000  0.000  0.000  0.000  0.000  0.000  0.000  0.000  0.000  0.000  0.000  0.000  0.000  0.000  0.000  0.000  0.000
   17  0.000  0.000  0.000  0.000  0.000  0.000  0.000  0.000  0.000  0.000  0.000  0.000  0.000  0.000  0.000  0.000  0.000
   18  0.000  0.000  0.000  0.006  0.000  0.000  0.000  0.000  0.000  0.000  0.000  0.000  0.000  0.000  0.000  0.000  0.007
   19  0.000  0.000  0.000  0.001  0.000  0.000  0.000  0.000  0.000  0.000  0.000  0.000  0.000  0.000  0.000  0.000  0.001
   20  0.000  0.000  0.000  0.000  0.000  0.000  0.000  0.000  0.000  0.000  0.000  0.000  0.000  0.000  0.000  0.000  0.001
   21  0.000  0.003  0.000  0.000  0.000  0.000  0.000  0.000  0.000  0.000  0.000  0.000  0.000  0.000  0.000  0.000  0.003
   22  0.000  0.000  0.016  0.000  0.000  0.000  0.000  0.000  0.000  0.000  0.000  0.000  0.000  0.000  0.000  0.000  0.016
   23  0.000  0.000  0.052  0.001  0.000  0.000  0.000  0.000  0.000  0.000  0.000  0.000  0.000  0.000  0.000  0.000  0.053
   24  0.000  0.001  0.028  0.004  0.000  0.000  0.000  0.000  0.000  0.000  0.000  0.000  0.000  0.000  0.000  0.000  0.034
   25  0.000  0.000  0.016  0.008  0.000  0.000  0.000  0.000  0.000  0.000  0.000  0.000  0.000  0.000  0.000  0.000  0.023
   26  0.000  0.000  0.036  0.001  0.000  0.000  0.000  0.000  0.000  0.000  0.000  0.000  0.000  0.000  0.000  0.000  0.037
   27  0.000  0.000  0.015  0.002  0.000  0.000  0.000  0.000  0.000  0.000  0.000  0.000  0.000  0.000  0.000  0.000  0.018
   28  0.000  0.002  0.000  0.002  0.000  0.000  0.000  0.000  0.000  0.000  0.000  0.000  0.000  0.000  0.000  0.000  0.004
   29  0.000  0.000  0.000  0.000  0.000  0.000  0.000  0.000  0.000  0.000  0.000  0.000  0.000  0.000  0.000  0.000  0.000
   30  0.000  0.000  0.001  0.002  0.000  0.000  0.000  0.000  0.000  0.000  0.000  0.000  0.000  0.000  0.000  0.000  0.003
   31  0.000  0.001  0.000  0.000  0.000  0.000  0.000  0.000  0.000  0.000  0.000  0.000  0.000  0.000  0.000  0.000  0.001
   32  0.000  0.000  0.000  0.000  0.000  0.000  0.000  0.000  0.000  0.000  0.000  0.000  0.000  0.000  0.000  0.000  0.000
   33  0.000  0.000  0.001  0.000  0.000  0.000  0.000  0.000  0.000  0.000  0.000  0.000  0.000  0.000  0.000  0.000  0.002
   34  0.000  0.000  0.000  0.000  0.000  0.000  0.000  0.000  0.000  0.000  0.000  0.000  0.000  0.000  0.000  0.000  0.000
   35  0.000  0.000  0.000  0.000  0.000  0.000  0.000  0.000  0.000  0.000  0.000  0.000  0.000  0.000  0.000  0.000  0.000
   36  0.000  0.000  0.000  0.004  0.000  0.000  0.000  0.000  0.000  0.000  0.000  0.000  0.000  0.000  0.000  0.000  0.004
   37  0.000  0.000  0.000  0.000  0.000  0.000  0.000  0.000  0.000  0.000  0.000  0.000  0.000  0.001  0.000  0.000  0.002
   38  0.000  0.000  0.000  0.000  0.000  0.000  0.000  0.000  0.000  0.000  0.000  0.000  0.000  0.000  0.000  0.000  0.001
   39  0.000  0.000  0.000  0.000  0.000  0.000  0.000  0.000  0.000  0.000  0.000  0.000  0.000  0.000  0.000  0.000  0.000
   40  0.000  0.000  0.000  0.000  0.000  0.000  0.000  0.000  0.000  0.000  0.000  0.000  0.000  0.001  0.000  0.000  0.001
   41  0.000  0.000  0.000  0.000  0.000  0.000  0.000  0.000  0.000  0.000  0.000  0.000  0.000  0.000  0.000  0.000  0.000
   42  0.000  0.000  0.000  0.000  0.000  0.000  0.000  0.000  0.000  0.000  0.000  0.000  0.000  0.000  0.000  0.000  0.000
   43  0.000  0.000  0.000  0.000  0.000  0.000  0.000  0.000  0.000  0.000  0.000  0.000  0.000  0.000  0.000  0.000  0.001
   44  0.000  0.000  0.000  0.000  0.000  0.000  0.000  0.000  0.000  0.000  0.000  0.000  0.000  0.000  0.000  0.000  0.001
   45  0.000  0.000  0.000  0.000  0.000  0.000  0.000  0.000  0.000  0.000  0.000  0.000  0.000  0.000  0.000  0.000  0.000
   46  0.000  0.000  0.000  0.000  0.000  0.000  0.000  0.000  0.000  0.000  0.000  0.000  0.000  0.000  0.000  0.000  0.000
   47  0.000  0.000  0.000  0.000  0.000  0.000  0.000  0.000  0.000  0.000  0.000  0.000  0.000  0.000  0.000  0.000  0.000
   48  0.000  0.000  0.000  0.000  0.000  0.000  0.000  0.000  0.000  0.000  0.000  0.000  0.000  0.000  0.000  0.000  0.000
   49  0.000  0.000  0.000  0.000  0.000  0.000  0.000  0.000  0.000  0.000  0.000  0.000  0.000  0.000  0.000  0.000  0.000
   50  0.000  0.000  0.000  0.000  0.000  0.000  0.000  0.000  0.000  0.000  0.000  0.000  0.000  0.000  0.000  0.000  0.000
   51  0.000  0.000  0.000  0.000  0.000  0.000  0.000  0.000  0.000  0.000  0.000  0.000  0.000  0.000  0.000  0.000  0.000
   52  0.000  0.000  0.000  0.000  0.000  0.000  0.000  0.000  0.000  0.000  0.000  0.000  0.000  0.000  0.000  0.000  0.000
   53  0.000  0.000  0.001  0.000  0.000  0.000  0.000  0.000  0.000  0.000  0.000  0.000  0.000  0.000  0.000  0.000  0.002
   54  0.000  0.000  0.000  0.000  0.000  0.000  0.000  0.000  0.000  0.000  0.000  0.000  0.000  0.000  0.000  0.000  0.000
   55  0.000  0.000  0.001  0.000  0.000  0.000  0.000  0.000  0.000  0.000  0.000  0.000  0.000  0.000  0.000  0.000  0.002
   56  0.000  0.000  0.001  0.000  0.000  0.000  0.000  0.000  0.000  0.000  0.000  0.000  0.000  0.000  0.000  0.000  0.002
   57  0.000  0.000  0.000  0.000  0.000  0.000  0.000  0.000  0.000  0.000  0.000  0.000  0.000  0.000  0.000  0.000  0.000
   58  0.000  0.000  0.000  0.000  0.000  0.000  0.000  0.000  0.002  0.000  0.000  0.000  0.000  0.000  0.000  0.000  0.002
   59  0.000  0.000  0.000  0.000  0.000  0.000  0.000  0.000  0.002  0.000  0.000  0.000  0.000  0.000  0.000  0.000  0.002
   60  0.000  0.000  0.000  0.000  0.000  0.000  0.000  0.000  0.000  0.000  0.000  0.000  0.000  0.000  0.000  0.000  0.000
tot    0.001  0.016  0.551  0.079  0.000  0.001  0.001  0.000  0.004  0.000  0.000  0.000  0.001  0.002  0.000  0.001  0.657
```

In LAK, on a 3×3×2 mesh, the highest filled level is at -0.2641 eV. The settings and the last cycles are below, and then, as a sample of VASP's projections, those of the highest filled band at the first k-point. The atoms are 36 Cl, 4 Ca, 12 Rb, 4 Sr, 4 Cd, in that order.

```
ENCUT = 500
ISMEAR = 0
SIGMA = 0.03
METAGGA = LAK
LORBIT = 1
RWIGS = 1.1 1.45 1.45 1.45 1.44

       N       E                     dE             d eps       ncg     rms          rms(c)
DAV:  13     0.260180046548E+03    0.10275E-03   -0.16953E-04  5568   0.624E-02    0.559E-02
DAV:  14     0.260180050291E+03    0.37426E-05   -0.33871E-04  6768   0.447E-02
   1 F= 0.26018005E+03 E0= 0.26018005E+03  d E =-.312693E-42

band   244 # energy   -0.26429208 # occ.  2.00000000
ion      s     py     pz     px    dxy    dyz    dz2    dxz  x2-y2  fy3x2   fxyz   fyz2    fz3   fxz2   fzx2    fx3    tot
    1  0.000  0.000  0.000  0.000  0.000  0.000  0.000  0.000  0.000  0.000  0.000  0.000  0.000  0.000  0.000  0.000  0.000
    2  0.000  0.000  0.000  0.000  0.000  0.000  0.000  0.000  0.000  0.000  0.000  0.000  0.000  0.000  0.000  0.000  0.001
    3  0.000  0.000  0.002  0.000  0.000  0.000  0.000  0.000  0.000  0.000  0.000  0.000  0.000  0.000  0.000  0.000  0.003
    4  0.000  0.000  0.022  0.018  0.000  0.000  0.000  0.000  0.000  0.000  0.000  0.000  0.000  0.000  0.000  0.000  0.040
    5  0.000  0.000  0.148  0.000  0.000  0.000  0.000  0.000  0.000  0.000  0.000  0.000  0.000  0.000  0.000  0.000  0.148
    6  0.000  0.000  0.045  0.002  0.000  0.000  0.000  0.000  0.000  0.000  0.000  0.000  0.000  0.000  0.000  0.000  0.047
    7  0.000  0.000  0.019  0.022  0.000  0.000  0.000  0.000  0.000  0.000  0.000  0.000  0.000  0.000  0.000  0.000  0.041
    8  0.000  0.003  0.151  0.000  0.000  0.000  0.000  0.000  0.000  0.000  0.000  0.000  0.000  0.000  0.000  0.000  0.154
    9  0.000  0.000  0.014  0.000  0.000  0.000  0.000  0.000  0.000  0.000  0.000  0.000  0.000  0.000  0.000  0.000  0.014
   10  0.000  0.000  0.000  0.000  0.000  0.000  0.000  0.000  0.000  0.000  0.000  0.000  0.000  0.000  0.000  0.000  0.001
   11  0.000  0.000  0.000  0.000  0.000  0.000  0.000  0.000  0.000  0.000  0.000  0.000  0.000  0.000  0.000  0.000  0.000
   12  0.000  0.001  0.000  0.003  0.000  0.000  0.000  0.000  0.000  0.000  0.000  0.000  0.000  0.000  0.000  0.000  0.004
   13  0.000  0.000  0.000  0.000  0.000  0.000  0.000  0.000  0.000  0.000  0.000  0.000  0.000  0.000  0.000  0.000  0.000
   14  0.000  0.000  0.000  0.000  0.000  0.000  0.000  0.000  0.000  0.000  0.000  0.000  0.000  0.000  0.000  0.000  0.000
   15  0.000  0.000  0.000  0.000  0.000  0.000  0.000  0.000  0.000  0.000  0.000  0.000  0.000  0.000  0.000  0.000  0.000
   16  0.000  0.000  0.000  0.000  0.000  0.000  0.000  0.000  0.000  0.000  0.000  0.000  0.000  0.000  0.000  0.000  0.000
   17  0.000  0.000  0.000  0.000  0.000  0.000  0.000  0.000  0.000  0.000  0.000  0.000  0.000  0.000  0.000  0.000  0.000
   18  0.000  0.000  0.000  0.001  0.000  0.000  0.000  0.000  0.000  0.000  0.000  0.000  0.000  0.000  0.000  0.000  0.001
   19  0.000  0.000  0.000  0.001  0.000  0.000  0.000  0.000  0.000  0.000  0.000  0.000  0.000  0.000  0.000  0.000  0.001
   20  0.000  0.000  0.000  0.000  0.000  0.000  0.000  0.000  0.000  0.000  0.000  0.000  0.000  0.000  0.000  0.000  0.001
   21  0.000  0.001  0.000  0.000  0.000  0.000  0.000  0.000  0.000  0.000  0.000  0.000  0.000  0.000  0.000  0.000  0.001
   22  0.000  0.000  0.016  0.000  0.000  0.000  0.000  0.000  0.000  0.000  0.000  0.000  0.000  0.000  0.000  0.000  0.016
   23  0.000  0.000  0.052  0.001  0.000  0.000  0.000  0.000  0.000  0.000  0.000  0.000  0.000  0.000  0.000  0.000  0.052
   24  0.000  0.001  0.028  0.004  0.000  0.000  0.000  0.000  0.000  0.000  0.000  0.000  0.000  0.000  0.000  0.000  0.032
   25  0.000  0.000  0.016  0.007  0.000  0.000  0.000  0.000  0.000  0.000  0.000  0.000  0.000  0.000  0.000  0.000  0.023
   26  0.000  0.000  0.035  0.000  0.000  0.000  0.000  0.000  0.000  0.000  0.000  0.000  0.000  0.000  0.000  0.000  0.036
   27  0.000  0.000  0.015  0.002  0.000  0.000  0.000  0.000  0.000  0.000  0.000  0.000  0.000  0.000  0.000  0.000  0.017
   28  0.000  0.000  0.000  0.001  0.000  0.000  0.000  0.000  0.000  0.000  0.000  0.000  0.000  0.000  0.000  0.000  0.002
   29  0.000  0.000  0.000  0.000  0.000  0.000  0.000  0.000  0.000  0.000  0.000  0.000  0.000  0.000  0.000  0.000  0.000
   30  0.000  0.000  0.001  0.002  0.000  0.000  0.000  0.000  0.000  0.000  0.000  0.000  0.000  0.000  0.000  0.000  0.003
   31  0.000  0.001  0.000  0.000  0.000  0.000  0.000  0.000  0.000  0.000  0.000  0.000  0.000  0.000  0.000  0.000  0.001
   32  0.000  0.000  0.000  0.000  0.000  0.000  0.000  0.000  0.000  0.000  0.000  0.000  0.000  0.000  0.000  0.000  0.000
   33  0.000  0.000  0.001  0.000  0.000  0.000  0.000  0.000  0.000  0.000  0.000  0.000  0.000  0.000  0.000  0.000  0.001
   34  0.000  0.000  0.000  0.000  0.000  0.000  0.000  0.000  0.000  0.000  0.000  0.000  0.000  0.000  0.000  0.000  0.000
   35  0.000  0.000  0.000  0.000  0.000  0.000  0.000  0.000  0.000  0.000  0.000  0.000  0.000  0.000  0.000  0.000  0.000
   36  0.000  0.000  0.000  0.000  0.000  0.000  0.000  0.000  0.000  0.000  0.000  0.000  0.000  0.000  0.000  0.000  0.000
   37  0.000  0.000  0.000  0.000  0.000  0.000  0.000  0.000  0.000  0.000  0.000  0.000  0.000  0.001  0.000  0.000  0.002
   38  0.000  0.000  0.000  0.000  0.000  0.000  0.000  0.000  0.000  0.000  0.000  0.000  0.000  0.000  0.000  0.000  0.001
   39  0.000  0.000  0.000  0.000  0.000  0.000  0.000  0.000  0.000  0.000  0.000  0.000  0.000  0.000  0.000  0.000  0.000
   40  0.000  0.000  0.000  0.000  0.000  0.000  0.000  0.000  0.000  0.000  0.000  0.000  0.000  0.001  0.000  0.000  0.001
   41  0.000  0.000  0.000  0.000  0.000  0.000  0.000  0.000  0.000  0.000  0.000  0.000  0.000  0.000  0.000  0.000  0.000
   42  0.000  0.000  0.000  0.000  0.000  0.000  0.000  0.000  0.000  0.000  0.000  0.000  0.000  0.000  0.000  0.000  0.000
   43  0.000  0.000  0.000  0.000  0.000  0.000  0.000  0.000  0.000  0.000  0.000  0.000  0.000  0.000  0.000  0.000  0.001
   44  0.000  0.000  0.000  0.000  0.000  0.000  0.000  0.000  0.000  0.000  0.000  0.000  0.000  0.000  0.000  0.000  0.001
   45  0.000  0.000  0.000  0.000  0.000  0.000  0.000  0.000  0.000  0.000  0.000  0.000  0.000  0.000  0.000  0.000  0.000
   46  0.000  0.000  0.000  0.000  0.000  0.000  0.000  0.000  0.000  0.000  0.000  0.000  0.000  0.000  0.000  0.000  0.000
   47  0.000  0.000  0.000  0.000  0.000  0.000  0.000  0.000  0.000  0.000  0.000  0.000  0.000  0.000  0.000  0.000  0.000
   48  0.000  0.000  0.000  0.000  0.000  0.000  0.000  0.000  0.000  0.000  0.000  0.000  0.000  0.000  0.000  0.000  0.000
   49  0.000  0.000  0.000  0.000  0.000  0.000  0.000  0.000  0.000  0.000  0.000  0.000  0.000  0.000  0.000  0.000  0.000
   50  0.000  0.000  0.000  0.000  0.000  0.000  0.000  0.000  0.000  0.000  0.000  0.000  0.000  0.000  0.000  0.000  0.000
   51  0.000  0.000  0.000  0.000  0.000  0.000  0.000  0.000  0.000  0.000  0.000  0.000  0.000  0.000  0.000  0.000  0.000
   52  0.000  0.000  0.000  0.000  0.000  0.000  0.000  0.000  0.000  0.000  0.000  0.000  0.000  0.000  0.000  0.000  0.000
   53  0.000  0.000  0.001  0.000  0.000  0.000  0.000  0.000  0.000  0.000  0.000  0.000  0.000  0.000  0.000  0.000  0.002
   54  0.000  0.000  0.000  0.000  0.000  0.000  0.000  0.000  0.000  0.000  0.000  0.000  0.000  0.000  0.000  0.000  0.000
   55  0.000  0.000  0.001  0.000  0.000  0.000  0.000  0.000  0.000  0.000  0.000  0.000  0.000  0.000  0.000  0.000  0.001
   56  0.000  0.000  0.001  0.000  0.000  0.000  0.000  0.000  0.000  0.000  0.000  0.000  0.000  0.000  0.000  0.000  0.002
   57  0.000  0.000  0.000  0.000  0.000  0.000  0.000  0.000  0.000  0.000  0.000  0.000  0.000  0.000  0.000  0.000  0.000
   58  0.000  0.000  0.000  0.000  0.000  0.000  0.000  0.000  0.000  0.000  0.000  0.000  0.000  0.000  0.000  0.000  0.000
   59  0.000  0.000  0.000  0.000  0.000  0.000  0.000  0.000  0.000  0.000  0.000  0.000  0.000  0.000  0.000  0.000  0.000
   60  0.000  0.000  0.000  0.000  0.000  0.000  0.000  0.000  0.000  0.000  0.000  0.000  0.000  0.000  0.000  0.000  0.000
tot    0.001  0.009  0.571  0.067  0.000  0.001  0.001  0.000  0.001  0.000  0.000  0.000  0.001  0.002  0.000  0.001  0.654
```

The filled states of r²SCAN, per eV and atom, summed from VASP's projections with a Gaussian of standard deviation 0.15 eV, and the two spectra in barns per eV and atom, are below. Rows with next to no filled states are left out.

| Binding energy (eV) | Cl s | Cl p | Ca s | Ca p | Ca d | Rb s | Rb p | Sr s | Sr p | Sr d | Cd s | Cd p | Cd d | At 1.5 keV | At 6 keV |
| --- | --- | --- | --- | --- | --- | --- | --- | --- | --- | --- | --- | --- | --- | --- | --- |
| -0.4 | 0.000 | 0.002 | 0.000 | 0.000 | 0.000 | 0.000 | 0.000 | 0.000 | 0.000 | 0.000 | 0.000 | 0.000 | 0.000 | 27.9 | 0.305 |
| -0.2 | 0.000 | 0.057 | 0.000 | 0.000 | 0.000 | 0.000 | 0.000 | 0.000 | 0.000 | 0.000 | 0.000 | 0.000 | 0.002 | 119 | 1.3 |
| 0.0 | 0.000 | 0.426 | 0.000 | 0.001 | 0.001 | 0.000 | 0.001 | 0.000 | 0.001 | 0.001 | 0.000 | 0.000 | 0.012 | 315 | 3.46 |
| 0.2 | 0.001 | 1.054 | 0.000 | 0.001 | 0.003 | 0.000 | 0.003 | 0.000 | 0.003 | 0.002 | 0.000 | 0.001 | 0.026 | 552 | 6.1 |
| 0.4 | 0.001 | 1.334 | 0.000 | 0.002 | 0.004 | 0.000 | 0.006 | 0.000 | 0.003 | 0.003 | 0.000 | 0.002 | 0.025 | 704 | 7.83 |
| 0.6 | 0.001 | 1.286 | 0.000 | 0.002 | 0.005 | 0.000 | 0.008 | 0.000 | 0.003 | 0.004 | 0.000 | 0.002 | 0.020 | 728 | 8.22 |
| 0.8 | 0.002 | 1.116 | 0.001 | 0.002 | 0.008 | 0.000 | 0.009 | 0.001 | 0.004 | 0.005 | 0.000 | 0.002 | 0.018 | 684 | 7.9 |
| 1.0 | 0.002 | 1.014 | 0.001 | 0.004 | 0.011 | 0.001 | 0.010 | 0.001 | 0.007 | 0.006 | 0.000 | 0.002 | 0.016 | 632 | 7.51 |
| 1.2 | 0.002 | 0.962 | 0.001 | 0.006 | 0.014 | 0.001 | 0.011 | 0.001 | 0.007 | 0.009 | 0.001 | 0.002 | 0.014 | 580 | 7.05 |
| 1.4 | 0.002 | 0.841 | 0.001 | 0.008 | 0.014 | 0.002 | 0.009 | 0.001 | 0.005 | 0.010 | 0.001 | 0.004 | 0.013 | 501 | 6.24 |
| 1.6 | 0.001 | 0.620 | 0.002 | 0.006 | 0.012 | 0.002 | 0.005 | 0.002 | 0.003 | 0.008 | 0.001 | 0.007 | 0.010 | 394 | 5.06 |
| 1.8 | 0.001 | 0.391 | 0.004 | 0.004 | 0.006 | 0.000 | 0.002 | 0.002 | 0.003 | 0.005 | 0.001 | 0.012 | 0.005 | 291 | 3.96 |
| 2.0 | 0.001 | 0.336 | 0.005 | 0.003 | 0.003 | 0.000 | 0.001 | 0.002 | 0.002 | 0.003 | 0.001 | 0.019 | 0.002 | 220 | 3.2 |
| 2.2 | 0.001 | 0.284 | 0.005 | 0.001 | 0.002 | 0.000 | 0.001 | 0.002 | 0.001 | 0.002 | 0.001 | 0.020 | 0.001 | 161 | 2.46 |
| 2.4 | 0.000 | 0.115 | 0.003 | 0.000 | 0.001 | 0.000 | 0.000 | 0.001 | 0.000 | 0.001 | 0.001 | 0.008 | 0.001 | 95.9 | 1.54 |
| 2.6 | 0.000 | 0.029 | 0.001 | 0.000 | 0.000 | 0.000 | 0.000 | 0.000 | 0.000 | 0.000 | 0.003 | 0.001 | 0.001 | 47.8 | 0.88 |
| 2.8 | 0.001 | 0.023 | 0.000 | 0.000 | 0.000 | 0.000 | 0.000 | 0.000 | 0.000 | 0.000 | 0.006 | 0.001 | 0.001 | 32.6 | 0.779 |
| 3.0 | 0.001 | 0.039 | 0.000 | 0.000 | 0.000 | 0.000 | 0.000 | 0.000 | 0.000 | 0.000 | 0.012 | 0.001 | 0.001 | 39.4 | 1.09 |
| 3.2 | 0.002 | 0.066 | 0.000 | 0.000 | 0.000 | 0.000 | 0.000 | 0.000 | 0.000 | 0.000 | 0.023 | 0.001 | 0.001 | 50 | 1.46 |
| 3.4 | 0.002 | 0.064 | 0.000 | 0.000 | 0.000 | 0.000 | 0.000 | 0.000 | 0.000 | 0.000 | 0.023 | 0.001 | 0.001 | 50.1 | 1.5 |
| 3.6 | 0.001 | 0.043 | 0.000 | 0.000 | 0.000 | 0.000 | 0.000 | 0.000 | 0.000 | 0.000 | 0.017 | 0.000 | 0.000 | 37.5 | 1.15 |
| 3.8 | 0.000 | 0.018 | 0.000 | 0.000 | 0.000 | 0.000 | 0.000 | 0.000 | 0.000 | 0.000 | 0.008 | 0.000 | 0.000 | 20.6 | 0.641 |
| 4.0 | 0.000 | 0.002 | 0.000 | 0.000 | 0.000 | 0.000 | 0.000 | 0.000 | 0.000 | 0.000 | 0.001 | 0.000 | 0.000 | 7.61 | 0.239 |
| 5.8 | 0.000 | 0.000 | 0.000 | 0.000 | 0.000 | 0.000 | 0.000 | 0.000 | 0.000 | 0.000 | 0.000 | 0.000 | 0.023 | 458 | 5.56 |
| 6.0 | 0.001 | 0.004 | 0.000 | 0.000 | 0.000 | 0.000 | 0.000 | 0.000 | 0.000 | 0.000 | 0.000 | 0.000 | 0.366 | 1320 | 16 |
| 6.2 | 0.005 | 0.018 | 0.000 | 0.000 | 0.000 | 0.000 | 0.001 | 0.000 | 0.000 | 0.000 | 0.000 | 0.000 | 1.213 | 2180 | 26.5 |
| 6.4 | 0.007 | 0.028 | 0.000 | 0.000 | 0.000 | 0.000 | 0.001 | 0.000 | 0.000 | 0.000 | 0.000 | 0.000 | 1.030 | 2110 | 25.7 |
| 6.6 | 0.003 | 0.016 | 0.000 | 0.000 | 0.000 | 0.000 | 0.000 | 0.000 | 0.000 | 0.000 | 0.000 | 0.000 | 0.346 | 1240 | 15.1 |
| 6.8 | 0.001 | 0.003 | 0.000 | 0.000 | 0.000 | 0.000 | 0.000 | 0.000 | 0.000 | 0.000 | 0.000 | 0.000 | 0.058 | 461 | 5.63 |
| 7.0 | 0.000 | 0.000 | 0.000 | 0.000 | 0.000 | 0.000 | 0.000 | 0.000 | 0.000 | 0.000 | 0.000 | 0.000 | 0.003 | 110 | 1.35 |
| 8.0 | 0.000 | 0.000 | 0.000 | 0.000 | 0.000 | 0.000 | 0.011 | 0.000 | 0.000 | 0.000 | 0.000 | 0.000 | 0.000 | 303 | 8.93 |
| 8.2 | 0.001 | 0.001 | 0.000 | 0.000 | 0.000 | 0.000 | 0.319 | 0.000 | 0.000 | 0.000 | 0.000 | 0.000 | 0.000 | 1070 | 31.4 |
| 8.4 | 0.007 | 0.003 | 0.000 | 0.000 | 0.000 | 0.000 | 1.896 | 0.000 | 0.000 | 0.000 | 0.000 | 0.000 | 0.000 | 2080 | 61.3 |
| 8.6 | 0.007 | 0.004 | 0.000 | 0.000 | 0.000 | 0.000 | 2.351 | 0.000 | 0.000 | 0.000 | 0.000 | 0.000 | 0.000 | 2250 | 66.3 |
| 8.8 | 0.001 | 0.001 | 0.000 | 0.000 | 0.000 | 0.000 | 0.596 | 0.000 | 0.000 | 0.000 | 0.000 | 0.000 | 0.000 | 1350 | 39.8 |
| 9.0 | 0.000 | 0.000 | 0.000 | 0.000 | 0.000 | 0.000 | 0.030 | 0.000 | 0.000 | 0.000 | 0.000 | 0.000 | 0.000 | 448 | 13.2 |
| 12.2 | 0.003 | 0.000 | 0.000 | 0.000 | 0.000 | 0.000 | 0.000 | 0.000 | 0.001 | 0.000 | 0.000 | 0.000 | 0.000 | 56.6 | 1.97 |
| 12.4 | 0.053 | 0.000 | 0.000 | 0.000 | 0.000 | 0.000 | 0.000 | 0.000 | 0.012 | 0.000 | 0.000 | 0.000 | 0.000 | 201 | 7.02 |
| 12.6 | 0.243 | 0.000 | 0.000 | 0.001 | 0.000 | 0.000 | 0.001 | 0.000 | 0.049 | 0.000 | 0.000 | 0.000 | 0.000 | 480 | 16.9 |
| 12.8 | 0.470 | 0.000 | 0.000 | 0.003 | 0.001 | 0.000 | 0.001 | 0.000 | 0.059 | 0.000 | 0.000 | 0.000 | 0.001 | 878 | 31 |
| 13.0 | 0.899 | 0.000 | 0.000 | 0.006 | 0.001 | 0.000 | 0.002 | 0.000 | 0.058 | 0.001 | 0.000 | 0.001 | 0.004 | 1290 | 45.8 |
| 13.2 | 1.192 | 0.000 | 0.001 | 0.006 | 0.001 | 0.000 | 0.002 | 0.000 | 0.044 | 0.001 | 0.001 | 0.003 | 0.008 | 1470 | 52.1 |
| 13.4 | 0.904 | 0.000 | 0.001 | 0.003 | 0.001 | 0.000 | 0.002 | 0.000 | 0.013 | 0.000 | 0.002 | 0.003 | 0.006 | 1210 | 43 |
| 13.6 | 0.391 | 0.000 | 0.000 | 0.001 | 0.000 | 0.000 | 0.001 | 0.000 | 0.004 | 0.000 | 0.004 | 0.001 | 0.002 | 702 | 25.1 |
| 13.8 | 0.089 | 0.000 | 0.000 | 0.000 | 0.000 | 0.000 | 0.000 | 0.000 | 0.001 | 0.000 | 0.001 | 0.000 | 0.000 | 285 | 10.2 |
| 14.0 | 0.006 | 0.000 | 0.000 | 0.000 | 0.000 | 0.000 | 0.000 | 0.000 | 0.000 | 0.000 | 0.000 | 0.000 | 0.000 | 79.9 | 2.86 |
| 14.4 | 0.000 | 0.000 | 0.000 | 0.000 | 0.000 | 0.000 | 0.000 | 0.000 | 0.006 | 0.000 | 0.000 | 0.000 | 0.000 | 108 | 3.35 |
| 14.6 | 0.007 | 0.000 | 0.000 | 0.000 | 0.000 | 0.000 | 0.000 | 0.000 | 0.101 | 0.000 | 0.000 | 0.000 | 0.000 | 357 | 11.1 |
| 14.8 | 0.040 | 0.002 | 0.000 | 0.000 | 0.000 | 0.000 | 0.000 | 0.000 | 0.449 | 0.000 | 0.000 | 0.000 | 0.000 | 712 | 22.1 |
| 15.0 | 0.073 | 0.002 | 0.000 | 0.000 | 0.000 | 0.000 | 0.000 | 0.000 | 0.641 | 0.000 | 0.000 | 0.000 | 0.000 | 857 | 26.6 |
| 15.2 | 0.043 | 0.001 | 0.000 | 0.000 | 0.000 | 0.000 | 0.000 | 0.000 | 0.332 | 0.000 | 0.000 | 0.000 | 0.000 | 623 | 19.4 |
| 15.4 | 0.007 | 0.000 | 0.000 | 0.000 | 0.000 | 0.000 | 0.000 | 0.000 | 0.048 | 0.000 | 0.000 | 0.000 | 0.000 | 271 | 8.43 |
| 15.6 | 0.000 | 0.000 | 0.000 | 0.000 | 0.000 | 0.000 | 0.000 | 0.000 | 0.001 | 0.000 | 0.000 | 0.000 | 0.000 | 68.9 | 2.15 |
| 19.2 | 0.000 | 0.000 | 0.000 | 0.007 | 0.000 | 0.000 | 0.000 | 0.000 | 0.000 | 0.000 | 0.000 | 0.000 | 0.000 | 80.9 | 1.02 |
| 19.4 | 0.001 | 0.000 | 0.000 | 0.130 | 0.000 | 0.000 | 0.000 | 0.000 | 0.000 | 0.000 | 0.000 | 0.000 | 0.000 | 264 | 3.32 |
| 19.6 | 0.003 | 0.001 | 0.000 | 0.556 | 0.000 | 0.000 | 0.000 | 0.000 | 0.000 | 0.000 | 0.000 | 0.000 | 0.000 | 511 | 6.43 |
| 19.8 | 0.003 | 0.001 | 0.000 | 0.740 | 0.000 | 0.000 | 0.000 | 0.000 | 0.000 | 0.000 | 0.000 | 0.000 | 0.000 | 599 | 7.53 |
| 20.0 | 0.002 | 0.000 | 0.000 | 0.384 | 0.000 | 0.000 | 0.000 | 0.000 | 0.000 | 0.000 | 0.000 | 0.000 | 0.000 | 430 | 5.41 |
| 20.2 | 0.000 | 0.000 | 0.000 | 0.071 | 0.000 | 0.000 | 0.000 | 0.000 | 0.000 | 0.000 | 0.000 | 0.000 | 0.000 | 191 | 2.4 |
| 20.4 | 0.000 | 0.000 | 0.000 | 0.003 | 0.000 | 0.000 | 0.000 | 0.000 | 0.000 | 0.000 | 0.000 | 0.000 | 0.000 | 51.3 | 0.645 |
| 24.4 | 0.000 | 0.000 | 0.000 | 0.000 | 0.000 | 0.001 | 0.000 | 0.000 | 0.000 | 0.000 | 0.000 | 0.000 | 0.000 | 70.9 | 4.4 |
| 24.6 | 0.000 | 0.000 | 0.000 | 0.000 | 0.000 | 0.040 | 0.000 | 0.000 | 0.000 | 0.000 | 0.000 | 0.000 | 0.000 | 310 | 19.2 |
| 24.8 | 0.000 | 0.000 | 0.000 | 0.000 | 0.000 | 0.440 | 0.000 | 0.000 | 0.000 | 0.000 | 0.000 | 0.000 | 0.000 | 745 | 46.3 |
| 25.0 | 0.000 | 0.000 | 0.000 | 0.000 | 0.000 | 0.947 | 0.000 | 0.000 | 0.000 | 0.000 | 0.000 | 0.000 | 0.000 | 986 | 61.2 |
| 25.2 | 0.000 | 0.000 | 0.000 | 0.000 | 0.000 | 0.398 | 0.000 | 0.000 | 0.000 | 0.000 | 0.000 | 0.000 | 0.000 | 718 | 44.6 |
| 25.4 | 0.000 | 0.000 | 0.000 | 0.000 | 0.000 | 0.032 | 0.000 | 0.000 | 0.000 | 0.000 | 0.000 | 0.000 | 0.000 | 287 | 17.8 |
| 32.8 | 0.000 | 0.000 | 0.000 | 0.000 | 0.000 | 0.000 | 0.000 | 0.004 | 0.000 | 0.000 | 0.000 | 0.000 | 0.000 | 71 | 4.46 |
| 33.0 | 0.000 | 0.000 | 0.000 | 0.000 | 0.000 | 0.000 | 0.000 | 0.071 | 0.000 | 0.000 | 0.000 | 0.000 | 0.000 | 212 | 13.3 |
| 33.2 | 0.000 | 0.000 | 0.000 | 0.000 | 0.000 | 0.000 | 0.000 | 0.265 | 0.000 | 0.000 | 0.000 | 0.000 | 0.000 | 357 | 22.4 |
| 33.4 | 0.000 | 0.000 | 0.000 | 0.000 | 0.000 | 0.000 | 0.000 | 0.231 | 0.000 | 0.000 | 0.000 | 0.000 | 0.000 | 340 | 21.3 |
| 33.6 | 0.000 | 0.000 | 0.000 | 0.000 | 0.000 | 0.000 | 0.000 | 0.052 | 0.000 | 0.000 | 0.000 | 0.000 | 0.000 | 184 | 11.6 |
| 33.8 | 0.000 | 0.000 | 0.000 | 0.000 | 0.000 | 0.000 | 0.000 | 0.003 | 0.000 | 0.000 | 0.000 | 0.000 | 0.000 | 57.2 | 3.59 |

The peaks at 1.5 keV are below. A peak's place in LAK is the energy that has the same share of the electrons above it.

| Phase | Binding energy (eV) | In LAK (eV) | Height (b/eV per atom) | Made of |
| --- | --- | --- | --- | --- |
| F4-1518 | 0.5 ± <0.1 | 0.5 | 729 | Cl p 88% |
| F4-1518 | 6.3 ± <0.1 | 6.3 | 2290 | Cd d 99% |
| F4-1518 | 8.5 ± <0.1 | 8.5 | 2330 | Rb p 100% |
| F4-1518 | 13.2 ± 0.2 | 13.4 | 1470 | Cl s 94% |
| F4-1518 | 15.0 ± 0.1 | 15.1 | 857 | Sr p 92% |
| F4-1518 | 19.8 ± 0.2 | 20.0 | 599 | Ca p 99% |
| F4-1518 | 25.0 ± <0.1 | 25.0 | 986 | Rb s 100% |
| F4-1518 | 33.3 ± 0.2 | 33.5 | 374 | Sr s 100% |

### RbCaCl3, a competing phase

In r²SCAN, on a 4×4×3 mesh, the highest filled level is at -0.2506 eV. The settings and the last cycles are below, and then, as a sample of VASP's projections, those of the highest filled band at the first k-point. The atoms are 12 Cl, 4 Ca, 4 Rb, in that order.

```
ENCUT = 500
ISMEAR = 0
SIGMA = 0.03
METAGGA = R2SCAN
LORBIT = 1
RWIGS = 1.1 1.45 1.45

       N       E                     dE             d eps       ncg     rms          rms(c)
DAV:   8    -0.236516674038E+03   -0.31794E-04   -0.27826E-04  4808   0.679E-02    0.157E-01
DAV:   9    -0.236516680153E+03   -0.61145E-05   -0.51616E-05  3196   0.462E-02
   1 F= -.23651668E+03 E0= -.23651668E+03  d E =-.126793E-15

band    80 # energy   -0.28366816 # occ.  2.00000000
ion      s     py     pz     px    dxy    dyz    dz2    dxz  x2-y2  fy3x2   fxyz   fyz2    fz3   fxz2   fzx2    fx3    tot
    1  0.000  0.041  0.000  0.000  0.000  0.000  0.000  0.000  0.000  0.000  0.000  0.000  0.000  0.000  0.000  0.000  0.041
    2  0.000  0.041  0.000  0.000  0.000  0.000  0.000  0.000  0.000  0.000  0.000  0.000  0.000  0.000  0.000  0.000  0.041
    3  0.000  0.041  0.000  0.000  0.000  0.000  0.000  0.000  0.000  0.000  0.000  0.000  0.000  0.000  0.000  0.000  0.041
    4  0.000  0.041  0.000  0.000  0.000  0.000  0.000  0.000  0.000  0.000  0.000  0.000  0.000  0.000  0.000  0.000  0.041
    5  0.000  0.041  0.000  0.000  0.000  0.000  0.000  0.000  0.000  0.000  0.000  0.000  0.000  0.000  0.000  0.000  0.041
    6  0.000  0.041  0.000  0.000  0.000  0.000  0.000  0.000  0.000  0.000  0.000  0.000  0.000  0.000  0.000  0.000  0.041
    7  0.000  0.041  0.000  0.000  0.000  0.000  0.000  0.000  0.000  0.000  0.000  0.000  0.000  0.000  0.000  0.000  0.041
    8  0.000  0.041  0.000  0.000  0.000  0.000  0.000  0.000  0.000  0.000  0.000  0.000  0.000  0.000  0.000  0.000  0.041
    9  0.000  0.000  0.003  0.073  0.000  0.000  0.000  0.000  0.000  0.000  0.000  0.000  0.000  0.000  0.000  0.000  0.076
   10  0.000  0.000  0.003  0.073  0.000  0.000  0.000  0.000  0.000  0.000  0.000  0.000  0.000  0.000  0.000  0.000  0.076
   11  0.000  0.000  0.003  0.073  0.000  0.000  0.000  0.000  0.000  0.000  0.000  0.000  0.000  0.000  0.000  0.000  0.076
   12  0.000  0.000  0.003  0.073  0.000  0.000  0.000  0.000  0.000  0.000  0.000  0.000  0.000  0.000  0.000  0.000  0.076
   13  0.000  0.000  0.000  0.000  0.000  0.000  0.000  0.000  0.000  0.000  0.000  0.000  0.000  0.000  0.000  0.000  0.000
   14  0.000  0.000  0.000  0.000  0.000  0.000  0.000  0.000  0.000  0.000  0.000  0.000  0.000  0.000  0.000  0.000  0.000
   15  0.000  0.000  0.000  0.000  0.000  0.000  0.000  0.000  0.000  0.000  0.000  0.000  0.000  0.000  0.000  0.000  0.000
   16  0.000  0.000  0.000  0.000  0.000  0.000  0.000  0.000  0.000  0.000  0.000  0.000  0.000  0.000  0.000  0.000  0.000
   17  0.000  0.000  0.000  0.000  0.000  0.000  0.000  0.000  0.000  0.000  0.000  0.000  0.000  0.000  0.000  0.000  0.001
   18  0.000  0.000  0.000  0.000  0.000  0.000  0.000  0.000  0.000  0.000  0.000  0.000  0.000  0.000  0.000  0.000  0.001
   19  0.000  0.000  0.000  0.000  0.000  0.000  0.000  0.000  0.000  0.000  0.000  0.000  0.000  0.000  0.000  0.000  0.001
   20  0.000  0.000  0.000  0.000  0.000  0.000  0.000  0.000  0.000  0.000  0.000  0.000  0.000  0.000  0.000  0.000  0.001
tot    0.001  0.328  0.013  0.292  0.000  0.000  0.000  0.003  0.001  0.000  0.000  0.000  0.000  0.000  0.000  0.000  0.639
```

In LAK, on a 4×4×3 mesh, the highest filled level is at -0.3129 eV. The settings and the last cycles are below, and then, as a sample of VASP's projections, those of the highest filled band at the first k-point. The atoms are 12 Cl, 4 Ca, 4 Rb, in that order.

```
ENCUT = 500
ISMEAR = 0
SIGMA = 0.03
METAGGA = LAK
LORBIT = 1
RWIGS = 1.1 1.45 1.45

       N       E                     dE             d eps       ncg     rms          rms(c)
DAV:  13     0.139448641902E+02   -0.21513E-04   -0.17353E-05  2480   0.331E-02    0.327E-02
DAV:  14     0.139448618243E+02   -0.23659E-05   -0.74012E-06  2304   0.261E-02
   1 F= 0.13944862E+02 E0= 0.13944862E+02  d E =-.747356E-32

band    80 # energy   -0.34665264 # occ.  2.00000000
ion      s     py     pz     px    dxy    dyz    dz2    dxz  x2-y2  fy3x2   fxyz   fyz2    fz3   fxz2   fzx2    fx3    tot
    1  0.000  0.041  0.000  0.000  0.000  0.000  0.000  0.000  0.000  0.000  0.000  0.000  0.000  0.000  0.000  0.000  0.041
    2  0.000  0.041  0.000  0.000  0.000  0.000  0.000  0.000  0.000  0.000  0.000  0.000  0.000  0.000  0.000  0.000  0.041
    3  0.000  0.041  0.000  0.000  0.000  0.000  0.000  0.000  0.000  0.000  0.000  0.000  0.000  0.000  0.000  0.000  0.041
    4  0.000  0.041  0.000  0.000  0.000  0.000  0.000  0.000  0.000  0.000  0.000  0.000  0.000  0.000  0.000  0.000  0.041
    5  0.000  0.041  0.000  0.000  0.000  0.000  0.000  0.000  0.000  0.000  0.000  0.000  0.000  0.000  0.000  0.000  0.041
    6  0.000  0.041  0.000  0.000  0.000  0.000  0.000  0.000  0.000  0.000  0.000  0.000  0.000  0.000  0.000  0.000  0.041
    7  0.000  0.041  0.000  0.000  0.000  0.000  0.000  0.000  0.000  0.000  0.000  0.000  0.000  0.000  0.000  0.000  0.041
    8  0.000  0.041  0.000  0.000  0.000  0.000  0.000  0.000  0.000  0.000  0.000  0.000  0.000  0.000  0.000  0.000  0.041
    9  0.000  0.000  0.003  0.073  0.000  0.000  0.000  0.000  0.000  0.000  0.000  0.000  0.000  0.000  0.000  0.000  0.076
   10  0.000  0.000  0.003  0.073  0.000  0.000  0.000  0.000  0.000  0.000  0.000  0.000  0.000  0.000  0.000  0.000  0.076
   11  0.000  0.000  0.003  0.073  0.000  0.000  0.000  0.000  0.000  0.000  0.000  0.000  0.000  0.000  0.000  0.000  0.076
   12  0.000  0.000  0.003  0.073  0.000  0.000  0.000  0.000  0.000  0.000  0.000  0.000  0.000  0.000  0.000  0.000  0.076
   13  0.000  0.000  0.000  0.000  0.000  0.000  0.000  0.000  0.000  0.000  0.000  0.000  0.000  0.000  0.000  0.000  0.000
   14  0.000  0.000  0.000  0.000  0.000  0.000  0.000  0.000  0.000  0.000  0.000  0.000  0.000  0.000  0.000  0.000  0.000
   15  0.000  0.000  0.000  0.000  0.000  0.000  0.000  0.000  0.000  0.000  0.000  0.000  0.000  0.000  0.000  0.000  0.000
   16  0.000  0.000  0.000  0.000  0.000  0.000  0.000  0.000  0.000  0.000  0.000  0.000  0.000  0.000  0.000  0.000  0.000
   17  0.000  0.000  0.000  0.000  0.000  0.000  0.000  0.000  0.000  0.000  0.000  0.000  0.000  0.000  0.000  0.000  0.001
   18  0.000  0.000  0.000  0.000  0.000  0.000  0.000  0.000  0.000  0.000  0.000  0.000  0.000  0.000  0.000  0.000  0.001
   19  0.000  0.000  0.000  0.000  0.000  0.000  0.000  0.000  0.000  0.000  0.000  0.000  0.000  0.000  0.000  0.000  0.001
   20  0.000  0.000  0.000  0.000  0.000  0.000  0.000  0.000  0.000  0.000  0.000  0.000  0.000  0.000  0.000  0.000  0.001
tot    0.000  0.328  0.013  0.292  0.000  0.000  0.000  0.003  0.001  0.000  0.000  0.000  0.000  0.000  0.000  0.000  0.638
```

The filled states of r²SCAN, per eV and atom, summed from VASP's projections with a Gaussian of standard deviation 0.15 eV, and the two spectra in barns per eV and atom, are below. Rows with next to no filled states are left out.

| Binding energy (eV) | Cl s | Cl p | Ca s | Ca p | Ca d | Ca f | Rb s | Rb p | Rb d | At 1.5 keV | At 6 keV |
| --- | --- | --- | --- | --- | --- | --- | --- | --- | --- | --- | --- |
| -0.4 | 0.000 | 0.003 | 0.000 | 0.000 | 0.000 | 0.000 | 0.000 | 0.000 | 0.000 | 43 | 0.469 |
| -0.2 | 0.000 | 0.104 | 0.000 | 0.000 | 0.000 | 0.000 | 0.000 | 0.001 | 0.000 | 174 | 1.9 |
| 0.0 | 0.000 | 0.745 | 0.000 | 0.002 | 0.003 | 0.002 | 0.000 | 0.005 | 0.002 | 422 | 4.61 |
| 0.2 | 0.001 | 1.539 | 0.001 | 0.005 | 0.009 | 0.005 | 0.001 | 0.010 | 0.004 | 646 | 7.08 |
| 0.4 | 0.001 | 1.394 | 0.001 | 0.005 | 0.013 | 0.005 | 0.001 | 0.010 | 0.004 | 687 | 7.6 |
| 0.6 | 0.001 | 1.003 | 0.001 | 0.003 | 0.015 | 0.003 | 0.001 | 0.009 | 0.004 | 599 | 6.73 |
| 0.8 | 0.001 | 0.805 | 0.001 | 0.004 | 0.020 | 0.002 | 0.001 | 0.010 | 0.003 | 543 | 6.22 |
| 1.0 | 0.002 | 0.961 | 0.001 | 0.016 | 0.040 | 0.002 | 0.001 | 0.011 | 0.002 | 589 | 6.76 |
| 1.2 | 0.001 | 1.395 | 0.001 | 0.036 | 0.072 | 0.003 | 0.002 | 0.013 | 0.002 | 633 | 7.26 |
| 1.4 | 0.001 | 1.047 | 0.002 | 0.030 | 0.046 | 0.002 | 0.002 | 0.011 | 0.002 | 535 | 6.22 |
| 1.6 | 0.001 | 0.429 | 0.008 | 0.012 | 0.014 | 0.000 | 0.001 | 0.004 | 0.001 | 355 | 4.29 |
| 1.8 | 0.001 | 0.347 | 0.019 | 0.008 | 0.011 | 0.000 | 0.000 | 0.001 | 0.000 | 231 | 2.99 |
| 2.0 | 0.001 | 0.291 | 0.023 | 0.004 | 0.007 | 0.000 | 0.000 | 0.001 | 0.000 | 160 | 2.21 |
| 2.2 | 0.001 | 0.136 | 0.013 | 0.001 | 0.002 | 0.000 | 0.000 | 0.000 | 0.000 | 94.8 | 1.35 |
| 2.4 | 0.000 | 0.030 | 0.003 | 0.000 | 0.000 | 0.000 | 0.000 | 0.000 | 0.000 | 40.1 | 0.586 |
| 2.6 | 0.000 | 0.002 | 0.000 | 0.000 | 0.000 | 0.000 | 0.000 | 0.000 | 0.000 | 11.3 | 0.168 |
| 7.6 | 0.000 | 0.000 | 0.000 | 0.000 | 0.000 | 0.000 | 0.000 | 0.002 | 0.000 | 183 | 5.39 |
| 7.8 | 0.001 | 0.000 | 0.000 | 0.000 | 0.000 | 0.000 | 0.000 | 0.120 | 0.000 | 793 | 23.3 |
| 8.0 | 0.007 | 0.003 | 0.000 | 0.000 | 0.000 | 0.000 | 0.000 | 1.355 | 0.000 | 1860 | 54.8 |
| 8.2 | 0.012 | 0.007 | 0.000 | 0.000 | 0.000 | 0.000 | 0.000 | 2.703 | 0.000 | 2370 | 69.9 |
| 8.4 | 0.004 | 0.003 | 0.000 | 0.000 | 0.000 | 0.000 | 0.000 | 0.951 | 0.000 | 1640 | 48.4 |
| 8.6 | 0.000 | 0.000 | 0.000 | 0.000 | 0.000 | 0.000 | 0.000 | 0.059 | 0.000 | 618 | 18.2 |
| 8.8 | 0.000 | 0.000 | 0.000 | 0.000 | 0.000 | 0.000 | 0.000 | 0.001 | 0.000 | 126 | 3.71 |
| 12.4 | 0.005 | 0.000 | 0.000 | 0.000 | 0.000 | 0.000 | 0.000 | 0.000 | 0.000 | 199 | 7.13 |
| 12.6 | 0.191 | 0.000 | 0.000 | 0.003 | 0.001 | 0.000 | 0.000 | 0.000 | 0.000 | 742 | 26.6 |
| 12.8 | 1.316 | 0.000 | 0.001 | 0.022 | 0.005 | 0.001 | 0.000 | 0.003 | 0.000 | 1550 | 55.7 |
| 13.0 | 1.881 | 0.000 | 0.003 | 0.027 | 0.007 | 0.001 | 0.000 | 0.005 | 0.000 | 1860 | 66.8 |
| 13.2 | 0.854 | 0.000 | 0.004 | 0.008 | 0.002 | 0.000 | 0.000 | 0.003 | 0.000 | 1320 | 47.5 |
| 13.4 | 0.170 | 0.000 | 0.001 | 0.001 | 0.000 | 0.000 | 0.000 | 0.001 | 0.000 | 574 | 20.6 |
| 13.6 | 0.010 | 0.000 | 0.000 | 0.000 | 0.000 | 0.000 | 0.000 | 0.000 | 0.000 | 155 | 5.56 |
| 19.0 | 0.000 | 0.000 | 0.000 | 0.001 | 0.000 | 0.000 | 0.000 | 0.000 | 0.000 | 110 | 1.39 |
| 19.2 | 0.000 | 0.000 | 0.000 | 0.068 | 0.000 | 0.000 | 0.000 | 0.000 | 0.000 | 537 | 6.75 |
| 19.4 | 0.005 | 0.001 | 0.000 | 1.083 | 0.000 | 0.000 | 0.000 | 0.000 | 0.000 | 1410 | 17.8 |
| 19.6 | 0.014 | 0.003 | 0.000 | 2.987 | 0.000 | 0.000 | 0.000 | 0.000 | 0.000 | 2020 | 25.3 |
| 19.8 | 0.007 | 0.001 | 0.000 | 1.417 | 0.000 | 0.000 | 0.000 | 0.000 | 0.000 | 1550 | 19.5 |
| 20.0 | 0.001 | 0.000 | 0.000 | 0.116 | 0.000 | 0.000 | 0.000 | 0.000 | 0.000 | 649 | 8.16 |
| 20.2 | 0.000 | 0.000 | 0.000 | 0.002 | 0.000 | 0.000 | 0.000 | 0.000 | 0.000 | 146 | 1.84 |
| 24.2 | 0.000 | 0.000 | 0.000 | 0.000 | 0.000 | 0.000 | 0.015 | 0.000 | 0.000 | 234 | 14.5 |
| 24.4 | 0.000 | 0.000 | 0.000 | 0.000 | 0.000 | 0.000 | 0.292 | 0.000 | 0.000 | 656 | 40.7 |
| 24.6 | 0.000 | 0.000 | 0.000 | 0.000 | 0.000 | 0.000 | 0.962 | 0.000 | 0.000 | 992 | 61.6 |
| 24.8 | 0.000 | 0.000 | 0.000 | 0.000 | 0.000 | 0.000 | 0.537 | 0.000 | 0.000 | 810 | 50.3 |
| 25.0 | 0.000 | 0.000 | 0.000 | 0.000 | 0.000 | 0.000 | 0.051 | 0.000 | 0.000 | 357 | 22.2 |
| 25.2 | 0.000 | 0.000 | 0.000 | 0.000 | 0.000 | 0.000 | 0.001 | 0.000 | 0.000 | 85.1 | 5.29 |

The peaks at 1.5 keV are below. A peak's place in LAK is the energy that has the same share of the electrons above it.

| Phase | Binding energy (eV) | In LAK (eV) | Height (b/eV per atom) | Made of |
| --- | --- | --- | --- | --- |
| RbCaCl3 | 0.3 ± <0.1 | 0.3 | 692 | Cl p 96% |
| RbCaCl3 | 1.2 ± <0.1 | 1.2 | 633 | Cl p 92% |
| RbCaCl3 | 8.2 ± <0.1 | 8.2 | 2370 | Rb p 99% |
| RbCaCl3 | 13.0 ± 0.2 | 13.2 | 1860 | Cl s 99% |
| RbCaCl3 | 19.6 ± 0.2 | 19.8 | 2020 | Ca p 99% |
| RbCaCl3 | 24.6 ± <0.1 | 24.6 | 992 | Rb s 100% |

### RbCdCl3, a competing phase

In r²SCAN, on a 7×3×2 mesh, the highest filled level is at 0.3365 eV. The settings and the last cycles are below, and then, as a sample of VASP's projections, those of the highest filled band at the first k-point. The atoms are 12 Cl, 4 Rb, 4 Cd, in that order.

```
ENCUT = 500
ISMEAR = 0
SIGMA = 0.03
METAGGA = R2SCAN
LORBIT = 1
RWIGS = 1.1 1.45 1.44

       N       E                     dE             d eps       ncg     rms          rms(c)
DAV:   9    -0.252675069250E+03    0.57937E-04   -0.15113E-04  3664   0.495E-02    0.531E-01
DAV:  10    -0.252675070167E+03   -0.91700E-06   -0.19586E-04  3928   0.421E-02
   1 F= -.25267507E+03 E0= -.25267507E+03  d E =-.600944E-26

band    84 # energy    0.28022284 # occ.  2.00000000
ion      s     py     pz     px    dxy    dyz    dz2    dxz  x2-y2  fy3x2   fxyz   fyz2    fz3   fxz2   fzx2    fx3    tot
    1  0.000  0.007  0.000  0.000  0.000  0.000  0.000  0.000  0.000  0.000  0.000  0.000  0.000  0.000  0.000  0.000  0.007
    2  0.000  0.010  0.000  0.000  0.000  0.000  0.000  0.000  0.000  0.000  0.000  0.000  0.000  0.000  0.000  0.000  0.010
    3  0.000  0.010  0.000  0.000  0.000  0.000  0.000  0.000  0.000  0.000  0.000  0.000  0.000  0.000  0.000  0.000  0.010
    4  0.000  0.010  0.000  0.000  0.000  0.000  0.000  0.000  0.000  0.000  0.000  0.000  0.000  0.000  0.000  0.000  0.010
    5  0.000  0.142  0.000  0.000  0.000  0.000  0.000  0.000  0.000  0.000  0.000  0.000  0.000  0.000  0.000  0.000  0.142
    6  0.000  0.142  0.000  0.000  0.000  0.000  0.000  0.000  0.000  0.000  0.000  0.000  0.000  0.000  0.000  0.000  0.142
    7  0.000  0.142  0.000  0.000  0.000  0.000  0.000  0.000  0.000  0.000  0.000  0.000  0.000  0.000  0.000  0.000  0.142
    8  0.000  0.007  0.000  0.000  0.000  0.000  0.000  0.000  0.000  0.000  0.000  0.000  0.000  0.000  0.000  0.000  0.007
    9  0.000  0.007  0.000  0.000  0.000  0.000  0.000  0.000  0.000  0.000  0.000  0.000  0.000  0.000  0.000  0.000  0.007
   10  0.000  0.007  0.000  0.000  0.000  0.000  0.000  0.000  0.000  0.000  0.000  0.000  0.000  0.000  0.000  0.000  0.007
   11  0.000  0.142  0.000  0.000  0.000  0.000  0.000  0.000  0.000  0.000  0.000  0.000  0.000  0.000  0.000  0.000  0.142
   12  0.000  0.010  0.000  0.000  0.000  0.000  0.000  0.000  0.000  0.000  0.000  0.000  0.000  0.000  0.000  0.000  0.010
   13  0.000  0.002  0.000  0.000  0.000  0.000  0.000  0.000  0.000  0.000  0.000  0.000  0.000  0.000  0.000  0.000  0.002
   14  0.000  0.002  0.000  0.000  0.000  0.000  0.000  0.000  0.000  0.000  0.000  0.000  0.000  0.000  0.000  0.000  0.002
   15  0.000  0.002  0.000  0.000  0.000  0.000  0.000  0.000  0.000  0.000  0.000  0.000  0.000  0.000  0.000  0.000  0.002
   16  0.000  0.002  0.000  0.000  0.000  0.000  0.000  0.000  0.000  0.000  0.000  0.000  0.000  0.000  0.000  0.000  0.002
   17  0.000  0.000  0.000  0.000  0.000  0.001  0.000  0.000  0.000  0.000  0.000  0.000  0.000  0.000  0.000  0.000  0.002
   18  0.000  0.000  0.000  0.000  0.000  0.001  0.000  0.000  0.000  0.000  0.000  0.000  0.000  0.000  0.000  0.000  0.002
   19  0.000  0.000  0.000  0.000  0.000  0.001  0.000  0.000  0.000  0.000  0.000  0.000  0.000  0.000  0.000  0.000  0.002
   20  0.000  0.000  0.000  0.000  0.000  0.001  0.000  0.000  0.000  0.000  0.000  0.000  0.000  0.000  0.000  0.000  0.002
tot    0.000  0.647  0.000  0.000  0.000  0.006  0.000  0.000  0.000  0.001  0.002  0.001  0.000  0.000  0.000  0.000  0.658
```

In LAK, on a 7×3×2 mesh, the highest filled level is at 0.2997 eV. The settings and the last cycles are below, and then, as a sample of VASP's projections, those of the highest filled band at the first k-point. The atoms are 12 Cl, 4 Rb, 4 Cd, in that order.

```
ENCUT = 500
ISMEAR = 0
SIGMA = 0.03
METAGGA = LAK
LORBIT = 1
RWIGS = 1.1 1.45 1.44

       N       E                     dE             d eps       ncg     rms          rms(c)
DAV:  11     0.159825672421E+03    0.35362E-04   -0.20531E-05  2296   0.216E-02    0.110E-02
DAV:  12     0.159825667847E+03   -0.45736E-05   -0.63656E-06  2136   0.185E-02
   1 F= 0.15982567E+03 E0= 0.15982567E+03  d E =-.107771E-28

band    84 # energy    0.26137096 # occ.  2.00000000
ion      s     py     pz     px    dxy    dyz    dz2    dxz  x2-y2  fy3x2   fxyz   fyz2    fz3   fxz2   fzx2    fx3    tot
    1  0.000  0.007  0.000  0.000  0.000  0.000  0.000  0.000  0.000  0.000  0.000  0.000  0.000  0.000  0.000  0.000  0.007
    2  0.000  0.009  0.000  0.000  0.000  0.000  0.000  0.000  0.000  0.000  0.000  0.000  0.000  0.000  0.000  0.000  0.009
    3  0.000  0.009  0.000  0.000  0.000  0.000  0.000  0.000  0.000  0.000  0.000  0.000  0.000  0.000  0.000  0.000  0.009
    4  0.000  0.009  0.000  0.000  0.000  0.000  0.000  0.000  0.000  0.000  0.000  0.000  0.000  0.000  0.000  0.000  0.009
    5  0.000  0.143  0.000  0.000  0.000  0.000  0.000  0.000  0.000  0.000  0.000  0.000  0.000  0.000  0.000  0.000  0.143
    6  0.000  0.143  0.000  0.000  0.000  0.000  0.000  0.000  0.000  0.000  0.000  0.000  0.000  0.000  0.000  0.000  0.143
    7  0.000  0.143  0.000  0.000  0.000  0.000  0.000  0.000  0.000  0.000  0.000  0.000  0.000  0.000  0.000  0.000  0.143
    8  0.000  0.007  0.000  0.000  0.000  0.000  0.000  0.000  0.000  0.000  0.000  0.000  0.000  0.000  0.000  0.000  0.007
    9  0.000  0.007  0.000  0.000  0.000  0.000  0.000  0.000  0.000  0.000  0.000  0.000  0.000  0.000  0.000  0.000  0.007
   10  0.000  0.007  0.000  0.000  0.000  0.000  0.000  0.000  0.000  0.000  0.000  0.000  0.000  0.000  0.000  0.000  0.007
   11  0.000  0.143  0.000  0.000  0.000  0.000  0.000  0.000  0.000  0.000  0.000  0.000  0.000  0.000  0.000  0.000  0.143
   12  0.000  0.009  0.000  0.000  0.000  0.000  0.000  0.000  0.000  0.000  0.000  0.000  0.000  0.000  0.000  0.000  0.009
   13 -0.000  0.002  0.000  0.000  0.000  0.000  0.000  0.000  0.000  0.000  0.000  0.000  0.000  0.000  0.000  0.000  0.002
   14  0.000  0.002  0.000  0.000  0.000  0.000  0.000  0.000  0.000  0.000  0.000  0.000  0.000  0.000  0.000  0.000  0.002
   15  0.000  0.002  0.000  0.000  0.000  0.000  0.000  0.000  0.000  0.000  0.000  0.000  0.000  0.000  0.000  0.000  0.002
   16  0.000  0.002  0.000  0.000  0.000  0.000  0.000  0.000  0.000  0.000  0.000  0.000  0.000  0.000  0.000  0.000  0.002
   17  0.000  0.000  0.000  0.000  0.000  0.001  0.000  0.000  0.000  0.000  0.000  0.000  0.000  0.000  0.000  0.000  0.002
   18  0.000  0.000  0.000  0.000  0.000  0.001  0.000  0.000  0.000  0.000  0.000  0.000  0.000  0.000  0.000  0.000  0.002
   19  0.000  0.000  0.000  0.000  0.000  0.001  0.000  0.000  0.000  0.000  0.000  0.000  0.000  0.000  0.000  0.000  0.002
   20  0.000  0.000  0.000  0.000  0.000  0.001  0.000  0.000  0.000  0.000  0.000  0.000  0.000  0.000  0.000  0.000  0.002
tot    0.000  0.647  0.000  0.000  0.000  0.006  0.000  0.000  0.000  0.001  0.002  0.001  0.000  0.000  0.000  0.000  0.657
```

The filled states of r²SCAN, per eV and atom, summed from VASP's projections with a Gaussian of standard deviation 0.15 eV, and the two spectra in barns per eV and atom, are below. Rows with next to no filled states are left out.

| Binding energy (eV) | Cl s | Cl p | Rb s | Rb p | Rb d | Cd s | Cd p | Cd d | Cd f | At 1.5 keV | At 6 keV |
| --- | --- | --- | --- | --- | --- | --- | --- | --- | --- | --- | --- |
| -0.4 | 0.000 | 0.005 | 0.000 | 0.000 | 0.000 | 0.000 | 0.000 | 0.000 | 0.000 | 55.7 | 0.629 |
| -0.2 | 0.000 | 0.112 | 0.000 | 0.000 | 0.000 | 0.000 | 0.000 | 0.011 | 0.000 | 206 | 2.33 |
| 0.0 | 0.000 | 0.611 | 0.000 | 0.002 | 0.001 | 0.001 | 0.003 | 0.055 | 0.001 | 474 | 5.41 |
| 0.2 | 0.001 | 1.148 | 0.000 | 0.007 | 0.003 | 0.002 | 0.005 | 0.089 | 0.003 | 738 | 8.53 |
| 0.4 | 0.001 | 1.326 | 0.001 | 0.015 | 0.005 | 0.002 | 0.006 | 0.081 | 0.003 | 852 | 10 |
| 0.6 | 0.001 | 1.241 | 0.001 | 0.020 | 0.006 | 0.002 | 0.007 | 0.054 | 0.004 | 793 | 9.56 |
| 0.8 | 0.002 | 0.913 | 0.002 | 0.015 | 0.004 | 0.001 | 0.009 | 0.034 | 0.004 | 639 | 7.91 |
| 1.0 | 0.002 | 0.657 | 0.002 | 0.009 | 0.002 | 0.001 | 0.012 | 0.025 | 0.003 | 488 | 6.24 |
| 1.2 | 0.002 | 0.518 | 0.002 | 0.006 | 0.001 | 0.001 | 0.018 | 0.016 | 0.003 | 399 | 5.33 |
| 1.4 | 0.002 | 0.542 | 0.001 | 0.006 | 0.001 | 0.002 | 0.031 | 0.014 | 0.003 | 370 | 5.15 |
| 1.6 | 0.002 | 0.555 | 0.001 | 0.005 | 0.001 | 0.003 | 0.036 | 0.016 | 0.003 | 352 | 5.04 |
| 1.8 | 0.002 | 0.440 | 0.001 | 0.004 | 0.001 | 0.002 | 0.032 | 0.014 | 0.002 | 311 | 4.56 |
| 2.0 | 0.002 | 0.333 | 0.000 | 0.004 | 0.001 | 0.002 | 0.028 | 0.012 | 0.001 | 264 | 3.96 |
| 2.2 | 0.003 | 0.311 | 0.000 | 0.003 | 0.001 | 0.002 | 0.029 | 0.012 | 0.001 | 227 | 3.51 |
| 2.4 | 0.003 | 0.281 | 0.000 | 0.003 | 0.001 | 0.003 | 0.028 | 0.009 | 0.000 | 188 | 3.1 |
| 2.6 | 0.003 | 0.136 | 0.000 | 0.002 | 0.000 | 0.008 | 0.012 | 0.005 | 0.000 | 156 | 3.07 |
| 2.8 | 0.008 | 0.132 | 0.000 | 0.001 | 0.000 | 0.038 | 0.002 | 0.009 | 0.000 | 168 | 4.15 |
| 3.0 | 0.012 | 0.235 | 0.000 | 0.002 | 0.000 | 0.083 | 0.001 | 0.015 | 0.000 | 208 | 5.67 |
| 3.2 | 0.009 | 0.255 | 0.000 | 0.002 | 0.000 | 0.098 | 0.000 | 0.014 | 0.000 | 205 | 5.79 |
| 3.4 | 0.004 | 0.135 | 0.000 | 0.001 | 0.000 | 0.054 | 0.000 | 0.007 | 0.000 | 138 | 3.96 |
| 3.6 | 0.001 | 0.024 | 0.000 | 0.000 | 0.000 | 0.010 | 0.000 | 0.001 | 0.000 | 60 | 1.73 |
| 3.8 | 0.000 | 0.001 | 0.000 | 0.000 | 0.000 | 0.000 | 0.000 | 0.000 | 0.000 | 16 | 0.461 |
| 5.6 | 0.000 | 0.000 | 0.000 | 0.000 | 0.000 | 0.000 | 0.000 | 0.002 | 0.000 | 305 | 3.71 |
| 5.8 | 0.001 | 0.001 | 0.000 | 0.000 | 0.000 | 0.000 | 0.000 | 0.097 | 0.000 | 1470 | 17.8 |
| 6.0 | 0.006 | 0.013 | 0.000 | 0.002 | 0.000 | 0.000 | 0.000 | 1.227 | 0.000 | 4030 | 49 |
| 6.2 | 0.020 | 0.054 | 0.000 | 0.006 | 0.000 | 0.001 | 0.000 | 3.513 | 0.000 | 6470 | 78.8 |
| 6.4 | 0.020 | 0.077 | 0.000 | 0.007 | 0.000 | 0.001 | 0.001 | 3.026 | 0.000 | 6250 | 76.1 |
| 6.6 | 0.007 | 0.042 | 0.000 | 0.003 | 0.000 | 0.000 | 0.000 | 1.117 | 0.000 | 3730 | 45.4 |
| 6.8 | 0.001 | 0.006 | 0.000 | 0.000 | 0.000 | 0.000 | 0.000 | 0.144 | 0.000 | 1380 | 16.8 |
| 7.0 | 0.000 | 0.000 | 0.000 | 0.000 | 0.000 | 0.000 | 0.000 | 0.004 | 0.000 | 316 | 3.85 |
| 7.8 | 0.000 | 0.000 | 0.000 | 0.025 | 0.000 | 0.000 | 0.000 | 0.000 | 0.000 | 381 | 11.2 |
| 8.0 | 0.003 | 0.002 | 0.000 | 0.489 | 0.000 | 0.000 | 0.000 | 0.001 | 0.000 | 1190 | 34.8 |
| 8.2 | 0.010 | 0.008 | 0.000 | 2.023 | 0.000 | 0.000 | 0.000 | 0.004 | 0.000 | 2080 | 61.2 |
| 8.4 | 0.009 | 0.010 | 0.000 | 1.948 | 0.000 | 0.000 | 0.000 | 0.004 | 0.000 | 2100 | 61.6 |
| 8.6 | 0.003 | 0.003 | 0.000 | 0.585 | 0.000 | 0.000 | 0.000 | 0.001 | 0.000 | 1240 | 36.4 |
| 8.8 | 0.000 | 0.001 | 0.000 | 0.074 | 0.000 | 0.000 | 0.000 | 0.000 | 0.000 | 439 | 12.9 |
| 9.0 | 0.000 | 0.000 | 0.000 | 0.003 | 0.000 | 0.000 | 0.000 | 0.000 | 0.000 | 95.9 | 2.82 |
| 12.6 | 0.001 | 0.000 | 0.000 | 0.000 | 0.000 | 0.000 | 0.000 | 0.000 | 0.000 | 60.4 | 2.14 |
| 12.8 | 0.041 | 0.000 | 0.000 | 0.000 | 0.000 | 0.000 | 0.000 | 0.001 | 0.000 | 266 | 9.44 |
| 13.0 | 0.423 | 0.000 | 0.000 | 0.003 | 0.000 | 0.001 | 0.002 | 0.006 | 0.000 | 681 | 24.2 |
| 13.2 | 0.922 | 0.001 | 0.000 | 0.005 | 0.000 | 0.003 | 0.005 | 0.014 | 0.001 | 1090 | 38.6 |
| 13.4 | 0.886 | 0.001 | 0.000 | 0.004 | 0.000 | 0.003 | 0.005 | 0.013 | 0.001 | 1230 | 43.6 |
| 13.6 | 0.772 | 0.000 | 0.000 | 0.002 | 0.000 | 0.003 | 0.005 | 0.011 | 0.001 | 1140 | 40.5 |
| 13.8 | 0.686 | 0.001 | 0.000 | 0.001 | 0.000 | 0.003 | 0.004 | 0.010 | 0.001 | 935 | 33.3 |
| 14.0 | 0.441 | 0.001 | 0.000 | 0.000 | 0.000 | 0.006 | 0.003 | 0.004 | 0.000 | 642 | 23 |
| 14.2 | 0.176 | 0.000 | 0.000 | 0.000 | 0.000 | 0.004 | 0.001 | 0.000 | 0.000 | 335 | 12 |
| 14.4 | 0.024 | 0.000 | 0.000 | 0.000 | 0.000 | 0.001 | 0.000 | 0.000 | 0.000 | 121 | 4.37 |
| 14.6 | 0.001 | 0.000 | 0.000 | 0.000 | 0.000 | 0.000 | 0.000 | 0.000 | 0.000 | 28 | 1.01 |
| 24.2 | 0.000 | 0.000 | 0.002 | 0.000 | 0.000 | 0.000 | 0.000 | 0.000 | 0.000 | 108 | 6.73 |
| 24.4 | 0.000 | 0.000 | 0.079 | 0.000 | 0.000 | 0.000 | 0.000 | 0.000 | 0.000 | 416 | 25.8 |
| 24.6 | 0.000 | 0.000 | 0.648 | 0.000 | 0.000 | 0.000 | 0.000 | 0.000 | 0.000 | 864 | 53.7 |
| 24.8 | 0.000 | 0.000 | 0.904 | 0.000 | 0.000 | 0.000 | 0.000 | 0.000 | 0.000 | 971 | 60.3 |
| 25.0 | 0.000 | 0.000 | 0.215 | 0.000 | 0.000 | 0.000 | 0.000 | 0.000 | 0.000 | 589 | 36.6 |
| 25.2 | 0.000 | 0.000 | 0.009 | 0.000 | 0.000 | 0.000 | 0.000 | 0.000 | 0.000 | 193 | 12 |

The peaks at 1.5 keV are below. A peak's place in LAK is the energy that has the same share of the electrons above it.

| Phase | Binding energy (eV) | In LAK (eV) | Height (b/eV per atom) | Made of |
| --- | --- | --- | --- | --- |
| RbCdCl3 | 0.4 ± <0.1 | 0.4 | 852 | Cl p 73%, Cd d 22% |
| RbCdCl3 | 6.3 ± <0.1 | 6.3 | 6770 | Cd d 99% |
| RbCdCl3 | 8.3 ± <0.1 | 8.3 | 2240 | Rb p 99% |
| RbCdCl3 | 13.4 ± 0.2 | 13.6 | 1230 | Cl s 97% |
| RbCdCl3 | 24.7 ± <0.1 | 24.7 | 989 | Rb s 100% |

### RbSr2Cl5, a competing phase

In r²SCAN, on a 4×3×2 mesh, the highest filled level is at 0.5974 eV. The settings and the last cycles are below, and then, as a sample of VASP's projections, those of the highest filled band at the first k-point. The atoms are 20 Cl, 4 Rb, 8 Sr, in that order.

```
ENCUT = 500
ISMEAR = 0
SIGMA = 0.03
METAGGA = R2SCAN
LORBIT = 1
RWIGS = 1.1 1.45 1.45

       N       E                     dE             d eps       ncg     rms          rms(c)
DAV:   6    -0.430683486810E+03    0.58023E-04   -0.31640E-04  4960   0.418E-02    0.286E-01
DAV:   7    -0.430683469172E+03    0.17637E-04   -0.56896E-05  2976   0.213E-02
   1 F= -.43068347E+03 E0= -.43068347E+03  d E =-.169188E-23

band   128 # energy    0.59735787 # occ.  2.00000000
ion      s     py     pz     px    dxy    dyz    dz2    dxz  x2-y2  fy3x2   fxyz   fyz2    fz3   fxz2   fzx2    fx3    tot
    1  0.000  0.051  0.008  0.005  0.000  0.000  0.000  0.000  0.000  0.000  0.000  0.000  0.000  0.000  0.000  0.000  0.064
    2  0.000  0.051  0.008  0.005  0.000  0.000  0.000  0.000  0.000  0.000  0.000  0.000  0.000  0.000  0.000  0.000  0.064
    3  0.000  0.051  0.008  0.005  0.000  0.000  0.000  0.000  0.000  0.000  0.000  0.000  0.000  0.000  0.000  0.000  0.064
    4  0.000  0.051  0.008  0.005  0.000  0.000  0.000  0.000  0.000  0.000  0.000  0.000  0.000  0.000  0.000  0.000  0.064
    5  0.000  0.012  0.003  0.002  0.000  0.000  0.000  0.000  0.000  0.000  0.000  0.000  0.000  0.000  0.000  0.000  0.018
    6  0.000  0.012  0.003  0.002  0.000  0.000  0.000  0.000  0.000  0.000  0.000  0.000  0.000  0.000  0.000  0.000  0.018
    7  0.000  0.012  0.003  0.002  0.000  0.000  0.000  0.000  0.000  0.000  0.000  0.000  0.000  0.000  0.000  0.000  0.018
    8  0.000  0.012  0.003  0.002  0.000  0.000  0.000  0.000  0.000  0.000  0.000  0.000  0.000  0.000  0.000  0.000  0.018
    9  0.000  0.011  0.000  0.000  0.000  0.000  0.000  0.000  0.000  0.000  0.000  0.000  0.000  0.000  0.000  0.000  0.011
   10  0.000  0.011  0.000  0.000  0.000  0.000  0.000  0.000  0.000  0.000  0.000  0.000  0.000  0.000  0.000  0.000  0.011
   11  0.000  0.011  0.000  0.000  0.000  0.000  0.000  0.000  0.000  0.000  0.000  0.000  0.000  0.000  0.000  0.000  0.011
   12  0.000  0.011  0.000  0.000  0.000  0.000  0.000  0.000  0.000  0.000  0.000  0.000  0.000  0.000  0.000  0.000  0.011
   13  0.000  0.032  0.001  0.003  0.000  0.000  0.000  0.000  0.000  0.000  0.000  0.000  0.000  0.000  0.000  0.000  0.036
   14  0.000  0.032  0.001  0.003  0.000  0.000  0.000  0.000  0.000  0.000  0.000  0.000  0.000  0.000  0.000  0.000  0.036
   15  0.000  0.032  0.001  0.003  0.000  0.000  0.000  0.000  0.000  0.000  0.000  0.000  0.000  0.000  0.000  0.000  0.036
   16  0.000  0.032  0.001  0.003  0.000  0.000  0.000  0.000  0.000  0.000  0.000  0.000  0.000  0.000  0.000  0.000  0.036
   17  0.000  0.032  0.001  0.000  0.000  0.000  0.000  0.000  0.000  0.000  0.000  0.000  0.000  0.000  0.000  0.000  0.034
   18  0.000  0.032  0.001  0.000  0.000  0.000  0.000  0.000  0.000  0.000  0.000  0.000  0.000  0.000  0.000  0.000  0.034
   19  0.000  0.032  0.001  0.000  0.000  0.000  0.000  0.000  0.000  0.000  0.000  0.000  0.000  0.000  0.000  0.000  0.034
   20  0.000  0.032  0.001  0.000  0.000  0.000  0.000  0.000  0.000  0.000  0.000  0.000  0.000  0.000  0.000  0.000  0.034
   21  0.000  0.001  0.000  0.000  0.000  0.000  0.000  0.000  0.000  0.000  0.000  0.000  0.000  0.000  0.000  0.000  0.001
   22  0.000  0.001  0.000  0.000  0.000  0.000  0.000  0.000  0.000  0.000  0.000  0.000  0.000  0.000  0.000  0.000  0.001
   23  0.000  0.001  0.000  0.000  0.000  0.000  0.000  0.000  0.000  0.000  0.000  0.000  0.000  0.000  0.000  0.000  0.001
   24  0.000  0.001  0.000  0.000  0.000  0.000  0.000  0.000  0.000  0.000  0.000  0.000  0.000  0.000  0.000  0.000  0.001
   25  0.000  0.000  0.000  0.000  0.000  0.000  0.000  0.000  0.000  0.000  0.000  0.000  0.000  0.000  0.000  0.000  0.001
   26  0.000  0.000  0.000  0.000  0.000  0.000  0.000  0.000  0.000  0.000  0.000  0.000  0.000  0.000  0.000  0.000  0.001
   27  0.000  0.000  0.000  0.000  0.000  0.000  0.000  0.000  0.000  0.000  0.000  0.000  0.000  0.000  0.000  0.000  0.001
   28  0.000  0.000  0.000  0.000  0.000  0.000  0.000  0.000  0.000  0.000  0.000  0.000  0.000  0.000  0.000  0.000  0.001
   29  0.000  0.001  0.000  0.000  0.000  0.000  0.000  0.000  0.000  0.000  0.000  0.000  0.000  0.000  0.000  0.000  0.002
   30  0.000  0.001  0.000  0.000  0.000  0.000  0.000  0.000  0.000  0.000  0.000  0.000  0.000  0.000  0.000  0.000  0.002
   31  0.000  0.001  0.000  0.000  0.000  0.000  0.000  0.000  0.000  0.000  0.000  0.000  0.000  0.000  0.000  0.000  0.002
   32  0.000  0.001  0.000  0.000  0.000  0.000  0.000  0.000  0.000  0.000  0.000  0.000  0.000  0.000  0.000  0.000  0.002
tot    0.000  0.561  0.056  0.040  0.000  0.001  0.001  0.001  0.002  0.000  0.000  0.000  0.000  0.000  0.001  0.000  0.663
```

In LAK, on a 4×3×2 mesh, the highest filled level is at 0.5563 eV. The settings and the last cycles are below, and then, as a sample of VASP's projections, those of the highest filled band at the first k-point. The atoms are 20 Cl, 4 Rb, 8 Sr, in that order.

```
ENCUT = 500
ISMEAR = 0
SIGMA = 0.03
METAGGA = LAK
LORBIT = 1
RWIGS = 1.1 1.45 1.45

       N       E                     dE             d eps       ncg     rms          rms(c)
DAV:   9     0.115432038885E+03    0.36078E-04   -0.12524E-04  3032   0.373E-02    0.210E-02
DAV:  10     0.115432044224E+03    0.53384E-05   -0.17402E-05  2536   0.204E-02
   1 F= 0.11543204E+03 E0= 0.11543204E+03  d E =-.500025E-34

band   128 # energy    0.55630552 # occ.  2.00000000
ion      s     py     pz     px    dxy    dyz    dz2    dxz  x2-y2  fy3x2   fxyz   fyz2    fz3   fxz2   fzx2    fx3    tot
    1  0.000  0.051  0.008  0.005  0.000  0.000  0.000  0.000  0.000  0.000  0.000  0.000  0.000  0.000  0.000  0.000  0.065
    2  0.000  0.051  0.008  0.005  0.000  0.000  0.000  0.000  0.000  0.000  0.000  0.000  0.000  0.000  0.000  0.000  0.065
    3  0.000  0.051  0.008  0.005  0.000  0.000  0.000  0.000  0.000  0.000  0.000  0.000  0.000  0.000  0.000  0.000  0.065
    4  0.000  0.051  0.008  0.005  0.000  0.000  0.000  0.000  0.000  0.000  0.000  0.000  0.000  0.000  0.000  0.000  0.065
    5  0.000  0.012  0.003  0.002  0.000  0.000  0.000  0.000  0.000  0.000  0.000  0.000  0.000  0.000  0.000  0.000  0.017
    6  0.000  0.012  0.003  0.002  0.000  0.000  0.000  0.000  0.000  0.000  0.000  0.000  0.000  0.000  0.000  0.000  0.017
    7  0.000  0.012  0.003  0.002  0.000  0.000  0.000  0.000  0.000  0.000  0.000  0.000  0.000  0.000  0.000  0.000  0.017
    8  0.000  0.012  0.003  0.002  0.000  0.000  0.000  0.000  0.000  0.000  0.000  0.000  0.000  0.000  0.000  0.000  0.017
    9  0.000  0.010  0.000  0.000  0.000  0.000  0.000  0.000  0.000  0.000  0.000  0.000  0.000  0.000  0.000  0.000  0.010
   10  0.000  0.010  0.000  0.000  0.000  0.000  0.000  0.000  0.000  0.000  0.000  0.000  0.000  0.000  0.000  0.000  0.010
   11  0.000  0.010  0.000  0.000  0.000  0.000  0.000  0.000  0.000  0.000  0.000  0.000  0.000  0.000  0.000  0.000  0.010
   12  0.000  0.010  0.000  0.000  0.000  0.000  0.000  0.000  0.000  0.000  0.000  0.000  0.000  0.000  0.000  0.000  0.010
   13  0.000  0.032  0.001  0.003  0.000  0.000  0.000  0.000  0.000  0.000  0.000  0.000  0.000  0.000  0.000  0.000  0.037
   14  0.000  0.032  0.001  0.003  0.000  0.000  0.000  0.000  0.000  0.000  0.000  0.000  0.000  0.000  0.000  0.000  0.037
   15  0.000  0.032  0.001  0.003  0.000  0.000  0.000  0.000  0.000  0.000  0.000  0.000  0.000  0.000  0.000  0.000  0.037
   16  0.000  0.032  0.001  0.003  0.000  0.000  0.000  0.000  0.000  0.000  0.000  0.000  0.000  0.000  0.000  0.000  0.037
   17  0.000  0.031  0.001  0.000  0.000  0.000  0.000  0.000  0.000  0.000  0.000  0.000  0.000  0.000  0.000  0.000  0.033
   18  0.000  0.031  0.001  0.000  0.000  0.000  0.000  0.000  0.000  0.000  0.000  0.000  0.000  0.000  0.000  0.000  0.033
   19  0.000  0.031  0.001  0.000  0.000  0.000  0.000  0.000  0.000  0.000  0.000  0.000  0.000  0.000  0.000  0.000  0.033
   20  0.000  0.031  0.001  0.000  0.000  0.000  0.000  0.000  0.000  0.000  0.000  0.000  0.000  0.000  0.000  0.000  0.033
   21  0.000  0.001  0.000  0.000  0.000  0.000  0.000  0.000  0.000  0.000  0.000  0.000  0.000  0.000  0.000  0.000  0.001
   22  0.000  0.001  0.000  0.000  0.000  0.000  0.000  0.000  0.000  0.000  0.000  0.000  0.000  0.000  0.000  0.000  0.001
   23  0.000  0.001  0.000  0.000  0.000  0.000  0.000  0.000  0.000  0.000  0.000  0.000  0.000  0.000  0.000  0.000  0.001
   24  0.000  0.001  0.000  0.000  0.000  0.000  0.000  0.000  0.000  0.000  0.000  0.000  0.000  0.000  0.000  0.000  0.001
   25  0.000  0.000  0.000  0.000  0.000  0.000  0.000  0.000  0.000  0.000  0.000  0.000  0.000  0.000  0.000  0.000  0.001
   26  0.000  0.000  0.000  0.000  0.000  0.000  0.000  0.000  0.000  0.000  0.000  0.000  0.000  0.000  0.000  0.000  0.001
   27  0.000  0.000  0.000  0.000  0.000  0.000  0.000  0.000  0.000  0.000  0.000  0.000  0.000  0.000  0.000  0.000  0.001
   28  0.000  0.000  0.000  0.000  0.000  0.000  0.000  0.000  0.000  0.000  0.000  0.000  0.000  0.000  0.000  0.000  0.001
   29  0.000  0.001  0.000  0.000  0.000  0.000  0.000  0.000  0.000  0.000  0.000  0.000  0.000  0.000  0.000  0.000  0.002
   30  0.000  0.001  0.000  0.000  0.000  0.000  0.000  0.000  0.000  0.000  0.000  0.000  0.000  0.000  0.000  0.000  0.002
   31  0.000  0.001  0.000  0.000  0.000  0.000  0.000  0.000  0.000  0.000  0.000  0.000  0.000  0.000  0.000  0.000  0.002
   32  0.000  0.001  0.000  0.000  0.000  0.000  0.000  0.000  0.000  0.000  0.000  0.000  0.000  0.000  0.000  0.000  0.002
tot    0.000  0.555  0.057  0.044  0.000  0.001  0.001  0.001  0.002  0.000  0.000  0.000  0.000  0.000  0.000  0.000  0.662
```

The filled states of r²SCAN, per eV and atom, summed from VASP's projections with a Gaussian of standard deviation 0.15 eV, and the two spectra in barns per eV and atom, are below. Rows with next to no filled states are left out.

| Binding energy (eV) | Cl s | Cl p | Rb s | Rb p | Sr s | Sr p | Sr d | At 1.5 keV | At 6 keV |
| --- | --- | --- | --- | --- | --- | --- | --- | --- | --- |
| -0.4 | 0.000 | 0.002 | 0.000 | 0.000 | 0.000 | 0.000 | 0.000 | 25 | 0.28 |
| -0.2 | 0.000 | 0.063 | 0.000 | 0.000 | 0.000 | 0.000 | 0.001 | 102 | 1.14 |
| 0.0 | 0.000 | 0.401 | 0.000 | 0.002 | 0.000 | 0.003 | 0.004 | 265 | 2.96 |
| 0.2 | 0.000 | 0.925 | 0.000 | 0.003 | 0.000 | 0.007 | 0.010 | 472 | 5.29 |
| 0.4 | 0.001 | 1.272 | 0.000 | 0.004 | 0.001 | 0.010 | 0.018 | 626 | 7.05 |
| 0.6 | 0.001 | 1.283 | 0.000 | 0.004 | 0.001 | 0.011 | 0.023 | 671 | 7.64 |
| 0.8 | 0.002 | 1.078 | 0.000 | 0.005 | 0.002 | 0.011 | 0.021 | 649 | 7.57 |
| 1.0 | 0.002 | 1.088 | 0.000 | 0.008 | 0.003 | 0.012 | 0.022 | 620 | 7.49 |
| 1.2 | 0.003 | 1.038 | 0.001 | 0.011 | 0.004 | 0.013 | 0.022 | 577 | 7.2 |
| 1.4 | 0.003 | 0.798 | 0.001 | 0.009 | 0.004 | 0.013 | 0.016 | 504 | 6.49 |
| 1.6 | 0.003 | 0.681 | 0.001 | 0.007 | 0.003 | 0.014 | 0.014 | 439 | 5.77 |
| 1.8 | 0.002 | 0.646 | 0.001 | 0.005 | 0.004 | 0.015 | 0.015 | 396 | 5.3 |
| 2.0 | 0.002 | 0.615 | 0.001 | 0.003 | 0.007 | 0.013 | 0.015 | 349 | 4.78 |
| 2.2 | 0.002 | 0.488 | 0.001 | 0.002 | 0.011 | 0.007 | 0.010 | 267 | 3.74 |
| 2.4 | 0.001 | 0.227 | 0.000 | 0.001 | 0.007 | 0.002 | 0.004 | 155 | 2.23 |
| 2.6 | 0.000 | 0.034 | 0.000 | 0.000 | 0.001 | 0.000 | 0.001 | 61.2 | 0.893 |
| 2.8 | 0.000 | 0.001 | 0.000 | 0.000 | 0.000 | 0.000 | 0.000 | 15.1 | 0.222 |
| 7.8 | 0.000 | 0.000 | 0.000 | 0.001 | 0.000 | 0.000 | 0.000 | 78.1 | 2.3 |
| 8.0 | 0.000 | 0.000 | 0.000 | 0.041 | 0.000 | 0.000 | 0.000 | 376 | 11.1 |
| 8.2 | 0.003 | 0.002 | 0.000 | 0.576 | 0.000 | 0.000 | 0.000 | 996 | 29.3 |
| 8.4 | 0.009 | 0.005 | 0.000 | 1.608 | 0.000 | 0.000 | 0.000 | 1460 | 42.9 |
| 8.6 | 0.005 | 0.003 | 0.000 | 0.901 | 0.000 | 0.000 | 0.000 | 1180 | 34.6 |
| 8.8 | 0.001 | 0.000 | 0.000 | 0.101 | 0.000 | 0.000 | 0.000 | 524 | 15.4 |
| 9.0 | 0.000 | 0.000 | 0.000 | 0.002 | 0.000 | 0.000 | 0.000 | 129 | 3.79 |
| 12.2 | 0.001 | 0.000 | 0.000 | 0.000 | 0.000 | 0.000 | 0.000 | 59 | 2.08 |
| 12.4 | 0.041 | 0.000 | 0.000 | 0.000 | 0.000 | 0.006 | 0.000 | 256 | 9.01 |
| 12.6 | 0.331 | 0.000 | 0.000 | 0.001 | 0.000 | 0.049 | 0.000 | 698 | 24.6 |
| 12.8 | 0.790 | 0.000 | 0.000 | 0.002 | 0.000 | 0.112 | 0.001 | 1290 | 45.4 |
| 13.0 | 1.270 | 0.000 | 0.000 | 0.003 | 0.001 | 0.160 | 0.002 | 1680 | 59.3 |
| 13.2 | 1.116 | 0.000 | 0.000 | 0.002 | 0.001 | 0.122 | 0.002 | 1540 | 54.4 |
| 13.4 | 0.541 | 0.000 | 0.000 | 0.001 | 0.001 | 0.057 | 0.001 | 988 | 35 |
| 13.6 | 0.169 | 0.000 | 0.000 | 0.000 | 0.001 | 0.017 | 0.000 | 451 | 16 |
| 13.8 | 0.027 | 0.000 | 0.000 | 0.000 | 0.000 | 0.002 | 0.000 | 147 | 5.21 |
| 14.0 | 0.001 | 0.000 | 0.000 | 0.000 | 0.000 | 0.000 | 0.000 | 34.8 | 1.23 |
| 14.4 | 0.000 | 0.000 | 0.000 | 0.000 | 0.000 | 0.004 | 0.000 | 182 | 5.61 |
| 14.6 | 0.003 | 0.000 | 0.000 | 0.000 | 0.000 | 0.125 | 0.000 | 754 | 23.2 |
| 14.8 | 0.027 | 0.002 | 0.000 | 0.000 | 0.000 | 0.981 | 0.000 | 1850 | 57.1 |
| 15.0 | 0.078 | 0.004 | 0.000 | 0.000 | 0.000 | 2.052 | 0.000 | 2830 | 87.3 |
| 15.2 | 0.116 | 0.003 | 0.000 | 0.000 | 0.000 | 1.846 | 0.000 | 2840 | 87.9 |
| 15.4 | 0.101 | 0.001 | 0.000 | 0.000 | 0.000 | 1.062 | 0.000 | 1950 | 60.2 |
| 15.6 | 0.026 | 0.000 | 0.000 | 0.000 | 0.000 | 0.233 | 0.000 | 888 | 27.5 |
| 15.8 | 0.001 | 0.000 | 0.000 | 0.000 | 0.000 | 0.012 | 0.000 | 256 | 7.94 |
| 24.4 | 0.000 | 0.000 | 0.005 | 0.000 | 0.000 | 0.000 | 0.000 | 116 | 7.23 |
| 24.6 | 0.000 | 0.000 | 0.126 | 0.000 | 0.000 | 0.000 | 0.000 | 361 | 22.4 |
| 24.8 | 0.000 | 0.000 | 0.558 | 0.000 | 0.000 | 0.000 | 0.000 | 604 | 37.5 |
| 25.0 | 0.000 | 0.000 | 0.418 | 0.000 | 0.000 | 0.000 | 0.000 | 546 | 33.9 |
| 25.2 | 0.000 | 0.000 | 0.053 | 0.000 | 0.000 | 0.000 | 0.000 | 267 | 16.6 |
| 25.4 | 0.000 | 0.000 | 0.001 | 0.000 | 0.000 | 0.000 | 0.000 | 70.4 | 4.37 |
| 33.0 | 0.000 | 0.000 | 0.000 | 0.000 | 0.008 | 0.000 | 0.000 | 175 | 11 |
| 33.2 | 0.000 | 0.000 | 0.000 | 0.000 | 0.169 | 0.000 | 0.000 | 559 | 35.1 |
| 33.4 | 0.000 | 0.000 | 0.000 | 0.000 | 0.667 | 0.000 | 0.000 | 1060 | 66.7 |
| 33.6 | 0.000 | 0.000 | 0.000 | 0.000 | 0.827 | 0.000 | 0.000 | 1270 | 79.9 |
| 33.8 | 0.000 | 0.000 | 0.000 | 0.000 | 0.569 | 0.000 | 0.000 | 1010 | 63.6 |
| 34.0 | 0.000 | 0.000 | 0.000 | 0.000 | 0.103 | 0.000 | 0.000 | 701 | 44 |

The peaks at 1.5 keV are below. A peak's place in LAK is the energy that has the same share of the electrons above it.

| Phase | Binding energy (eV) | In LAK (eV) | Height (b/eV per atom) | Made of |
| --- | --- | --- | --- | --- |
| RbSr2Cl5 | 0.6 ± <0.1 | 0.6 | 671 | Cl p 93% |
| RbSr2Cl5 | 8.4 ± <0.1 | 8.4 | 1460 | Rb p 99% |
| RbSr2Cl5 | 13.1 ± 0.2 | 13.3 | 1680 | Cl s 87%, Sr p 13% |
| RbSr2Cl5 | 15.1 ± <0.1 | 15.1 | 2980 | Sr p 96% |
| RbSr2Cl5 | 24.9 ± 0.1 | 24.8 | 620 | Rb s 100% |
| RbSr2Cl5 | 33.6 ± 0.2 | 33.8 | 1270 | Sr s 100% |

### Rb4CdCl6, a competing phase

In r²SCAN, on a 3×3×3 mesh, the highest filled level is at -0.4461 eV. The settings and the last cycles are below, and then, as a sample of VASP's projections, those of the highest filled band at the first k-point. The atoms are 12 Cl, 8 Rb, 2 Cd, in that order.

```
ENCUT = 500
ISMEAR = 0
SIGMA = 0.03
METAGGA = R2SCAN
LORBIT = 1
RWIGS = 1.1 1.45 1.44

       N       E                     dE             d eps       ncg     rms          rms(c)
DAV:  26    -0.286544654050E+03    0.28644E-04   -0.13334E-04  1512   0.316E-02    0.465E-01
DAV:  27    -0.286544659615E+03   -0.55647E-05   -0.18272E-05   976   0.211E-02
   1 F= -.28654466E+03 E0= -.28654466E+03  d E =-.163567E-23

band    90 # energy   -0.48728100 # occ.  2.00000000
ion      s     py     pz     px    dxy    dyz    dz2    dxz  x2-y2  fy3x2   fxyz   fyz2    fz3   fxz2   fzx2    fx3    tot
    1  0.000  0.027  0.002  0.031  0.000  0.000  0.000  0.000  0.000  0.000  0.000  0.000  0.000  0.000  0.000  0.000  0.060
    2  0.000  0.001  0.001  0.080  0.000  0.000  0.000  0.000  0.000  0.000  0.000  0.000  0.000  0.000  0.000  0.000  0.082
    3  0.000  0.003  0.004  0.004  0.000  0.000  0.000  0.000  0.000  0.000  0.000  0.000  0.000  0.000  0.000  0.000  0.011
    4  0.000  0.035  0.001  0.035  0.000  0.000  0.000  0.000  0.000  0.000  0.000  0.000  0.000  0.000  0.000  0.000  0.072
    5  0.000  0.002  0.004  0.002  0.000  0.000  0.000  0.000  0.000  0.000  0.000  0.000  0.000  0.000  0.000  0.000  0.009
    6  0.000  0.001  0.001  0.071  0.000  0.000  0.000  0.000  0.000  0.000  0.000  0.000  0.000  0.000  0.000  0.000  0.073
    7  0.000  0.027  0.002  0.031  0.000  0.000  0.000  0.000  0.000  0.000  0.000  0.000  0.000  0.000  0.000  0.000  0.060
    8  0.000  0.001  0.001  0.080  0.000  0.000  0.000  0.000  0.000  0.000  0.000  0.000  0.000  0.000  0.000  0.000  0.082
    9  0.000  0.003  0.004  0.004  0.000  0.000  0.000  0.000  0.000  0.000  0.000  0.000  0.000  0.000  0.000  0.000  0.011
   10  0.000  0.035  0.001  0.035  0.000  0.000  0.000  0.000  0.000  0.000  0.000  0.000  0.000  0.000  0.000  0.000  0.072
   11  0.000  0.001  0.001  0.071  0.000  0.000  0.000  0.000  0.000  0.000  0.000  0.000  0.000  0.000  0.000  0.000  0.073
   12  0.000  0.002  0.004  0.002  0.000  0.000  0.000  0.000  0.000  0.000  0.000  0.000  0.000  0.000  0.000  0.000  0.009
   13 -0.000  0.000  0.000  0.001  0.000  0.000  0.000  0.000  0.000  0.000  0.000  0.000  0.000  0.000  0.000  0.000  0.002
   14  0.000  0.000  0.000  0.001  0.000  0.000  0.000  0.000  0.000  0.000  0.000  0.000  0.000  0.000  0.000  0.000  0.002
   15  0.000  0.000  0.000  0.000  0.000  0.000  0.000  0.000  0.000  0.000  0.000  0.000  0.000  0.000  0.000  0.000  0.001
   16  0.000  0.000  0.000  0.000  0.000  0.000  0.000  0.000  0.000  0.000  0.000  0.000  0.000  0.000  0.000  0.000  0.001
   17  0.000  0.000  0.000  0.000  0.000  0.000  0.000  0.000  0.000  0.000  0.000  0.000  0.000  0.000  0.000  0.000  0.001
   18  0.000  0.000  0.000  0.000  0.000  0.000  0.000  0.000  0.000  0.000  0.000  0.000  0.000  0.000  0.000  0.000  0.001
   19  0.000  0.000  0.000  0.000  0.000  0.000  0.000  0.000  0.000  0.000  0.000  0.000  0.000  0.000  0.000  0.000  0.001
   20  0.000  0.000  0.000  0.000  0.000  0.000  0.000  0.000  0.000  0.000  0.000  0.000  0.000  0.000  0.000  0.000  0.001
   21  0.000  0.000  0.000  0.000  0.000  0.010  0.000  0.008  0.005  0.000  0.000  0.000  0.000  0.000  0.000  0.000  0.023
   22  0.000  0.000  0.000  0.000  0.000  0.007  0.000  0.010  0.005  0.000  0.000  0.000  0.000  0.000  0.000  0.000  0.023
tot    0.000  0.139  0.028  0.450  0.001  0.018  0.000  0.019  0.011  0.000  0.000  0.000  0.000  0.000  0.000  0.000  0.667
```

In LAK, on a 3×3×3 mesh, the highest filled level is at -0.5222 eV. The settings and the last cycles are below, and then, as a sample of VASP's projections, those of the highest filled band at the first k-point. The atoms are 12 Cl, 8 Rb, 2 Cd, in that order.

```
ENCUT = 500
ISMEAR = 0
SIGMA = 0.03
METAGGA = LAK
LORBIT = 1
RWIGS = 1.1 1.45 1.44

       N       E                     dE             d eps       ncg     rms          rms(c)
DAV:  15     0.161249380124E+03   -0.28803E-04   -0.13164E-04  1584   0.484E-02    0.728E-02
DAV:  16     0.161249389080E+03    0.89561E-05   -0.19341E-05   904   0.242E-02
   1 F= 0.16124939E+03 E0= 0.16124939E+03  d E =-.474460E-24

band    90 # energy   -0.56144120 # occ.  2.00000000
ion      s     py     pz     px    dxy    dyz    dz2    dxz  x2-y2  fy3x2   fxyz   fyz2    fz3   fxz2   fzx2    fx3    tot
    1  0.000  0.036  0.001  0.037  0.000  0.000  0.000  0.000  0.000  0.000  0.000  0.000  0.000  0.000  0.000  0.000  0.074
    2  0.000  0.000  0.002  0.070  0.000  0.000  0.000  0.000  0.000  0.000  0.000  0.000  0.000  0.000  0.000  0.000  0.072
    3  0.000  0.001  0.005  0.002  0.000  0.000  0.000  0.000  0.000  0.000  0.000  0.000  0.000  0.000  0.000  0.000  0.008
    4  0.000  0.025  0.001  0.031  0.000  0.000  0.000  0.000  0.000  0.000  0.000  0.000  0.000  0.000  0.000  0.000  0.058
    5  0.000  0.001  0.005  0.004  0.000  0.000  0.000  0.000  0.000  0.000  0.000  0.000  0.000  0.000  0.000  0.000  0.011
    6  0.000  0.001  0.001  0.083  0.000  0.000  0.000  0.000  0.000  0.000  0.000  0.000  0.000  0.000  0.000  0.000  0.085
    7  0.000  0.036  0.001  0.037  0.000  0.000  0.000  0.000  0.000  0.000  0.000  0.000  0.000  0.000  0.000  0.000  0.074
    8  0.000  0.000  0.002  0.070  0.000  0.000  0.000  0.000  0.000  0.000  0.000  0.000  0.000  0.000  0.000  0.000  0.072
    9  0.000  0.001  0.005  0.002  0.000  0.000  0.000  0.000  0.000  0.000  0.000  0.000  0.000  0.000  0.000  0.000  0.008
   10  0.000  0.025  0.001  0.031  0.000  0.000  0.000  0.000  0.000  0.000  0.000  0.000  0.000  0.000  0.000  0.000  0.058
   11  0.000  0.001  0.001  0.083  0.000  0.000  0.000  0.000  0.000  0.000  0.000  0.000  0.000  0.000  0.000  0.000  0.085
   12  0.000  0.001  0.005  0.004  0.000  0.000  0.000  0.000  0.000  0.000  0.000  0.000  0.000  0.000  0.000  0.000  0.011
   13  0.000  0.000  0.000  0.001  0.000  0.000  0.000  0.000  0.000  0.000  0.000  0.000  0.000  0.000  0.000  0.000  0.002
   14  0.000  0.000  0.000  0.001  0.000  0.000  0.000  0.000  0.000  0.000  0.000  0.000  0.000  0.000  0.000  0.000  0.002
   15  0.000  0.000  0.000  0.000  0.000  0.000  0.000  0.000  0.000  0.000  0.000  0.000  0.000  0.000  0.000  0.000  0.001
   16  0.000  0.000  0.000  0.000  0.000  0.000  0.000  0.000  0.000  0.000  0.000  0.000  0.000  0.000  0.000  0.000  0.001
   17  0.000  0.000  0.000  0.000  0.000  0.000  0.000  0.000  0.000  0.000  0.000  0.000  0.000  0.000  0.000  0.000  0.001
   18  0.000  0.000  0.000  0.000  0.000  0.000  0.000  0.000  0.000  0.000  0.000  0.000  0.000  0.000  0.000  0.000  0.001
   19  0.000  0.000  0.000  0.000  0.000  0.000  0.000  0.000  0.000  0.000  0.000  0.000  0.000  0.000  0.000  0.000  0.001
   20  0.000  0.000  0.000  0.000  0.000  0.000  0.000  0.000  0.000  0.000  0.000  0.000  0.000  0.000  0.000  0.000  0.001
   21  0.000  0.000  0.000  0.000  0.000  0.006  0.000  0.010  0.005  0.000  0.000  0.000  0.000  0.000  0.000  0.000  0.022
   22  0.000  0.000  0.000  0.000  0.000  0.010  0.000  0.007  0.005  0.000  0.000  0.000  0.000  0.000  0.000  0.000  0.022
tot    0.000  0.132  0.030  0.456  0.001  0.017  0.000  0.018  0.011  0.000  0.000  0.000  0.000  0.000  0.000  0.000  0.665
```

The filled states of r²SCAN, per eV and atom, summed from VASP's projections with a Gaussian of standard deviation 0.15 eV, and the two spectra in barns per eV and atom, are below. Rows with next to no filled states are left out.

| Binding energy (eV) | Cl s | Cl p | Rb s | Rb p | Rb d | Cd s | Cd p | Cd d | At 1.5 keV | At 6 keV |
| --- | --- | --- | --- | --- | --- | --- | --- | --- | --- | --- |
| -0.4 | 0.000 | 0.006 | 0.000 | 0.000 | 0.000 | 0.000 | 0.000 | 0.001 | 54.6 | 0.618 |
| -0.2 | 0.000 | 0.118 | 0.000 | 0.001 | 0.000 | 0.000 | 0.000 | 0.011 | 194 | 2.2 |
| 0.0 | 0.000 | 0.594 | 0.000 | 0.005 | 0.002 | 0.000 | 0.001 | 0.045 | 432 | 4.95 |
| 0.2 | 0.001 | 1.136 | 0.000 | 0.013 | 0.005 | 0.000 | 0.002 | 0.048 | 666 | 7.74 |
| 0.4 | 0.001 | 1.374 | 0.001 | 0.022 | 0.007 | 0.000 | 0.003 | 0.026 | 795 | 9.43 |
| 0.6 | 0.001 | 1.426 | 0.002 | 0.029 | 0.010 | 0.000 | 0.004 | 0.013 | 806 | 9.83 |
| 0.8 | 0.001 | 1.223 | 0.003 | 0.030 | 0.010 | 0.000 | 0.003 | 0.013 | 722 | 9.08 |
| 1.0 | 0.001 | 0.873 | 0.004 | 0.027 | 0.007 | 0.000 | 0.003 | 0.020 | 574 | 7.49 |
| 1.2 | 0.001 | 0.540 | 0.004 | 0.017 | 0.003 | 0.000 | 0.004 | 0.017 | 421 | 5.75 |
| 1.4 | 0.001 | 0.342 | 0.002 | 0.009 | 0.002 | 0.000 | 0.017 | 0.005 | 337 | 4.91 |
| 1.6 | 0.003 | 0.619 | 0.003 | 0.014 | 0.003 | 0.000 | 0.044 | 0.002 | 314 | 4.78 |
| 1.8 | 0.002 | 0.444 | 0.002 | 0.009 | 0.002 | 0.000 | 0.032 | 0.001 | 240 | 3.7 |
| 2.0 | 0.000 | 0.078 | 0.000 | 0.001 | 0.000 | 0.000 | 0.005 | 0.000 | 116 | 1.8 |
| 2.2 | 0.000 | 0.003 | 0.000 | 0.000 | 0.000 | 0.000 | 0.000 | 0.000 | 34.9 | 0.577 |
| 2.4 | 0.000 | 0.001 | 0.000 | 0.000 | 0.000 | 0.000 | 0.000 | 0.000 | 19.7 | 0.54 |
| 2.6 | 0.001 | 0.025 | 0.000 | 0.000 | 0.000 | 0.010 | 0.000 | 0.000 | 50 | 1.58 |
| 2.8 | 0.006 | 0.143 | 0.000 | 0.003 | 0.001 | 0.057 | 0.000 | 0.000 | 92.6 | 2.93 |
| 3.0 | 0.007 | 0.153 | 0.000 | 0.003 | 0.001 | 0.060 | 0.000 | 0.000 | 95 | 3.01 |
| 3.2 | 0.001 | 0.032 | 0.000 | 0.001 | 0.000 | 0.013 | 0.000 | 0.000 | 53.7 | 1.7 |
| 3.4 | 0.000 | 0.001 | 0.000 | 0.000 | 0.000 | 0.001 | 0.000 | 0.000 | 16.7 | 0.529 |
| 5.6 | 0.000 | 0.000 | 0.000 | 0.000 | 0.000 | 0.000 | 0.000 | 0.006 | 382 | 4.65 |
| 5.8 | 0.000 | 0.002 | 0.000 | 0.001 | 0.000 | 0.000 | 0.000 | 0.207 | 1410 | 17.2 |
| 6.0 | 0.005 | 0.018 | 0.000 | 0.006 | 0.000 | 0.000 | 0.000 | 1.403 | 2890 | 35.1 |
| 6.2 | 0.014 | 0.038 | 0.000 | 0.007 | 0.000 | 0.000 | 0.000 | 1.935 | 3280 | 39.9 |
| 6.4 | 0.006 | 0.016 | 0.000 | 0.002 | 0.000 | 0.000 | 0.000 | 0.580 | 2070 | 25.3 |
| 6.6 | 0.001 | 0.001 | 0.000 | 0.000 | 0.000 | 0.000 | 0.000 | 0.037 | 729 | 8.91 |
| 7.8 | 0.000 | 0.000 | 0.000 | 0.001 | 0.000 | 0.000 | 0.000 | 0.000 | 189 | 5.57 |
| 8.0 | 0.001 | 0.000 | 0.000 | 0.092 | 0.000 | 0.000 | 0.000 | 0.000 | 943 | 27.8 |
| 8.2 | 0.011 | 0.003 | 0.000 | 1.370 | 0.000 | 0.000 | 0.000 | 0.001 | 2630 | 77.3 |
| 8.4 | 0.027 | 0.014 | 0.000 | 4.310 | 0.000 | 0.000 | 0.000 | 0.004 | 4110 | 121 |
| 8.6 | 0.015 | 0.013 | 0.000 | 3.074 | 0.000 | 0.000 | 0.000 | 0.003 | 3610 | 106 |
| 8.8 | 0.002 | 0.003 | 0.000 | 0.520 | 0.000 | 0.000 | 0.000 | 0.001 | 1790 | 52.5 |
| 9.0 | 0.000 | 0.000 | 0.000 | 0.020 | 0.000 | 0.000 | 0.000 | 0.000 | 500 | 14.7 |
| 12.6 | 0.007 | 0.000 | 0.000 | 0.000 | 0.000 | 0.000 | 0.000 | 0.000 | 206 | 7.33 |
| 12.8 | 0.217 | 0.000 | 0.000 | 0.001 | 0.000 | 0.000 | 0.001 | 0.002 | 728 | 25.9 |
| 13.0 | 1.265 | 0.000 | 0.000 | 0.009 | 0.000 | 0.000 | 0.004 | 0.011 | 1450 | 51.8 |
| 13.2 | 1.633 | 0.000 | 0.001 | 0.014 | 0.000 | 0.003 | 0.005 | 0.011 | 1670 | 59.8 |
| 13.4 | 0.698 | 0.000 | 0.001 | 0.008 | 0.000 | 0.006 | 0.001 | 0.002 | 1150 | 41.2 |
| 13.6 | 0.148 | 0.000 | 0.000 | 0.002 | 0.000 | 0.002 | 0.000 | 0.000 | 491 | 17.7 |
| 13.8 | 0.009 | 0.000 | 0.000 | 0.000 | 0.000 | 0.000 | 0.000 | 0.000 | 133 | 4.79 |
| 24.4 | 0.000 | 0.000 | 0.009 | 0.000 | 0.000 | 0.000 | 0.000 | 0.000 | 280 | 17.4 |
| 24.6 | 0.000 | 0.000 | 0.270 | 0.000 | 0.000 | 0.000 | 0.000 | 0.000 | 936 | 58.1 |
| 24.8 | 0.000 | 0.000 | 1.467 | 0.000 | 0.000 | 0.000 | 0.000 | 0.000 | 1690 | 105 |
| 25.0 | 0.000 | 0.000 | 1.391 | 0.000 | 0.000 | 0.000 | 0.000 | 0.000 | 1660 | 103 |
| 25.2 | 0.000 | 0.000 | 0.232 | 0.000 | 0.000 | 0.000 | 0.000 | 0.000 | 886 | 55 |
| 25.4 | 0.000 | 0.000 | 0.007 | 0.000 | 0.000 | 0.000 | 0.000 | 0.000 | 256 | 15.9 |

The peaks at 1.5 keV are below. A peak's place in LAK is the energy that has the same share of the electrons above it.

| Phase | Binding energy (eV) | In LAK (eV) | Height (b/eV per atom) | Made of |
| --- | --- | --- | --- | --- |
| Rb4CdCl6 | 0.5 ± <0.1 | 0.5 | 814 | Cl p 85% |
| Rb4CdCl6 | 6.1 ± <0.1 | 6.1 | 3310 | Cd d 99% |
| Rb4CdCl6 | 8.5 ± <0.1 | 8.5 | 4130 | Rb p 99% |
| Rb4CdCl6 | 13.2 ± 0.2 | 13.4 | 1670 | Cl s 98% |
| Rb4CdCl6 | 24.9 ± <0.1 | 24.9 | 1810 | Rb s 100% |

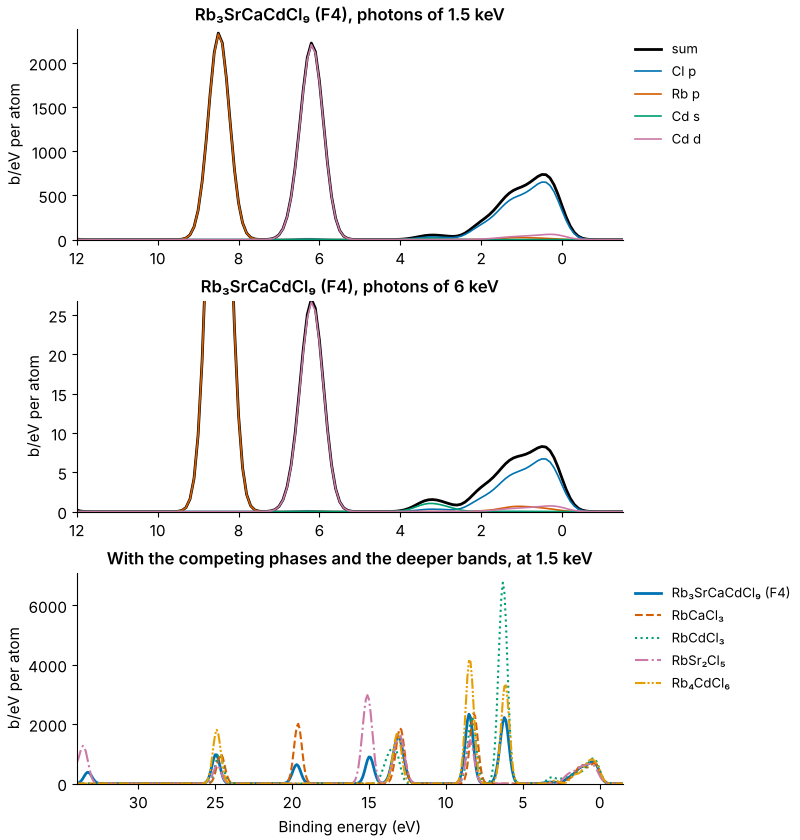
The valence photoemission of Rb3SrCaCdCl9 (F4) in r²SCAN without spin–orbit coupling, by orbital at two photon energies, and beside its competing phases. Each crystal's energies are counted from its own valence top, or Fermi level if it has no gap, and lines are drawn 0.6 eV wide. The first two panels are scaled to the upper band, so a deeper peak may run off them.

### Wall times

Each is the whole time from the start to the converged result. Like runs can differ several times over from one machine to another.

```
VASP, r²SCAN, valence states, Rb3SrCaCdCl9 (F4-294), 60 atoms, 500 eV, 3×3×2 k-points: 41.5 min on 16 virtual CPU cores (AMD EPYC)
VASP, LAK, valence states, Rb3SrCaCdCl9 (F4-294), 60 atoms, 500 eV, 3×3×2 k-points: 41.1 min on 16 virtual CPU cores (AMD EPYC)
VASP, r²SCAN, valence states, Rb3SrCaCdCl9 (F4-1518), 60 atoms, 500 eV, 3×3×2 k-points: 51.9 min on 16 virtual CPU cores (AMD EPYC)
VASP, LAK, valence states, Rb3SrCaCdCl9 (F4-1518), 60 atoms, 500 eV, 3×3×2 k-points: 74.0 min on 16 virtual CPU cores (Intel(R) Xeon(R) Processor)
VASP, r²SCAN, valence states, RbCaCl3, 20 atoms, 500 eV, 4×4×3 k-points: 3.2 min on 16 virtual CPU cores (AMD EPYC)
VASP, LAK, valence states, RbCaCl3, 20 atoms, 500 eV, 4×4×3 k-points: 5.0 min on 16 virtual CPU cores (Intel(R) Xeon(R) Processor @ 2.80GHz)
VASP, r²SCAN, valence states, RbCdCl3, 20 atoms, 500 eV, 7×3×2 k-points: 4.8 min on 16 virtual CPU cores (Intel(R) Xeon(R) Processor)
VASP, LAK, valence states, RbCdCl3, 20 atoms, 500 eV, 7×3×2 k-points: 3.5 min on 16 virtual CPU cores (AMD EPYC)
VASP, r²SCAN, valence states, RbSr2Cl5, 32 atoms, 500 eV, 4×3×2 k-points: 8.2 min on 16 virtual CPU cores (Intel(R) Xeon(R) Processor)
VASP, LAK, valence states, RbSr2Cl5, 32 atoms, 500 eV, 4×3×2 k-points: 7.3 min on 16 virtual CPU cores (Intel(R) Xeon(R) Processor)
VASP, r²SCAN, valence states, Rb4CdCl6, 22 atoms, 500 eV, 3×3×3 k-points: 3.9 min on 16 virtual CPU cores (AMD EPYC)
VASP, LAK, valence states, Rb4CdCl6, 22 atoms, 500 eV, 3×3×3 k-points: 2.1 min on 16 virtual CPU cores (Intel(R) Xeon(R) Processor)
```

## X-ray absorption at the K edges of Rb3SrCaCdCl9, polymorph F4

At a K edge an X-ray lifts a 1s electron into the empty states that have p character at the same atom. The edge's place follows the atom's charge, and its shape the neighbours' arrangement, so it is a fingerprint of the site that needs no long-range order. An electron-loss spectrum at small angles has the same shape.

The hole pulls those states down, so it is put in. For each absorbing site a supercell is converged in r²SCAN at a cutoff of 450 eV, with the atoms held and one electron taken from that atom's 1s shell. With that density held, many more bands are found on a mesh at least as fine, and VASP sums the dipole transitions into the imaginary permittivity ε₂. It prints that multiplied by the factor CH_AMPLIFICATION, and the cross-section is σ = ωε₂V/c, with V the supercell's volume.

A transition's energy is the cost of making the hole, plus the empty level's own energy, which in a metal is counted from the Fermi level. That holds a constant of the absorber's PAW file, so only differences between crystals have meaning. The absorbing atom can have a fuller PAW file than the others, with its hole or without, so one supercell's energy and count of electrons can differ from one absorbing element to the next. The holes are made on sites that are picked to differ in the ground state's core levels and in neighbours, and each stands for the sites that are most like it in both. Quadrupole transitions, spin–orbit coupling, vibrations, multiplets and the hole's lifetime are left out.

Orderings of polymorph F4: F4-294, P1, 60 atoms, standing for orderings with 46% of the polymorph's weight at 300 K; F4-1518, P1, 60 atoms, standing for orderings with 21% of the polymorph's weight at 300 K.

For reference, RbCaCl3, RbCdCl3, RbSr2Cl5 and Rb4CdCl6 are relaxed in the same way and put through the same calculation. They made up the lowest mixture of competing phases at 0 K in the learned potential of the structure search. DFT may favour another mixture, so a sample that split could hold other phases, with other spectra.

### Rb3SrCaCdCl9, polymorph F4, ordering F4-294

Within 0.02 Å its space group is P1, and its cell of 60 atoms has these vectors in Å, which fix x, y and z: a₁ = (10.4508, -0.0005, 0.0012); a₂ = (5.2183, 10.9393, -0.0009); a₃ = (5.2220, 0.0249, 15.7004). Each atom's number in VASP's tables for this cell (a supercell has its own), its site and its fractional coordinates are:

(This output is printed above, under “Field gradients at the nuclei of Rb3SrCaCdCl9, polymorph F4”.)

(This table is printed above, under “NMR shieldings of Rb3SrCaCdCl9, polymorph F4”.)

Its holes are made in a supercell of 60 atoms, in which a hole's images lie at least 10.5 Å away. The electron leaves the cell, whose charge a uniform background cancels.

With this electronic permittivity, from r²SCAN for independent particles, the images' energy is 0.556 eV.

```
  frequency dependent      REAL DIELECTRIC FUNCTION (independent particle, no local field effects) density-density
     E(ev)        X           Y           Z
  ------------------------------------------------
    0.000000    2.863426    2.881524    2.868649
```

Only the diagonal is shown and used.

A hole in Cl2's 1s shell, on a 2×2×1 mesh. The settings with the hole are below, and then the last cycles without it and with it.

```
ENCUT = 450
LREAL = Auto
NBANDS = 237
ISMEAR = 0
SIGMA = 0.03
METAGGA = R2SCAN
ICORELEVEL = 2
CLNT = 1
CLN = 1
CLL = 0
CLZ = 1
NELECT = 456.0

       N       E                     dE             d eps       ncg     rms          rms(c)
DAV:   6    -0.690116380647E+03   -0.22145E-03   -0.16174E-03  2475   0.874E-02    0.777E-02
DAV:   7    -0.690116363106E+03    0.17540E-04   -0.10247E-04  1185   0.358E-02
   1 F= -.69011636E+03 E0= -.69011636E+03  d E =-.240235E-17
the core state eigenenergies are
   1-  1s  -2777.3612  2s   -255.4207  2p   -194.3077

       N       E                     dE             d eps       ncg     rms          rms(c)
DAV:  15    -0.663104512659E+03   -0.26817E-04   -0.28398E-03  2895   0.979E-02    0.117E-01
DAV:  16    -0.663104502013E+03    0.10646E-04   -0.31648E-04  1845   0.405E-02
   1 F= -.66310450E+03 E0= -.66310450E+03  d E =-.473142E-12
```

The transitions use 1260 bands on a 3×3×2 mesh, and are amplified 300000 times. These are VASP's rows round the strongest, with the energy in eV on its own scale and ε₂ along xx, yy and zz, cut of the off-diagonal columns, which aren't used:

```
   2755.562807638789      0.400846432477      0.004455286957      0.124125041017
   2755.586907959711      0.674336911403      0.006262993755      0.253536748857
   2755.611008280634      0.985171232585      0.007229265190      0.438087245770
   2755.635108601556      1.244762890982      0.006705662398      0.698987753378
   2755.659208922479      1.432207291724      0.005883418574      1.141405073044
   2755.683309243401      1.590042530030      0.006163079918      1.791674124771
   2755.707409564324      1.656545505752      0.007465979726      2.368698082618
   2755.731509885246      1.512717875253      0.008493047410      2.447862686862
   2755.755610206169      1.149782990984      0.007632150966      1.907885828463
   2755.779710527091      0.758019842610      0.004987058802      1.110988917320
   2755.803810848014      0.546981326530      0.002501806854      0.519516005448
   2755.827911168936      0.455857044088      0.001179806335      0.240139365770
   2755.852011489858      0.318482381066      0.000564233584      0.118984657196
```

In the strongest row the mean of xx, yy and zz is 1.34, so before any further broadening σ = 2755.7 eV × (1.34/300000) × 1795 Å³/(ħc = 1973.3 eV Å) = 1.12 Mb, as 1 Å² is 100 Mb. The table's scale differs from the bands' by a constant, and on theirs that row is at 4.49 eV.

With the PAW file's arbitrary constant, the hole changes the energy by (-663.105) − (-690.116) = 27.012 eV, and the lowest empty level is at 2.873 eV. So on the scale with that constant, which isn't the photon's energy, the transitions begin at 29.885 eV. This site stands for Cl1, Cl2, Cl9, Cl12, Cl14, Cl22, Cl32, Cl33, Cl34, Cl35.

A hole in Cl3's 1s shell, on a 2×2×1 mesh. The settings with the hole are below, and then the last cycles without it and with it.

```
ENCUT = 450
LREAL = Auto
NBANDS = 237
ISMEAR = 0
SIGMA = 0.03
METAGGA = R2SCAN
ICORELEVEL = 2
CLNT = 1
CLN = 1
CLL = 0
CLZ = 1
NELECT = 456.0

       N       E                     dE             d eps       ncg     rms          rms(c)
DAV:   6    -0.690115592987E+03   -0.23104E-03   -0.15988E-03  2445   0.875E-02    0.768E-02
DAV:   7    -0.690115580278E+03    0.12708E-04   -0.10613E-04  1245   0.364E-02
   1 F= -.69011558E+03 E0= -.69011558E+03  d E =-.179855E-15
the core state eigenenergies are
   1-  1s  -2777.4609  2s   -255.5070  2p   -194.3953

       N       E                     dE             d eps       ncg     rms          rms(c)
DAV:  15    -0.663185374721E+03    0.87042E-04   -0.54583E-03  2700   0.131E-01    0.167E-01
DAV:  16    -0.663185342229E+03    0.32492E-04   -0.37791E-04  1995   0.470E-02
   1 F= -.66318534E+03 E0= -.66318534E+03  d E =-.553829E-26
```

The transitions use 1260 bands on a 3×3×2 mesh, and are amplified 300000 times. These are VASP's rows round the strongest, with the energy in eV on its own scale and ε₂ along xx, yy and zz, cut of the off-diagonal columns, which aren't used:

```
   2755.441643850778      0.030464449854      0.420269835204      0.240357341268
   2755.465733722943      0.053132613702      0.401070497773      0.347173102027
   2755.489823595108      0.152135955714      0.302512341410      0.516822418726
   2755.513913467274      0.444249763207      0.193883311226      0.787132292860
   2755.538003339439      0.961771467860      0.133611362537      1.096596567455
   2755.562093211604      1.475615149828      0.133552686606      1.258309543847
   2755.586183083770      1.636845199291      0.158773661098      1.152537787722
   2755.610272955935      1.352600213464      0.164268268447      0.851601979122
   2755.634362828100      0.842795427162      0.128122654062      0.504036852068
   2755.658452700266      0.387099479028      0.069731693461      0.227671280324
   2755.682542572431      0.125226876876      0.025259220317      0.073585684491
   2755.706632444596      0.027307784435      0.005929979937      0.016152642073
   2755.730722316761      0.003893691748      0.000889716194      0.002328921507
```

In the strongest row the mean of xx, yy and zz is 0.983, so before any further broadening σ = 2755.6 eV × (0.983/300000) × 1795 Å³/(ħc = 1973.3 eV Å) = 0.821 Mb, as 1 Å² is 100 Mb. The table's scale differs from the bands' by a constant, and on theirs that row is at 4.37 eV.

With the PAW file's arbitrary constant, the hole changes the energy by (-663.185) − (-690.116) = 26.930 eV, and the lowest empty level is at 2.263 eV. So on the scale with that constant, which isn't the photon's energy, the transitions begin at 29.193 eV. This site stands for Cl3, Cl21, Cl29.

A hole in Cl7's 1s shell, on a 2×2×1 mesh. The settings with the hole are below, and then the last cycles without it and with it.

```
ENCUT = 450
LREAL = Auto
NBANDS = 237
ISMEAR = 0
SIGMA = 0.03
METAGGA = R2SCAN
ICORELEVEL = 2
CLNT = 1
CLN = 1
CLL = 0
CLZ = 1
NELECT = 456.0

       N       E                     dE             d eps       ncg     rms          rms(c)
DAV:   6    -0.690114838121E+03   -0.22273E-03   -0.16117E-03  2430   0.878E-02    0.757E-02
DAV:   7    -0.690114824321E+03    0.13800E-04   -0.10717E-04  1215   0.370E-02
   1 F= -.69011482E+03 E0= -.69011482E+03  d E =-.161431E-15
the core state eigenenergies are
   1-  1s  -2777.3961  2s   -255.4555  2p   -194.3426

       N       E                     dE             d eps       ncg     rms          rms(c)
DAV:  18    -0.663254881374E+03    0.60449E-04   -0.20412E-04  1665   0.394E-02    0.675E-02
DAV:  19    -0.663254860215E+03    0.21159E-04   -0.32501E-04  2145   0.397E-02
   1 F= -.66325486E+03 E0= -.66325486E+03  d E =-.226735E-18
```

The transitions use 1260 bands on a 3×3×2 mesh, and are amplified 300000 times. These are VASP's rows round the strongest, with the energy in eV on its own scale and ε₂ along xx, yy and zz, cut of the off-diagonal columns, which aren't used:

```
   2755.441432916964      0.004178059366      0.003933620019      0.032939290650
   2755.465520693690      0.006300789819      0.029717045770      0.051551213045
   2755.489608470416      0.009222474376      0.147107405114      0.066546299127
   2755.513696247143      0.020336179720      0.479349734337      0.083849753737
   2755.537784023869      0.055938580082      1.032988689267      0.109098699954
   2755.561871800596      0.135118857753      1.479814483717      0.142418515665
   2755.585959577322      0.248060953669      1.419141908194      0.178238407703
   2755.610047354048      0.323937950676      0.923850051903      0.206923102475
   2755.634135130775      0.291076345941      0.425498468559      0.223686357448
   2755.658222907501      0.184667757510      0.157541383427      0.218868148292
   2755.682310684227      0.124836571658      0.058710362486      0.191688466189
   2755.706398460954      0.208583311082      0.022716706705      0.199402520501
   2755.730486237680      0.432546994011      0.007815279958      0.292250092961
```

In the strongest row the mean of xx, yy and zz is 0.615, so before any further broadening σ = 2755.6 eV × (0.615/300000) × 1795 Å³/(ħc = 1973.3 eV Å) = 0.514 Mb, as 1 Å² is 100 Mb. The table's scale differs from the bands' by a constant, and on theirs that row is at 4.37 eV.

With the PAW file's arbitrary constant, the hole changes the energy by (-663.255) − (-690.115) = 26.860 eV, and the lowest empty level is at 2.288 eV. So on the scale with that constant, which isn't the photon's energy, the transitions begin at 29.148 eV. This site stands for Cl5, Cl6, Cl7, Cl8, Cl15, Cl16, Cl18, Cl23, Cl24, Cl25, Cl26, Cl36.

A hole in Cl11's 1s shell, on a 2×2×1 mesh. The settings with the hole are below, and then the last cycles without it and with it.

```
ENCUT = 450
LREAL = Auto
NBANDS = 237
ISMEAR = 0
SIGMA = 0.03
METAGGA = R2SCAN
ICORELEVEL = 2
CLNT = 1
CLN = 1
CLL = 0
CLZ = 1
NELECT = 456.0

       N       E                     dE             d eps       ncg     rms          rms(c)
DAV:   6    -0.690116684241E+03   -0.22019E-03   -0.14844E-03  2400   0.852E-02    0.754E-02
DAV:   7    -0.690116671549E+03    0.12692E-04   -0.10403E-04  1290   0.360E-02
   1 F= -.69011667E+03 E0= -.69011667E+03  d E =-.448331E-14
the core state eigenenergies are
   1-  1s  -2777.3697  2s   -255.4254  2p   -194.3127

       N       E                     dE             d eps       ncg     rms          rms(c)
DAV:  15    -0.663100795578E+03    0.12494E-03   -0.38470E-03  2820   0.122E-01    0.141E-01
DAV:  16    -0.663100783605E+03    0.11973E-04   -0.47409E-04  2250   0.515E-02
   1 F= -.66310078E+03 E0= -.66310078E+03  d E =-.528123E-25
```

The transitions use 1260 bands on a 3×3×2 mesh, and are amplified 300000 times. These are VASP's rows round the strongest, with the energy in eV on its own scale and ε₂ along xx, yy and zz, cut of the off-diagonal columns, which aren't used:

```
   2755.456557552024      0.312737306510      0.001755885783      0.129920897673
   2755.480588611923      0.633060304853      0.001640556403      0.248776695073
   2755.504619671822      0.965818512447      0.002438786415      0.452002203603
   2755.528650731722      1.162215581337      0.004231416869      0.853815600859
   2755.552681791621      1.202713081671      0.006098500914      1.444823687980
   2755.576712851520      1.237268336783      0.007082201334      1.929638559588
   2755.600743911420      1.340729828248      0.007060105394      1.991789930936
   2755.624774971319      1.346694073138      0.006129710049      1.606271061366
   2755.648806031219      1.112207767569      0.004382449404      1.016693349700
   2755.672837091118      0.722632914155      0.002522353103      0.504403283137
   2755.696868151017      0.355662245779      0.001586995887      0.194582791608
   2755.720899210917      0.126454196549      0.002370886134      0.058308676033
   2755.744930270816      0.033585475427      0.004894765490      0.016716928484
```

In the strongest row the mean of xx, yy and zz is 1.11, so before any further broadening σ = 2755.6 eV × (1.11/300000) × 1795 Å³/(ħc = 1973.3 eV Å) = 0.93 Mb, as 1 Å² is 100 Mb. The table's scale differs from the bands' by a constant, and on theirs that row is at 4.38 eV.

With the PAW file's arbitrary constant, the hole changes the energy by (-663.101) − (-690.117) = 27.016 eV, and the lowest empty level is at 2.753 eV. So on the scale with that constant, which isn't the photon's energy, the transitions begin at 29.769 eV. This site stands for Cl11, Cl17.

A hole in Cl13's 1s shell, on a 2×2×1 mesh. The settings with the hole are below, and then the last cycles without it and with it.

```
ENCUT = 450
LREAL = Auto
NBANDS = 237
ISMEAR = 0
SIGMA = 0.03
METAGGA = R2SCAN
ICORELEVEL = 2
CLNT = 1
CLN = 1
CLL = 0
CLZ = 1
NELECT = 456.0

       N       E                     dE             d eps       ncg     rms          rms(c)
DAV:   6    -0.690116071121E+03   -0.21810E-03   -0.16297E-03  2430   0.881E-02    0.781E-02
DAV:   7    -0.690116054191E+03    0.16930E-04   -0.10916E-04  1230   0.367E-02
   1 F= -.69011605E+03 E0= -.69011605E+03  d E =-.127691E-13
the core state eigenenergies are
   1-  1s  -2777.2078  2s   -255.2821  2p   -194.1678

       N       E                     dE             d eps       ncg     rms          rms(c)
DAV:  15    -0.663243476654E+03    0.15195E-03   -0.26626E-03  2715   0.119E-01    0.154E-01
DAV:  16    -0.663243439505E+03    0.37149E-04   -0.52708E-04  2460   0.653E-02
   1 F= -.66324344E+03 E0= -.66324344E+03  d E =-.423328E-13
```

The transitions use 1260 bands on a 3×3×2 mesh, and are amplified 300000 times. These are VASP's rows round the strongest, with the energy in eV on its own scale and ε₂ along xx, yy and zz, cut of the off-diagonal columns, which aren't used:

```
   2755.381482528286      0.053650004384      0.038128136343      0.199190578856
   2755.405511264094      0.067015432880      0.100965738615      0.192056746215
   2755.429539999903      0.086185877991      0.260387582548      0.227009207826
   2755.453568735712      0.090794661297      0.551468546999      0.276247970454
   2755.477597471521      0.074869653946      0.876020891413      0.368735430169
   2755.501626207330      0.054228236028      0.993264868639      0.591067696269
   2755.525654943139      0.040754650541      0.816204350231      0.900209038092
   2755.549683678948      0.030679567746      0.547139642976      1.054939210892
   2755.573712414757      0.019462049570      0.381685464850      0.902002234871
   2755.597741150566      0.010028832296      0.320264469660      0.585560639618
   2755.621769886374      0.005236361292      0.276650206855      0.324735433302
   2755.645798622183      0.003852041879      0.221474822121      0.187722739849
   2755.669827357992      0.003495395414      0.199879596186      0.129573642141
```

In the strongest row the mean of xx, yy and zz is 0.586, so before any further broadening σ = 2755.5 eV × (0.586/300000) × 1795 Å³/(ħc = 1973.3 eV Å) = 0.489 Mb, as 1 Å² is 100 Mb. The table's scale differs from the bands' by a constant, and on theirs that row is at 4.31 eV.

With the PAW file's arbitrary constant, the hole changes the energy by (-663.243) − (-690.116) = 26.873 eV, and the lowest empty level is at 2.933 eV. So on the scale with that constant, which isn't the photon's energy, the transitions begin at 29.806 eV. This site stands for Cl13, Cl31.

A hole in Cl19's 1s shell, on a 2×2×1 mesh. The settings with the hole are below, and then the last cycles without it and with it.

```
ENCUT = 450
LREAL = Auto
NBANDS = 237
ISMEAR = 0
SIGMA = 0.03
METAGGA = R2SCAN
ICORELEVEL = 2
CLNT = 1
CLN = 1
CLL = 0
CLZ = 1
NELECT = 456.0

       N       E                     dE             d eps       ncg     rms          rms(c)
DAV:   6    -0.690115730645E+03   -0.21917E-03   -0.15718E-03  2445   0.866E-02    0.770E-02
DAV:   7    -0.690115713246E+03    0.17399E-04   -0.10442E-04  1215   0.361E-02
   1 F= -.69011571E+03 E0= -.69011571E+03  d E =-.801825E-15
the core state eigenenergies are
   1-  1s  -2777.5410  2s   -255.5801  2p   -194.4690

       N       E                     dE             d eps       ncg     rms          rms(c)
DAV:  17    -0.663126548592E+03    0.91083E-04   -0.38061E-04  2025   0.548E-02    0.916E-02
DAV:  18    -0.663126545338E+03    0.32538E-05   -0.26166E-04  1770   0.370E-02
   1 F= -.66312655E+03 E0= -.66312655E+03  d E =-.113455E-18
```

The transitions use 1260 bands on a 3×3×2 mesh, and are amplified 300000 times. These are VASP's rows round the strongest, with the energy in eV on its own scale and ε₂ along xx, yy and zz, cut of the off-diagonal columns, which aren't used:

```
   2755.318684084574      0.120707694658      0.082596393209      0.034974190612
   2755.342711551906      0.229600603868      0.064941772328      0.067134970254
   2755.366739019237      0.370776300555      0.082031922015      0.122607951878
   2755.390766486569      0.513028229959      0.141890536704      0.227009206954
   2755.414793953901      0.609938221490      0.221815589220      0.405298270228
   2755.438821421233      0.630862157765      0.283954154050      0.610711152164
   2755.462848888565      0.559346908389      0.298556757832      0.705109834537
   2755.486876355897      0.406201882244      0.265101974941      0.601410618189
   2755.510903823228      0.235230232141      0.222241524504      0.381087530997
   2755.534931290560      0.113019206146      0.217217530548      0.191171791007
   2755.558958757892      0.052647282980      0.243575129862      0.093354855542
   2755.582986225224      0.029224730396      0.240525280008      0.058087045357
   2755.607013692555      0.018125533503      0.177997611801      0.040090912453
```

In the strongest row the mean of xx, yy and zz is 0.521, so before any further broadening σ = 2755.5 eV × (0.521/300000) × 1795 Å³/(ħc = 1973.3 eV Å) = 0.435 Mb, as 1 Å² is 100 Mb. The table's scale differs from the bands' by a constant, and on theirs that row is at 4.25 eV.

With the PAW file's arbitrary constant, the hole changes the energy by (-663.127) − (-690.116) = 26.989 eV, and the lowest empty level is at 2.079 eV. So on the scale with that constant, which isn't the photon's energy, the transitions begin at 29.068 eV. This site stands for Cl19, Cl20, Cl30.

A hole in Cl27's 1s shell, on a 2×2×1 mesh. The settings with the hole are below, and then the last cycles without it and with it.

```
ENCUT = 450
LREAL = Auto
NBANDS = 237
ISMEAR = 0
SIGMA = 0.03
METAGGA = R2SCAN
ICORELEVEL = 2
CLNT = 1
CLN = 1
CLL = 0
CLZ = 1
NELECT = 456.0

       N       E                     dE             d eps       ncg     rms          rms(c)
DAV:   6    -0.690114666522E+03   -0.21649E-03   -0.15817E-03  2400   0.868E-02    0.754E-02
DAV:   7    -0.690114653041E+03    0.13481E-04   -0.10554E-04  1230   0.362E-02
   1 F= -.69011465E+03 E0= -.69011465E+03  d E =-.224063E-16
the core state eigenenergies are
   1-  1s  -2777.5306  2s   -255.5672  2p   -194.4564

       N       E                     dE             d eps       ncg     rms          rms(c)
DAV:  16    -0.663273218614E+03    0.16413E-04   -0.80510E-04  2235   0.617E-02    0.124E-01
DAV:  17    -0.663273189586E+03    0.29028E-04   -0.24041E-04  1755   0.346E-02
   1 F= -.66327319E+03 E0= -.66327319E+03  d E =-.471149E-14
```

The transitions use 1260 bands on a 3×3×2 mesh, and are amplified 300000 times. These are VASP's rows round the strongest, with the energy in eV on its own scale and ε₂ along xx, yy and zz, cut of the off-diagonal columns, which aren't used:

```
   2753.958589982531      0.000311305443      0.000541898012      1.438983571362
   2753.982620346949      0.000223581057      0.000400176476      1.058772934793
   2754.006650711366      0.000143418116      0.000256516490      0.688237310456
   2754.030681075784      0.000197549652      0.000339830742      0.941473249699
   2754.054711440202      0.000417839619      0.000711818890      1.980934033060
   2754.078741804619      0.000647395865      0.001107642109      3.069274212609
   2754.102772169037      0.000647861362      0.001118042215      3.081779952242
   2754.126802533454      0.000414378477      0.000723940187      1.984682620948
   2754.150832897872      0.000169304119      0.000300569068      0.819594389155
   2754.174863262289      0.000044187516      0.000080018486      0.217065937082
   2754.198893626707      0.000007366027      0.000013654830      0.036860652418
   2754.222923991125      0.000000784015      0.000001492470      0.004010709307
   2754.246954355542      0.000000053255      0.000000104371      0.000279331000
```

In the strongest row the mean of xx, yy and zz is 1.03, so before any further broadening σ = 2754.1 eV × (1.03/300000) × 1795 Å³/(ħc = 1973.3 eV Å) = 0.858 Mb, as 1 Å² is 100 Mb. The table's scale differs from the bands' by a constant, and on theirs that row is at 2.89 eV.

With the PAW file's arbitrary constant, the hole changes the energy by (-663.273) − (-690.115) = 26.841 eV, and the lowest empty level is at 2.049 eV. So on the scale with that constant, which isn't the photon's energy, the transitions begin at 28.890 eV. This site stands for Cl4, Cl10, Cl27.

A hole in Cl28's 1s shell, on a 2×2×1 mesh. The settings with the hole are below, and then the last cycles without it and with it.

```
ENCUT = 450
LREAL = Auto
NBANDS = 237
ISMEAR = 0
SIGMA = 0.03
METAGGA = R2SCAN
ICORELEVEL = 2
CLNT = 1
CLN = 1
CLL = 0
CLZ = 1
NELECT = 456.0

       N       E                     dE             d eps       ncg     rms          rms(c)
DAV:   6    -0.690116407948E+03   -0.23331E-03   -0.15964E-03  2460   0.875E-02    0.776E-02
DAV:   7    -0.690116389028E+03    0.18920E-04   -0.11022E-04  1245   0.364E-02
   1 F= -.69011639E+03 E0= -.69011639E+03  d E =-.107496E-15
the core state eigenenergies are
   1-  1s  -2777.3703  2s   -255.4363  2p   -194.3228

       N       E                     dE             d eps       ncg     rms          rms(c)
DAV:  17    -0.663101083617E+03    0.28233E-03   -0.62897E-04  2160   0.101E-01    0.526E-02
DAV:  18    -0.663101106605E+03   -0.22988E-04   -0.52518E-04  1950   0.413E-02
   1 F= -.66310111E+03 E0= -.66310111E+03  d E =-.169395E-17
```

The transitions use 1260 bands on a 3×3×2 mesh, and are amplified 300000 times. These are VASP's rows round the strongest, with the energy in eV on its own scale and ε₂ along xx, yy and zz, cut of the off-diagonal columns, which aren't used:

```
   2755.744400712785      0.272673072843      0.000212466903      0.049569234029
   2755.768495914792      0.784647139156      0.001053427786      0.207446509913
   2755.792591116799      1.548606187876      0.003617776607      0.577685002143
   2755.816686318806      2.202372260787      0.008328739374      1.123897973084
   2755.840781520812      2.381779511651      0.012739847031      1.701549103036
   2755.864876722819      2.101599680284      0.013314992057      2.304424862040
   2755.888971924826      1.720386802323      0.010348527237      2.837123593161
   2755.913067126833      1.452165663524      0.006775148294      2.808919337224
   2755.937162328840      1.179884178131      0.003938749698      2.024271462355
   2755.961257530847      0.874107350508      0.002015690067      1.028634714381
   2755.985352732853      0.668417419866      0.001559655938      0.372731636670
   2756.009447934860      0.537213099695      0.003784897651      0.107338766898
   2756.033543136867      0.365799784053      0.009972297563      0.041592642607
```

In the strongest row the mean of xx, yy and zz is 1.52, so before any further broadening σ = 2755.9 eV × (1.52/300000) × 1795 Å³/(ħc = 1973.3 eV Å) = 1.27 Mb, as 1 Å² is 100 Mb. The table's scale differs from the bands' by a constant, and on theirs that row is at 4.67 eV.

With the PAW file's arbitrary constant, the hole changes the energy by (-663.101) − (-690.116) = 27.015 eV, and the lowest empty level is at 2.733 eV. So on the scale with that constant, which isn't the photon's energy, the transitions begin at 29.748 eV. This site stands for Cl28.

A hole in Ca1's 1s shell, on a 2×2×1 mesh. The settings with the hole are below, and then the last cycles without it and with it.

```
ENCUT = 450
LREAL = Auto
NBANDS = 238
ISMEAR = 0
SIGMA = 0.03
NELECT = 458.0
METAGGA = R2SCAN
ICORELEVEL = 2
CLNT = 2
CLN = 1
CLL = 0
CLZ = 1

       N       E                     dE             d eps       ncg     rms          rms(c)
DAV:   6    -0.695074484621E+03    0.34503E-04   -0.13271E-03  2565   0.894E-02    0.734E-02
DAV:   7    -0.695074474211E+03    0.10410E-04   -0.11025E-04  1140   0.483E-02
   1 F= -.69507447E+03 E0= -.69507447E+03  d E =-.630344E-34
the core state eigenenergies are
  37-  1s  -3982.7163  2s   -419.4618  2p   -340.2042

       N       E                     dE             d eps       ncg     rms          rms(c)
DAV:  17    -0.736121551311E+03    0.79381E-06   -0.12289E-03  2445   0.728E-02    0.121E-01
DAV:  18    -0.736121566774E+03   -0.15462E-04   -0.22830E-04  1560   0.324E-02
   1 F= -.73612157E+03 E0= -.73612157E+03  d E =-.161744E-18
```

The transitions use 1260 bands on a 3×3×2 mesh, and are amplified 600000 times. These are VASP's rows round the strongest, with the energy in eV on its own scale and ε₂ along xx, yy and zz, cut of the off-diagonal columns, which aren't used:

```
   3956.531815747291      0.202930808228      0.263775499820      0.179085818960
   3956.557124189802      0.199660973509      0.293020261501      0.194336309569
   3956.582432632313      0.193486670372      0.306504037171      0.214806504102
   3956.607741074823      0.187157284173      0.293007549582      0.237370237183
   3956.633049517334      0.201221590581      0.266978692294      0.267169836424
   3956.658357959845      0.235925796211      0.257417769469      0.307986700951
   3956.683666402355      0.256449172557      0.266477934393      0.329763352909
   3956.708974844866      0.241012157671      0.275567475507      0.304425502964
   3956.734283287377      0.213579298957      0.275573368585      0.256818106279
   3956.759591729888      0.199848160497      0.272792471448      0.226883708821
   3956.784900172398      0.194895507578      0.275060230852      0.218253726261
   3956.810208614909      0.191073508886      0.274510784851      0.204818623969
   3956.835517057420      0.192481821272      0.264775034905      0.172598187496
```

In the strongest row the mean of xx, yy and zz is 0.284, so before any further broadening σ = 3956.7 eV × (0.284/600000) × 1795 Å³/(ħc = 1973.3 eV Å) = 0.17 Mb, as 1 Å² is 100 Mb. The table's scale differs from the bands' by a constant, and on theirs that row is at 9.54 eV.

With the PAW file's arbitrary constant, the hole changes the energy by (-736.122) − (-695.074) = -41.047 eV, and the lowest empty level is at 0.618 eV. So on the scale with that constant, which isn't the photon's energy, the transitions begin at -40.429 eV. This site stands for Ca1, Ca2, Ca3, Ca4.

A hole in Rb8's 1s shell, on a 2×2×1 mesh. The settings with the hole are below, and then the last cycles without it and with it.

```
ENCUT = 450
LREAL = Auto
NBANDS = 238
ISMEAR = 0
SIGMA = 0.03
NELECT = 458.0
METAGGA = R2SCAN
ICORELEVEL = 2
CLNT = 3
CLN = 1
CLL = 0
CLZ = 1

       N       E                     dE             d eps       ncg     rms          rms(c)
DAV:   7    -0.692390645944E+03    0.15661E-03   -0.17388E-03  2430   0.907E-02    0.445E-01
DAV:   8    -0.692390663627E+03   -0.17683E-04   -0.26919E-04  1725   0.379E-02
   1 F= -.69239066E+03 E0= -.69239066E+03  d E =-.800627E-11
the core state eigenenergies are
  41-  1s -15108.6799  2s  -2030.7436  2p  -1804.4334  3s   -304.5986  3p   -230.7332
       3d   -108.1537

       N       E                     dE             d eps       ncg     rms          rms(c)
DAV:  23    -0.420854849400E+03   -0.48202E-05   -0.11227E-03  2370   0.655E-02    0.941E-01
DAV:  24    -0.420854841309E+03    0.80909E-05   -0.11850E-04  1335   0.260E-02
   1 F= -.42085484E+03 E0= -.42085484E+03  d E =-.560428E-19
```

The transitions use 1260 bands on a 3×3×2 mesh, and are amplified 9e+06 times. These are VASP's rows round the strongest, with the energy in eV on its own scale and ε₂ along xx, yy and zz, cut of the off-diagonal columns, which aren't used:

```
  15038.123046580287      0.037422735762      0.035034159592      0.845435856781
  15038.147805113482      0.043824650787      0.039656746761      0.754512846576
  15038.172563646676      0.058516491173      0.045614701713      0.636906780517
  15038.197322179871      0.081612129143      0.058773134473      0.641095317992
  15038.222080713065      0.117938009246      0.082986582729      0.738548613022
  15038.246839246260      0.169565687869      0.115036070959      0.790089929314
  15038.271597779454      0.203081786726      0.129871342922      0.750136970221
  15038.296356312649      0.192222089907      0.110370257883      0.709394425428
  15038.321114845845      0.177986988306      0.086379936685      0.754346631975
  15038.345873379039      0.194120752272      0.087807977025      0.793908586260
  15038.370631912234      0.206718323419      0.096244300901      0.665299033371
  15038.395390445428      0.198371732527      0.085900699772      0.414061630092
  15038.420148978623      0.198026408404      0.065641556769      0.219689641739
```

In the strongest row the mean of xx, yy and zz is 0.361, so before any further broadening σ = 15038.3 eV × (0.361/9e+06) × 1795 Å³/(ħc = 1973.3 eV Å) = 0.0549 Mb, as 1 Å² is 100 Mb. The table's scale differs from the bands' by a constant, and on theirs that row is at 4.99 eV.

With the PAW file's arbitrary constant, the hole changes the energy by (-420.855) − (-692.391) = 271.536 eV, and the lowest empty level is at 2.768 eV. So on the scale with that constant, which isn't the photon's energy, the transitions begin at 274.303 eV. This site stands for Rb2, Rb4, Rb8, Rb10.

A hole in Rb12's 1s shell, on a 2×2×1 mesh. The settings with the hole are below, and then the last cycles without it and with it.

```
ENCUT = 450
LREAL = Auto
NBANDS = 238
ISMEAR = 0
SIGMA = 0.03
NELECT = 458.0
METAGGA = R2SCAN
ICORELEVEL = 2
CLNT = 3
CLN = 1
CLL = 0
CLZ = 1

       N       E                     dE             d eps       ncg     rms          rms(c)
DAV:   8    -0.692393174574E+03    0.54972E-03   -0.26584E-03  2775   0.889E-02    0.478E-01
DAV:   9    -0.692393220697E+03   -0.46123E-04   -0.59620E-04  1995   0.456E-02
   1 F= -.69239322E+03 E0= -.69239322E+03  d E =-.371395E-30
the core state eigenenergies are
  41-  1s -15108.6435  2s  -2030.7075  2p  -1804.3973  3s   -304.5637  3p   -230.6983
       3d   -108.1188

       N       E                     dE             d eps       ncg     rms          rms(c)
DAV:  20    -0.420917790335E+03   -0.56858E-05   -0.92787E-04  2505   0.600E-02    0.110E+00
DAV:  21    -0.420917795625E+03   -0.52901E-05   -0.13143E-04  1440   0.243E-02
   1 F= -.42091780E+03 E0= -.42091780E+03  d E =-.134408E-27
```

The transitions use 1260 bands on a 3×3×2 mesh, and are amplified 9e+06 times. These are VASP's rows round the strongest, with the energy in eV on its own scale and ε₂ along xx, yy and zz, cut of the off-diagonal columns, which aren't used:

```
  15038.528553837848      0.143446410229      0.053208590142      0.420331160941
  15038.553308055905      0.152812776123      0.065638562663      0.384552238642
  15038.578062273962      0.157245184907      0.086525169410      0.350373446288
  15038.602816492019      0.171924174930      0.104709170923      0.356521029490
  15038.627570710076      0.211885738626      0.112701857334      0.386726043695
  15038.652324928133      0.276455491175      0.119533970997      0.412256332139
  15038.677079146189      0.334484616763      0.129051657611      0.397945953177
  15038.701833364246      0.358764509929      0.128519957168      0.321983561169
  15038.726587582303      0.363284295604      0.119308289809      0.219714177669
  15038.751341800358      0.381563980481      0.117335995652      0.146267516368
  15038.776096018415      0.419546260273      0.123234760806      0.119060130002
  15038.800850236472      0.438173908123      0.125852111687      0.123850375876
  15038.825604454529      0.398926333485      0.118340395843      0.140573932576
```

In the strongest row the mean of xx, yy and zz is 0.287, so before any further broadening σ = 15038.7 eV × (0.287/9e+06) × 1795 Å³/(ħc = 1973.3 eV Å) = 0.0436 Mb, as 1 Å² is 100 Mb. The table's scale differs from the bands' by a constant, and on theirs that row is at 5.39 eV.

With the PAW file's arbitrary constant, the hole changes the energy by (-420.918) − (-692.393) = 271.475 eV, and the lowest empty level is at 2.854 eV. So on the scale with that constant, which isn't the photon's energy, the transitions begin at 274.329 eV. This site stands for Rb1, Rb3, Rb5, Rb6, Rb7, Rb9, Rb11, Rb12.

A hole in Sr2's 1s shell, on a 2×2×1 mesh. The settings with the hole are below, and then the last cycles without it and with it.

```
ENCUT = 450
LREAL = Auto
NBANDS = 237
ISMEAR = 0
SIGMA = 0.03
METAGGA = R2SCAN
ICORELEVEL = 2
CLNT = 4
CLN = 1
CLL = 0
CLZ = 1
NELECT = 456.0

       N       E                     dE             d eps       ncg     rms          rms(c)
DAV:   6    -0.694848835405E+03   -0.11412E-03   -0.57919E-04  2220   0.565E-02    0.672E-02
DAV:   7    -0.694848840189E+03   -0.47844E-05   -0.50616E-05  1140   0.293E-02
   1 F= -.69484884E+03 E0= -.69484884E+03  d E =-.354964E-15
the core state eigenenergies are
  53-  1s -16013.6050  2s  -2180.4900  2p  -1941.6870  3s   -339.9638  3p   -261.6153
       3d   -131.8720

       N       E                     dE             d eps       ncg     rms          rms(c)
DAV:  31    -0.436465404630E+03    0.24696E-02   -0.59118E-03  2655   0.175E-01    0.120E+00
DAV:  32    -0.436465412409E+03   -0.77787E-05   -0.40983E-04  1995   0.444E-02
   1 F= -.43646541E+03 E0= -.43646541E+03  d E =-.153928E-35
```

The transitions use 1260 bands on a 3×3×2 mesh, and are amplified 1e+07 times. These are VASP's rows round the strongest, with the energy in eV on its own scale and ε₂ along xx, yy and zz, cut of the off-diagonal columns, which aren't used:

```
  15943.408238812915      0.204464511254      0.187808288307      0.261218567015
  15943.433148191589      0.204135283438      0.201563828120      0.248880515224
  15943.458057570264      0.206232602131      0.220686843578      0.235459864834
  15943.482966948939      0.203021870417      0.228746211644      0.228964543286
  15943.507876327614      0.210281838256      0.222957235322      0.244617064269
  15943.532785706289      0.231946518314      0.206911110101      0.284721869297
  15943.557695084965      0.237271614369      0.182734157659      0.319683511576
  15943.582604463640      0.208619390270      0.158349328364      0.306670218139
  15943.607513842315      0.176213820794      0.145251654327      0.256732878996
  15943.632423220990      0.166553648914      0.147135634122      0.223047212121
  15943.657332599665      0.167067121061      0.160514639439      0.214399706377
  15943.682241978340      0.163930570321      0.177216318135      0.201811266829
  15943.707151357015      0.159915106915      0.185499068969      0.181457189249
```

In the strongest row the mean of xx, yy and zz is 0.247, so before any further broadening σ = 15943.6 eV × (0.247/1e+07) × 1795 Å³/(ħc = 1973.3 eV Å) = 0.0358 Mb, as 1 Å² is 100 Mb. The table's scale differs from the bands' by a constant, and on theirs that row is at 9.49 eV.

With the PAW file's arbitrary constant, the hole changes the energy by (-436.465) − (-694.849) = 258.383 eV, and the lowest empty level is at 1.742 eV. So on the scale with that constant, which isn't the photon's energy, the transitions begin at 260.125 eV. This site stands for Sr1, Sr2, Sr3, Sr4.

A hole in Cd2's 1s shell, on a 2×2×1 mesh. The settings with the hole are below, and then the last cycles without it and with it.

```
ENCUT = 450
LREAL = Auto
NBANDS = 237
ISMEAR = 0
SIGMA = 0.03
METAGGA = R2SCAN
ICORELEVEL = 2
CLNT = 5
CLN = 1
CLL = 0
CLZ = 1
NELECT = 456.0

       N       E                     dE             d eps       ncg     rms          rms(c)
DAV:   6    -0.690172764913E+03   -0.25686E-03   -0.18098E-03  2520   0.934E-02    0.814E-02
DAV:   7    -0.690172741989E+03    0.22924E-04   -0.12449E-04  1290   0.408E-02
   1 F= -.69017274E+03 E0= -.69017274E+03  d E =-.420442E-14
the core state eigenenergies are
  57-  1s -26627.6743  2s  -3973.2605  2p  -3570.6722  3s   -747.4981  3p   -614.1974
       3d   -405.5525  4s   -108.4607  4p    -68.8817

       N       E                     dE             d eps       ncg     rms          rms(c)
DAV:  17    -0.387281618886E+03   -0.13472E-04   -0.10674E-03  2250   0.602E-02    0.829E-02
DAV:  18    -0.387281600652E+03    0.18234E-04   -0.83902E-05  1230   0.256E-02
   1 F= -.38728160E+03 E0= -.38728160E+03  d E =-.560841E-27
```

The transitions use 1260 bands on a 3×3×2 mesh, and are amplified 3e+07 times. These are VASP's rows round the strongest, with the energy in eV on its own scale and ε₂ along xx, yy and zz, cut of the off-diagonal columns, which aren't used:

```
  26524.633155589952      2.796406289746      1.118474932026      0.753547477197
  26524.657951112906      2.110975296920      1.572084108629      1.509760669738
  26524.682746635855      1.517929286492      1.797086978229      2.434731431324
  26524.707542158809      1.021153085457      1.634864744045      3.504558454987
  26524.732337681759      0.773565579942      1.564115824212      4.572732922136
  26524.757133204712      0.802030323718      1.982597523685      4.976623454736
  26524.781928727665      0.924348447666      2.619352623033      4.327473923418
  26524.806724250615      0.951850173277      2.852750170938      3.074746178228
  26524.831519773568      0.797437509519      2.362814337939      1.902357092489
  26524.856315296522      0.581807343477      1.493745255985      1.277297474212
  26524.881110819471      0.490073019172      0.835596671689      1.267519375120
  26524.905906342425      0.515539729389      0.532327951430      1.390374439652
  26524.930701865374      0.620155740533      0.397119301980      1.185827760120
```

In the strongest row the mean of xx, yy and zz is 2.62, so before any further broadening σ = 26524.8 eV × (2.62/3e+07) × 1795 Å³/(ħc = 1973.3 eV Å) = 0.211 Mb, as 1 Å² is 100 Mb. The table's scale differs from the bands' by a constant, and on theirs that row is at 4.79 eV.

With the PAW file's arbitrary constant, the hole changes the energy by (-387.282) − (-690.173) = 302.891 eV, and the lowest empty level is at 0.765 eV. So on the scale with that constant, which isn't the photon's energy, the transitions begin at 303.656 eV. This site stands for Cd1, Cd2.

A hole in Cd4's 1s shell, on a 2×2×1 mesh. The settings with the hole are below, and then the last cycles without it and with it.

```
ENCUT = 450
LREAL = Auto
NBANDS = 237
ISMEAR = 0
SIGMA = 0.03
METAGGA = R2SCAN
ICORELEVEL = 2
CLNT = 5
CLN = 1
CLL = 0
CLZ = 1
NELECT = 456.0

       N       E                     dE             d eps       ncg     rms          rms(c)
DAV:   6    -0.690169399033E+03   -0.25917E-03   -0.20389E-03  2505   0.984E-02    0.851E-02
DAV:   7    -0.690169382329E+03    0.16704E-04   -0.14803E-04  1365   0.441E-02
   1 F= -.69016938E+03 E0= -.69016938E+03  d E =-.198433E-17
the core state eigenenergies are
  57-  1s -26627.8413  2s  -3973.4234  2p  -3570.8355  3s   -747.6564  3p   -614.3557
       3d   -405.7111  4s   -108.6109  4p    -69.0308

       N       E                     dE             d eps       ncg     rms          rms(c)
DAV:  16    -0.387141268081E+03    0.35856E-03   -0.96275E-04  2565   0.111E-01    0.737E-02
DAV:  17    -0.387141249972E+03    0.18109E-04   -0.55391E-04  2085   0.482E-02
   1 F= -.38714125E+03 E0= -.38714125E+03  d E =-.362301E-16
```

The transitions use 1260 bands on a 3×3×2 mesh, and are amplified 3e+07 times. These are VASP's rows round the strongest, with the energy in eV on its own scale and ε₂ along xx, yy and zz, cut of the off-diagonal columns, which aren't used:

```
  26524.355155940000      0.201355385848      0.443596565454      0.032262964886
  26524.379950256764      0.535284969615      1.225843778023      0.077178923782
  26524.404744573523      0.994410481319      2.249678140163      0.139864018860
  26524.429538890283      1.589036480714      2.972792180773      0.213298005582
  26524.454333207043      2.638185047000      3.211973281413      0.335033546343
  26524.479127523806      3.957516914241      3.214164414062      0.493050438662
  26524.503921840565      4.330361083063      3.027643873847      0.542818439503
  26524.528716157325      3.174841342652      2.396709774755      0.404751641914
  26524.553510474085      1.586320143411      1.402315539744      0.211162749877
  26524.578304790848      0.656698761609      0.570799110780      0.104384727542
  26524.603099107608      0.344607198740      0.202030906754      0.097660076720
  26524.627893424367      0.249085728709      0.248694017499      0.176482409708
  26524.652687741131      0.205670440977      0.675766003191      0.322146143358
```

In the strongest row the mean of xx, yy and zz is 2.63, so before any further broadening σ = 26524.5 eV × (2.63/3e+07) × 1795 Å³/(ħc = 1973.3 eV Å) = 0.212 Mb, as 1 Å² is 100 Mb. The table's scale differs from the bands' by a constant, and on theirs that row is at 4.51 eV.

With the PAW file's arbitrary constant, the hole changes the energy by (-387.141) − (-690.169) = 303.028 eV, and the lowest empty level is at 0.597 eV. So on the scale with that constant, which isn't the photon's energy, the transitions begin at 303.625 eV. This site stands for Cd3, Cd4.

### Rb3SrCaCdCl9, polymorph F4, ordering F4-1518

Within 0.02 Å its space group is P1, and its cell of 60 atoms has these vectors in Å, which fix x, y and z: a₁ = (10.4951, 0.0000, 0.0000); a₂ = (5.2118, 10.8458, 0.0000); a₃ = (5.0971, 0.0961, 15.7800). Each atom's number in VASP's tables for this cell (a supercell has its own), its site and its fractional coordinates are:

(This output is printed above, under “NMR shieldings of Rb3SrCaCdCl9, polymorph F4”.)

(This table is printed above, under “NMR shieldings of Rb3SrCaCdCl9, polymorph F4”.)

Its holes are made in a supercell of 60 atoms, in which a hole's images lie at least 10.5 Å away. The electron leaves the cell, whose charge a uniform background cancels.

With this electronic permittivity, from r²SCAN for independent particles, the images' energy is 0.555 eV.

```
  frequency dependent      REAL DIELECTRIC FUNCTION (independent particle, no local field effects) density-density
     E(ev)        X           Y           Z
  ------------------------------------------------
    0.000000    2.867763    2.880454    2.869323
```

Only the diagonal is shown and used.

A hole in Cl1's 1s shell, on a 2×2×1 mesh. The settings with the hole are below, and then the last cycles without it and with it.

```
ENCUT = 450
LREAL = Auto
NBANDS = 237
ISMEAR = 0
SIGMA = 0.03
METAGGA = R2SCAN
ICORELEVEL = 2
CLNT = 1
CLN = 1
CLL = 0
CLZ = 1
NELECT = 456.0

       N       E                     dE             d eps       ncg     rms          rms(c)
DAV:   7    -0.690086211091E+03    0.65274E-04   -0.19334E-04  1575   0.454E-02    0.555E-02
DAV:   8    -0.690086183960E+03    0.27131E-04   -0.34969E-04  1845   0.528E-02
   1 F= -.69008618E+03 E0= -.69008618E+03  d E =-.158277E-26
the core state eigenenergies are
   1-  1s  -2777.4736  2s   -255.5305  2p   -194.4177

       N       E                     dE             d eps       ncg     rms          rms(c)
DAV:  15    -0.662978450335E+03   -0.60046E-04   -0.29738E-03  2940   0.105E-01    0.101E-01
DAV:  16    -0.662978466933E+03   -0.16598E-04   -0.32156E-04  2085   0.450E-02
   1 F= -.66297847E+03 E0= -.66297847E+03  d E =-.335920E-18
```

The transitions use 1260 bands on a 3×3×2 mesh, and are amplified 300000 times. These are VASP's rows round the strongest, with the energy in eV on its own scale and ε₂ along xx, yy and zz, cut of the off-diagonal columns, which aren't used:

```
   2755.415798986143      0.358712221953      0.001687539327      0.066638572952
   2755.439799700420      0.709061084174      0.001723303700      0.128200272583
   2755.463800414698      0.986070928762      0.001955891985      0.215308050435
   2755.487801128976      1.062724091194      0.002807071973      0.427655498385
   2755.511801843254      1.069130985442      0.004534920303      0.947567521554
   2755.535802557531      1.130222625612      0.006498449626      1.719508965383
   2755.559803271809      1.155149221444      0.007513823273      2.232090741887
   2755.583803986087      1.043809243742      0.007031666342      2.011260888712
   2755.607804700364      0.820983775976      0.005581384297      1.254511684389
   2755.631805414642      0.554451065291      0.004246303759      0.550215871833
   2755.655806128920      0.309835910094      0.003493253651      0.180949114783
   2755.679806843198      0.139489187336      0.003029005332      0.054634996205
   2755.703807557476      0.052496487795      0.002849271659      0.023741823128
```

In the strongest row the mean of xx, yy and zz is 1.13, so before any further broadening σ = 2755.6 eV × (1.13/300000) × 1796 Å³/(ħc = 1973.3 eV Å) = 0.946 Mb, as 1 Å² is 100 Mb. The table's scale differs from the bands' by a constant, and on theirs that row is at 4.34 eV.

With the PAW file's arbitrary constant, the hole changes the energy by (-662.978) − (-690.086) = 27.108 eV, and the lowest empty level is at 2.662 eV. So on the scale with that constant, which isn't the photon's energy, the transitions begin at 29.769 eV. This site stands for Cl1, Cl29.

A hole in Cl3's 1s shell, on a 2×2×1 mesh. The settings with the hole are below, and then the last cycles without it and with it.

```
ENCUT = 450
LREAL = Auto
NBANDS = 237
ISMEAR = 0
SIGMA = 0.03
METAGGA = R2SCAN
ICORELEVEL = 2
CLNT = 1
CLN = 1
CLL = 0
CLZ = 1
NELECT = 456.0

       N       E                     dE             d eps       ncg     rms          rms(c)
DAV:   7    -0.690084803844E+03    0.60396E-04   -0.15958E-04  1365   0.435E-02    0.536E-02
DAV:   8    -0.690084779746E+03    0.24098E-04   -0.36441E-04  1920   0.544E-02
   1 F= -.69008478E+03 E0= -.69008478E+03  d E =-.108131E-25
the core state eigenenergies are
   1-  1s  -2777.6000  2s   -255.6495  2p   -194.5375

       N       E                     dE             d eps       ncg     rms          rms(c)
DAV:  18    -0.663050829337E+03    0.13353E-03   -0.92593E-04  2535   0.760E-02    0.859E-02
DAV:  19    -0.663050829358E+03   -0.21282E-07   -0.23637E-04  1875   0.318E-02
   1 F= -.66305083E+03 E0= -.66305083E+03  d E =-.192251E-19
```

The transitions use 1260 bands on a 3×3×2 mesh, and are amplified 300000 times. These are VASP's rows round the strongest, with the energy in eV on its own scale and ε₂ along xx, yy and zz, cut of the off-diagonal columns, which aren't used:

```
   2755.498375005130      0.139359547943      0.405424049705      0.011056292221
   2755.522453158248      0.189370612701      0.359428980230      0.007662018510
   2755.546531311366      0.315000097389      0.250709275843      0.005406033485
   2755.570609464484      0.580361600042      0.137753481902      0.009386988237
   2755.594687617603      0.971166752083      0.069681846893      0.027807027023
   2755.618765770721      1.310181009664      0.050899526422      0.078523376359
   2755.642843923839      1.314319646668      0.049561576681      0.190601206100
   2755.666922076957      0.927828108286      0.042177985814      0.382059800005
   2755.691000230075      0.457838619945      0.030594730602      0.629720887849
   2755.715078383193      0.180610917178      0.022242425297      0.858648477085
   2755.739156536312      0.084607748945      0.016766009811      0.925683116931
   2755.763234689430      0.051310693933      0.011211582134      0.726155112551
   2755.787312842548      0.026525247291      0.005668718396      0.387545465390
```

In the strongest row the mean of xx, yy and zz is 0.518, so before any further broadening σ = 2755.6 eV × (0.518/300000) × 1796 Å³/(ħc = 1973.3 eV Å) = 0.433 Mb, as 1 Å² is 100 Mb. The table's scale differs from the bands' by a constant, and on theirs that row is at 4.43 eV.

With the PAW file's arbitrary constant, the hole changes the energy by (-663.051) − (-690.085) = 27.034 eV, and the lowest empty level is at 1.887 eV. So on the scale with that constant, which isn't the photon's energy, the transitions begin at 28.921 eV. This site stands for Cl3, Cl10, Cl13, Cl15, Cl17, Cl21, Cl28, Cl31.

A hole in Cl8's 1s shell, on a 2×2×1 mesh. The settings with the hole are below, and then the last cycles without it and with it.

```
ENCUT = 450
LREAL = Auto
NBANDS = 237
ISMEAR = 0
SIGMA = 0.03
METAGGA = R2SCAN
ICORELEVEL = 2
CLNT = 1
CLN = 1
CLL = 0
CLZ = 1
NELECT = 456.0

       N       E                     dE             d eps       ncg     rms          rms(c)
DAV:   7    -0.690085707884E+03    0.65252E-04   -0.16705E-04  1410   0.447E-02    0.541E-02
DAV:   8    -0.690085684460E+03    0.23424E-04   -0.37869E-04  1905   0.549E-02
   1 F= -.69008568E+03 E0= -.69008568E+03  d E =-.263493E-27
the core state eigenenergies are
   1-  1s  -2777.0185  2s   -255.0983  2p   -193.9836

       N       E                     dE             d eps       ncg     rms          rms(c)
DAV:  18    -0.663397152867E+03   -0.17322E-04   -0.75185E-04  2385   0.562E-02    0.963E-02
DAV:  19    -0.663397133892E+03    0.18975E-04   -0.78259E-05  1140   0.267E-02
   1 F= -.66339713E+03 E0= -.66339713E+03  d E =-.454313E-18
```

The transitions use 1260 bands on a 3×3×2 mesh, and are amplified 300000 times. These are VASP's rows round the strongest, with the energy in eV on its own scale and ε₂ along xx, yy and zz, cut of the off-diagonal columns, which aren't used:

```
   2758.190961162409      0.452099373963      0.182276632898      0.334809466136
   2758.215045126802      0.369652660799      0.174238068797      0.350358027619
   2758.239129091196      0.307424673663      0.159451040848      0.376646495914
   2758.263213055589      0.316368509766      0.153232644942      0.397933148372
   2758.287297019982      0.433119827128      0.163138699543      0.368506331198
   2758.311380984376      0.621818441380      0.190790964058      0.301816127883
   2758.335464948769      0.754752556461      0.221790054316      0.245699945132
   2758.359548913163      0.743426249948      0.239962313120      0.210006017403
   2758.383632877556      0.623371594323      0.245995298661      0.182779655472
   2758.407716841950      0.482368150481      0.244667094916      0.160669283921
   2758.431800806343      0.389481487011      0.233917589030      0.144655747076
   2758.455884770737      0.345703497053      0.207569198140      0.131255268884
   2758.479968735130      0.299145636910      0.165113520013      0.115317888742
```

In the strongest row the mean of xx, yy and zz is 0.407, so before any further broadening σ = 2758.3 eV × (0.407/300000) × 1796 Å³/(ħc = 1973.3 eV Å) = 0.341 Mb, as 1 Å² is 100 Mb. The table's scale differs from the bands' by a constant, and on theirs that row is at 7.12 eV.

With the PAW file's arbitrary constant, the hole changes the energy by (-663.397) − (-690.086) = 26.689 eV, and the lowest empty level is at 2.807 eV. So on the scale with that constant, which isn't the photon's energy, the transitions begin at 29.495 eV. This site stands for Cl4, Cl8, Cl26.

A hole in Cl9's 1s shell, on a 2×2×1 mesh. The settings with the hole are below, and then the last cycles without it and with it.

```
ENCUT = 450
LREAL = Auto
NBANDS = 237
ISMEAR = 0
SIGMA = 0.03
METAGGA = R2SCAN
ICORELEVEL = 2
CLNT = 1
CLN = 1
CLL = 0
CLZ = 1
NELECT = 456.0

       N       E                     dE             d eps       ncg     rms          rms(c)
DAV:   7    -0.690085763435E+03    0.65200E-04   -0.17600E-04  1440   0.454E-02    0.525E-02
DAV:   8    -0.690085742431E+03    0.21004E-04   -0.39470E-04  1920   0.568E-02
   1 F= -.69008574E+03 E0= -.69008574E+03  d E =-.101750E-26
the core state eigenenergies are
   1-  1s  -2777.1982  2s   -255.2696  2p   -194.1556

       N       E                     dE             d eps       ncg     rms          rms(c)
DAV:  16    -0.663250612491E+03    0.10800E-03   -0.49396E-04  2355   0.617E-02    0.104E-01
DAV:  17    -0.663250555329E+03    0.57162E-04   -0.42836E-04  2070   0.656E-02
   1 F= -.66325056E+03 E0= -.66325056E+03  d E =-.338561E-24
```

The transitions use 1260 bands on a 3×3×2 mesh, and are amplified 300000 times. These are VASP's rows round the strongest, with the energy in eV on its own scale and ε₂ along xx, yy and zz, cut of the off-diagonal columns, which aren't used:

```
   2755.581688213389      0.076811272750      0.426497273467      0.002604620969
   2755.605707309470      0.197807284766      0.391639421102      0.006010495560
   2755.629726405550      0.445442053833      0.329695229628      0.012689263951
   2755.653745501631      0.756774566222      0.290682514152      0.020463320406
   2755.677764597711      0.963211891521      0.406978204375      0.024978950627
   2755.701783693792      0.904049680028      0.770004789774      0.022913546654
   2755.725802789872      0.609813912731      1.217530132982      0.015507491697
   2755.749821885952      0.296722419073      1.381265174429      0.007881913287
   2755.773840982033      0.111602081446      1.108160886248      0.003382181392
   2755.797860078113      0.036800856937      0.647005723792      0.001572475792
   2755.821879174194      0.012228774571      0.301115826885      0.001041216699
   2755.845898270274      0.006943233393      0.139021571652      0.001077999558
   2755.869917366354      0.010458539091      0.080495138169      0.001523924135
```

In the strongest row the mean of xx, yy and zz is 0.614, so before any further broadening σ = 2755.7 eV × (0.614/300000) × 1796 Å³/(ħc = 1973.3 eV Å) = 0.514 Mb, as 1 Å² is 100 Mb. The table's scale differs from the bands' by a constant, and on theirs that row is at 4.51 eV.

With the PAW file's arbitrary constant, the hole changes the energy by (-663.251) − (-690.086) = 26.835 eV, and the lowest empty level is at 2.810 eV. So on the scale with that constant, which isn't the photon's energy, the transitions begin at 29.645 eV. This site stands for Cl5, Cl9, Cl23.

A hole in Cl12's 1s shell, on a 2×2×1 mesh. The settings with the hole are below, and then the last cycles without it and with it.

```
ENCUT = 450
LREAL = Auto
NBANDS = 237
ISMEAR = 0
SIGMA = 0.03
METAGGA = R2SCAN
ICORELEVEL = 2
CLNT = 1
CLN = 1
CLL = 0
CLZ = 1
NELECT = 456.0

       N       E                     dE             d eps       ncg     rms          rms(c)
DAV:   7    -0.690085911991E+03    0.66690E-04   -0.18254E-04  1515   0.449E-02    0.555E-02
DAV:   8    -0.690085888859E+03    0.23133E-04   -0.37391E-04  1875   0.543E-02
   1 F= -.69008589E+03 E0= -.69008589E+03  d E =-.574966E-27
the core state eigenenergies are
   1-  1s  -2777.3499  2s   -255.4166  2p   -194.3030

       N       E                     dE             d eps       ncg     rms          rms(c)
DAV:  17    -0.663085031884E+03    0.15561E-03   -0.58660E-04  2295   0.621E-02    0.748E-02
DAV:  18    -0.663084993702E+03    0.38182E-04   -0.41977E-04  2100   0.632E-02
   1 F= -.66308499E+03 E0= -.66308499E+03  d E =-.143858E-19
```

The transitions use 1260 bands on a 3×3×2 mesh, and are amplified 300000 times. These are VASP's rows round the strongest, with the energy in eV on its own scale and ε₂ along xx, yy and zz, cut of the off-diagonal columns, which aren't used:

```
   2755.639484603902      0.417207179234      0.003503034462      0.220224654149
   2755.663581147164      0.885406609105      0.007081522407      0.435389374298
   2755.687677690426      1.356911699745      0.010902893409      0.691806443354
   2755.711774233688      1.612654277197      0.013006019885      1.000998192227
   2755.735870776950      1.666985366339      0.013235781485      1.418649842025
   2755.759967320212      1.677224432296      0.013722086386      1.869255710872
   2755.784063863474      1.676872913151      0.016578241850      2.053642039475
   2755.808160406736      1.537794962372      0.020441284724      1.721305790636
   2755.832256949998      1.184890055007      0.021025663322      1.076351718842
   2755.856353493260      0.734589280815      0.016481750075      0.551460277387
   2755.880450036522      0.359817273855      0.009773498318      0.283119909801
   2755.904546579784      0.139245694033      0.004760401687      0.152586126120
   2755.928643123046      0.047751733797      0.002792802229      0.076060320407
```

In the strongest row the mean of xx, yy and zz is 1.25, so before any further broadening σ = 2755.8 eV × (1.25/300000) × 1796 Å³/(ħc = 1973.3 eV Å) = 1.04 Mb, as 1 Å² is 100 Mb. The table's scale differs from the bands' by a constant, and on theirs that row is at 4.57 eV.

With the PAW file's arbitrary constant, the hole changes the energy by (-663.085) − (-690.086) = 27.001 eV, and the lowest empty level is at 2.703 eV. So on the scale with that constant, which isn't the photon's energy, the transitions begin at 29.703 eV. This site stands for Cl7, Cl12, Cl22, Cl27, Cl30.

A hole in Cl18's 1s shell, on a 2×2×1 mesh. The settings with the hole are below, and then the last cycles without it and with it.

```
ENCUT = 450
LREAL = Auto
NBANDS = 237
ISMEAR = 0
SIGMA = 0.03
METAGGA = R2SCAN
ICORELEVEL = 2
CLNT = 1
CLN = 1
CLL = 0
CLZ = 1
NELECT = 456.0

       N       E                     dE             d eps       ncg     rms          rms(c)
DAV:   7    -0.690084386870E+03    0.63324E-04   -0.19173E-04  1545   0.456E-02    0.559E-02
DAV:   8    -0.690084365595E+03    0.21275E-04   -0.34840E-04  1860   0.511E-02
   1 F= -.69008437E+03 E0= -.69008437E+03  d E =-.337458E-27
the core state eigenenergies are
   1-  1s  -2777.4540  2s   -255.4895  2p   -194.3788

       N       E                     dE             d eps       ncg     rms          rms(c)
DAV:  16    -0.663304474467E+03   -0.27829E-04   -0.69264E-04  2355   0.584E-02    0.773E-02
DAV:  17    -0.663304445730E+03    0.28737E-04   -0.10244E-04  1380   0.283E-02
   1 F= -.66330445E+03 E0= -.66330445E+03  d E =-.287181E-17
```

The transitions use 1260 bands on a 3×3×2 mesh, and are amplified 300000 times. These are VASP's rows round the strongest, with the energy in eV on its own scale and ε₂ along xx, yy and zz, cut of the off-diagonal columns, which aren't used:

```
   2753.761841422947      0.294313550629      0.000158307965      0.001698689454
   2753.785865160203      0.609287892883      0.000329814464      0.003507276766
   2753.809888897458      0.814813655610      0.000448252284      0.004708917858
   2753.833912634714      0.779601304427      0.000459522867      0.004692487917
   2753.857936371970      0.787045460685      0.000556396683      0.005361339674
   2753.881960109225      1.128189420769      0.000911533492      0.008435316905
   2753.905983846481      1.502507077848      0.001261250703      0.011481238501
   2753.930007583737      1.376671022128      0.001171788478      0.010549275898
   2753.954031320992      0.813123582456      0.000699404425      0.006230503803
   2753.978055058248      0.306435637561      0.000266311742      0.002347327999
   2754.002078795504      0.073803829391      0.000064599750      0.000563315202
   2754.026102532760      0.014274176754      0.000010085783      0.000086332972
   2754.050126270015      0.022952196480      0.000001815135      0.000010512226
```

In the strongest row the mean of xx, yy and zz is 0.505, so before any further broadening σ = 2753.9 eV × (0.505/300000) × 1796 Å³/(ħc = 1973.3 eV Å) = 0.422 Mb, as 1 Å² is 100 Mb. The table's scale differs from the bands' by a constant, and on theirs that row is at 2.69 eV.

With the PAW file's arbitrary constant, the hole changes the energy by (-663.304) − (-690.084) = 26.780 eV, and the lowest empty level is at 1.828 eV. So on the scale with that constant, which isn't the photon's energy, the transitions begin at 28.608 eV. This site stands for Cl18, Cl33, Cl34, Cl36.

A hole in Cl24's 1s shell, on a 2×2×1 mesh. The settings with the hole are below, and then the last cycles without it and with it.

```
ENCUT = 450
LREAL = Auto
NBANDS = 237
ISMEAR = 0
SIGMA = 0.03
METAGGA = R2SCAN
ICORELEVEL = 2
CLNT = 1
CLN = 1
CLL = 0
CLZ = 1
NELECT = 456.0

       N       E                     dE             d eps       ncg     rms          rms(c)
DAV:   7    -0.690085911152E+03    0.69563E-04   -0.18266E-04  1515   0.450E-02    0.551E-02
DAV:   8    -0.690085887988E+03    0.23165E-04   -0.35438E-04  1860   0.538E-02
   1 F= -.69008589E+03 E0= -.69008589E+03  d E =-.615494E-25
the core state eigenenergies are
   1-  1s  -2777.1949  2s   -255.2777  2p   -194.1626

       N       E                     dE             d eps       ncg     rms          rms(c)
DAV:  17    -0.663211250408E+03    0.28250E-03   -0.51418E-04  2160   0.879E-02    0.783E-02
DAV:  18    -0.663211214983E+03    0.35425E-04   -0.53841E-04  2385   0.531E-02
   1 F= -.66321121E+03 E0= -.66321121E+03  d E =-.645711E-24
```

The transitions use 1260 bands on a 3×3×2 mesh, and are amplified 300000 times. These are VASP's rows round the strongest, with the energy in eV on its own scale and ε₂ along xx, yy and zz, cut of the off-diagonal columns, which aren't used:

```
   2755.527760319354      0.013144333741      0.321002004730      0.568308826520
   2755.551857617913      0.012538969938      0.167810866187      0.355234433181
   2755.575954916473      0.020150848128      0.127357943699      0.264254590272
   2755.600052215033      0.045604724566      0.201970874191      0.426398455386
   2755.624149513592      0.084366226786      0.334156135753      0.718673077830
   2755.648246812152      0.111428181296      0.500322362963      0.831032843453
   2755.672344110711      0.113064372611      0.725343307729      0.624498428813
   2755.696441409271      0.105996562665      0.943221634296      0.308256707738
   2755.720538707831      0.107312231334      0.995229142911      0.106393422888
   2755.744636006390      0.122709478591      0.826605198892      0.032876846881
   2755.768733304950      0.158986530419      0.539588345879      0.017030532819
   2755.792830603510      0.197366392756      0.286880799475      0.016420269196
   2755.816927902069      0.186635533815      0.143323740228      0.015416792642
```

In the strongest row the mean of xx, yy and zz is 0.488, so before any further broadening σ = 2755.7 eV × (0.488/300000) × 1796 Å³/(ħc = 1973.3 eV Å) = 0.408 Mb, as 1 Å² is 100 Mb. The table's scale differs from the bands' by a constant, and on theirs that row is at 4.46 eV.

With the PAW file's arbitrary constant, the hole changes the energy by (-663.211) − (-690.086) = 26.875 eV, and the lowest empty level is at 2.499 eV. So on the scale with that constant, which isn't the photon's energy, the transitions begin at 29.373 eV. This site stands for Cl6, Cl20, Cl24, Cl25.

A hole in Cl32's 1s shell, on a 2×2×1 mesh. The settings with the hole are below, and then the last cycles without it and with it.

```
ENCUT = 450
LREAL = Auto
NBANDS = 237
ISMEAR = 0
SIGMA = 0.03
METAGGA = R2SCAN
ICORELEVEL = 2
CLNT = 1
CLN = 1
CLL = 0
CLZ = 1
NELECT = 456.0

       N       E                     dE             d eps       ncg     rms          rms(c)
DAV:   7    -0.690085307122E+03    0.66722E-04   -0.18430E-04  1515   0.448E-02    0.563E-02
DAV:   8    -0.690085283282E+03    0.23841E-04   -0.33090E-04  1815   0.496E-02
   1 F= -.69008528E+03 E0= -.69008528E+03  d E =-.347324E-26
the core state eigenenergies are
   1-  1s  -2777.6340  2s   -255.6856  2p   -194.5734

       N       E                     dE             d eps       ncg     rms          rms(c)
DAV:  15    -0.662983100132E+03   -0.13049E-03   -0.32418E-03  2505   0.109E-01    0.145E-01
DAV:  16    -0.662983044046E+03    0.56085E-04   -0.36808E-04  2025   0.486E-02
   1 F= -.66298304E+03 E0= -.66298304E+03  d E =-.129119E-30
```

The transitions use 1260 bands on a 3×3×2 mesh, and are amplified 300000 times. These are VASP's rows round the strongest, with the energy in eV on its own scale and ε₂ along xx, yy and zz, cut of the off-diagonal columns, which aren't used:

```
   2753.287518634939      0.256083248660      0.000723615371      0.021429500809
   2753.311530418759      0.330102782365      0.000918522879      0.026426226750
   2753.335542202578      0.379836782982      0.000998753658      0.027880085276
   2753.359553986398      0.507455346556      0.001167894065      0.031406947459
   2753.383565770218      0.826047008729      0.001680527098      0.044559514030
   2753.407577554037      1.169958089564      0.002229672450      0.060082454969
   2753.431589337857      1.176431304311      0.002147256803      0.059464742870
   2753.455601121676      0.796715915806      0.001399151978      0.039921007438
   2753.479612905496      0.359293506147      0.000608471769      0.017868635433
   2753.503624689315      0.107286250825      0.000175900505      0.005299081246
   2753.527636473135      0.021065455262      0.000033622887      0.001034328596
   2753.551648256954      0.002697760081      0.000004217298      0.000131841468
   2753.575660040774      0.000223556265      0.000000344176      0.000010887661
```

In the strongest row the mean of xx, yy and zz is 0.413, so before any further broadening σ = 2753.4 eV × (0.413/300000) × 1796 Å³/(ħc = 1973.3 eV Å) = 0.345 Mb, as 1 Å² is 100 Mb. The table's scale differs from the bands' by a constant, and on theirs that row is at 2.21 eV.

With the PAW file's arbitrary constant, the hole changes the energy by (-662.983) − (-690.085) = 27.102 eV, and the lowest empty level is at 2.038 eV. So on the scale with that constant, which isn't the photon's energy, the transitions begin at 29.141 eV. This site stands for Cl2, Cl11, Cl14, Cl16, Cl19, Cl32, Cl35.

A hole in Ca1's 1s shell, on a 2×2×1 mesh. The settings with the hole are below, and then the last cycles without it and with it.

```
ENCUT = 450
LREAL = Auto
NBANDS = 238
ISMEAR = 0
SIGMA = 0.03
NELECT = 458.0
METAGGA = R2SCAN
ICORELEVEL = 2
CLNT = 2
CLN = 1
CLL = 0
CLZ = 1

       N       E                     dE             d eps       ncg     rms          rms(c)
DAV:   8    -0.695043296643E+03    0.78657E-04   -0.36692E-04  2055   0.672E-02    0.202E-02
DAV:   9    -0.695043305045E+03   -0.84012E-05   -0.28964E-04  1725   0.413E-02
   1 F= -.69504331E+03 E0= -.69504331E+03  d E =-.965615E-25
the core state eigenenergies are
  37-  1s  -3982.6087  2s   -419.3532  2p   -340.0957

       N       E                     dE             d eps       ncg     rms          rms(c)
DAV:  15    -0.736203622460E+03    0.23948E-04   -0.23836E-03  2505   0.944E-02    0.285E-01
DAV:  16    -0.736203593530E+03    0.28930E-04   -0.23623E-04  1590   0.393E-02
   1 F= -.73620359E+03 E0= -.73620359E+03  d E =-.180685E-35
```

The transitions use 1260 bands on a 3×3×2 mesh, and are amplified 600000 times. These are VASP's rows round the strongest, with the energy in eV on its own scale and ε₂ along xx, yy and zz, cut of the off-diagonal columns, which aren't used:

```
   3956.412677340915      0.270120250776      0.233595437613      0.261967554563
   3956.437979906565      0.247505927221      0.242984222247      0.247588927953
   3956.463282472214      0.231724502899      0.253014049419      0.232025012707
   3956.488585037864      0.227798830519      0.262299164919      0.243035499387
   3956.513887603513      0.246681061756      0.270211371798      0.278336784857
   3956.539190169163      0.289572025893      0.262048292470      0.303671355029
   3956.564492734813      0.326366544560      0.231712856913      0.304583209922
   3956.589795300463      0.324556379980      0.200310488404      0.291618042412
   3956.615097866112      0.297722605217      0.189381510277      0.271893903364
   3956.640400431762      0.278458513310      0.197222089596      0.253408417150
   3956.665702997412      0.265232344054      0.210033065653      0.247324833716
   3956.691005563061      0.241620253343      0.223509566823      0.249313246259
   3956.716308128711      0.219192816990      0.244189072135      0.247694991682
```

In the strongest row the mean of xx, yy and zz is 0.288, so before any further broadening σ = 3956.6 eV × (0.288/600000) × 1796 Å³/(ħc = 1973.3 eV Å) = 0.173 Mb, as 1 Å² is 100 Mb. The table's scale differs from the bands' by a constant, and on theirs that row is at 9.42 eV.

With the PAW file's arbitrary constant, the hole changes the energy by (-736.204) − (-695.043) = -41.160 eV, and the lowest empty level is at 0.743 eV. So on the scale with that constant, which isn't the photon's energy, the transitions begin at -40.417 eV. This site stands for Ca1.

A hole in Ca2's 1s shell, on a 2×2×1 mesh. The settings with the hole are below, and then the last cycles without it and with it.

```
ENCUT = 450
LREAL = Auto
NBANDS = 238
ISMEAR = 0
SIGMA = 0.03
NELECT = 458.0
METAGGA = R2SCAN
ICORELEVEL = 2
CLNT = 2
CLN = 1
CLL = 0
CLZ = 1

       N       E                     dE             d eps       ncg     rms          rms(c)
DAV:   8    -0.695043167981E+03    0.77901E-04   -0.33517E-04  1965   0.710E-02    0.197E-02
DAV:   9    -0.695043185786E+03   -0.17805E-04   -0.37694E-04  1890   0.421E-02
   1 F= -.69504319E+03 E0= -.69504319E+03  d E =-.240004E-18
the core state eigenenergies are
  37-  1s  -3982.7959  2s   -419.5374  2p   -340.2802

       N       E                     dE             d eps       ncg     rms          rms(c)
DAV:  19    -0.736021075048E+03    0.10307E-03   -0.77994E-04  1950   0.782E-02    0.382E-01
DAV:  20    -0.736021019374E+03    0.55673E-04   -0.35725E-04  1815   0.471E-02
   1 F= -.73602102E+03 E0= -.73602102E+03  d E =-.684325E-11
```

The transitions use 1260 bands on a 3×3×2 mesh, and are amplified 600000 times. These are VASP's rows round the strongest, with the energy in eV on its own scale and ε₂ along xx, yy and zz, cut of the off-diagonal columns, which aren't used:

```
   3956.575607591361      0.196549358316      0.180075381814      0.231270683190
   3956.600920361837      0.207299175694      0.173125159986      0.262472223942
   3956.626233132312      0.205903684147      0.163170302943      0.271531362068
   3956.651545902788      0.204456234105      0.171020444138      0.263966091136
   3956.676858673264      0.223983521878      0.206248834529      0.258482931596
   3956.702171443739      0.256108956585      0.253126346382      0.251561702122
   3956.727484214215      0.266528742029      0.290856532398      0.235442189004
   3956.752796984690      0.241499182794      0.319823788462      0.221532376527
   3956.778109755166      0.209128092871      0.337804323151      0.217528230841
   3956.803422525642      0.197867843501      0.326033988657      0.213526683195
   3956.828735296117      0.201525614708      0.285664246980      0.203695912684
   3956.854048066592      0.202185164784      0.235517166189      0.189823759946
   3956.879360837068      0.193548697993      0.194613931510      0.169040123824
```

In the strongest row the mean of xx, yy and zz is 0.264, so before any further broadening σ = 3956.7 eV × (0.264/600000) × 1796 Å³/(ħc = 1973.3 eV Å) = 0.159 Mb, as 1 Å² is 100 Mb. The table's scale differs from the bands' by a constant, and on theirs that row is at 9.58 eV.

With the PAW file's arbitrary constant, the hole changes the energy by (-736.021) − (-695.043) = -40.978 eV, and the lowest empty level is at 0.568 eV. So on the scale with that constant, which isn't the photon's energy, the transitions begin at -40.409 eV. This site stands for Ca2, Ca4.

A hole in Ca3's 1s shell, on a 2×2×1 mesh. The settings with the hole are below, and then the last cycles without it and with it.

```
ENCUT = 450
LREAL = Auto
NBANDS = 238
ISMEAR = 0
SIGMA = 0.03
NELECT = 458.0
METAGGA = R2SCAN
ICORELEVEL = 2
CLNT = 2
CLN = 1
CLL = 0
CLZ = 1

       N       E                     dE             d eps       ncg     rms          rms(c)
DAV:   6    -0.695042925915E+03   -0.38034E-04   -0.19308E-03  2715   0.104E-01    0.806E-02
DAV:   7    -0.695042914673E+03    0.11242E-04   -0.13230E-04  1245   0.500E-02
   1 F= -.69504291E+03 E0= -.69504291E+03  d E =-.332088E-21
the core state eigenenergies are
  37-  1s  -3982.9747  2s   -419.7149  2p   -340.4579

       N       E                     dE             d eps       ncg     rms          rms(c)
DAV:  18    -0.735922084954E+03   -0.58212E-04   -0.68918E-04  1875   0.505E-02    0.240E-01
DAV:  19    -0.735922066067E+03    0.18886E-04   -0.46174E-05  1140   0.229E-02
   1 F= -.73592207E+03 E0= -.73592207E+03  d E =-.698868E-13
```

The transitions use 1260 bands on a 3×3×2 mesh, and are amplified 600000 times. These are VASP's rows round the strongest, with the energy in eV on its own scale and ε₂ along xx, yy and zz, cut of the off-diagonal columns, which aren't used:

```
   3956.414513368795      0.162439015821      0.267615939184      0.197236100079
   3956.439822390170      0.163880068630      0.250336236887      0.173213118010
   3956.465131411545      0.177022565513      0.232277554823      0.146439132868
   3956.490440432920      0.195572878789      0.230760547744      0.148625774667
   3956.515749454295      0.233728123487      0.243043671084      0.179076898374
   3956.541058475671      0.296961103223      0.253988348836      0.207856600286
   3956.566367497046      0.352596367552      0.252422051383      0.213556366611
   3956.591676518421      0.369415121450      0.248691603326      0.199841421145
   3956.616985539796      0.350068679447      0.252950951318      0.180233222760
   3956.642294561171      0.313736970962      0.248563253330      0.173490605610
   3956.667603582547      0.279774945922      0.224203604446      0.201267614437
   3956.692912603922      0.257691236966      0.196133164950      0.253999934670
   3956.718221625297      0.246396058880      0.179924826341      0.287317158854
```

In the strongest row the mean of xx, yy and zz is 0.273, so before any further broadening σ = 3956.6 eV × (0.273/600000) × 1796 Å³/(ħc = 1973.3 eV Å) = 0.164 Mb, as 1 Å² is 100 Mb. The table's scale differs from the bands' by a constant, and on theirs that row is at 9.42 eV.

With the PAW file's arbitrary constant, the hole changes the energy by (-735.922) − (-695.043) = -40.879 eV, and the lowest empty level is at 0.549 eV. So on the scale with that constant, which isn't the photon's energy, the transitions begin at -40.330 eV. This site stands for Ca3.

A hole in Rb1's 1s shell, on a 2×2×1 mesh. The settings with the hole are below, and then the last cycles without it and with it.

```
ENCUT = 450
LREAL = Auto
NBANDS = 238
ISMEAR = 0
SIGMA = 0.03
NELECT = 458.0
METAGGA = R2SCAN
ICORELEVEL = 2
CLNT = 3
CLN = 1
CLL = 0
CLZ = 1

       N       E                     dE             d eps       ncg     rms          rms(c)
DAV:   8    -0.692364858025E+03    0.61107E-04   -0.22034E-04  1440   0.398E-02    0.366E-01
DAV:   9    -0.692364824649E+03    0.33376E-04   -0.28855E-04  1785   0.436E-02
   1 F= -.69236482E+03 E0= -.69236482E+03  d E =-.772579E-21
the core state eigenenergies are
  41-  1s -15108.5490  2s  -2030.6151  2p  -1804.3046  3s   -304.4753  3p   -230.6100
       3d   -108.0306

       N       E                     dE             d eps       ncg     rms          rms(c)
DAV:  21    -0.421010099573E+03   -0.34700E-03   -0.27712E-03  2745   0.129E-01    0.181E+00
DAV:  22    -0.421010122011E+03   -0.22439E-04   -0.30884E-04  1845   0.421E-02
   1 F= -.42101012E+03 E0= -.42101012E+03  d E =-.868861E-16
```

The transitions use 1260 bands on a 3×3×2 mesh, and are amplified 9e+06 times. These are VASP's rows round the strongest, with the energy in eV on its own scale and ε₂ along xx, yy and zz, cut of the off-diagonal columns, which aren't used:

```
  15038.126209894110      0.006587384810      0.052602918973      0.173380108553
  15038.150965634448      0.024156160113      0.077429205623      0.237090222143
  15038.175721374786      0.062064563902      0.116853950908      0.296097368610
  15038.200477115122      0.107490068641      0.173114745453      0.405347810664
  15038.225232855460      0.129075351510      0.204698344527      0.594518557325
  15038.249988595799      0.114432983355      0.185891187738      0.815559208041
  15038.274744336137      0.083096611829      0.149181596030      0.984271725414
  15038.299500076475      0.058994419417      0.120783714708      0.988379509239
  15038.324255816813      0.056537481766      0.093140288661      0.780030753102
  15038.349011557151      0.093810643584      0.067024291500      0.496221778377
  15038.373767297489      0.179360957358      0.055561801306      0.313770677075
  15038.398523037828      0.265871488485      0.058027201012      0.259414710060
  15038.423278778164      0.280581820689      0.062950099010      0.266206119492
```

In the strongest row the mean of xx, yy and zz is 0.406, so before any further broadening σ = 15038.3 eV × (0.406/9e+06) × 1796 Å³/(ħc = 1973.3 eV Å) = 0.0617 Mb, as 1 Å² is 100 Mb. The table's scale differs from the bands' by a constant, and on theirs that row is at 4.99 eV.

With the PAW file's arbitrary constant, the hole changes the energy by (-421.010) − (-692.365) = 271.355 eV, and the lowest empty level is at 2.540 eV. So on the scale with that constant, which isn't the photon's energy, the transitions begin at 273.895 eV. This site stands for Rb1.

A hole in Rb4's 1s shell, on a 2×2×1 mesh. The settings with the hole are below, and then the last cycles without it and with it.

```
ENCUT = 450
LREAL = Auto
NBANDS = 238
ISMEAR = 0
SIGMA = 0.03
NELECT = 458.0
METAGGA = R2SCAN
ICORELEVEL = 2
CLNT = 3
CLN = 1
CLL = 0
CLZ = 1

       N       E                     dE             d eps       ncg     rms          rms(c)
DAV:   7    -0.692365196161E+03    0.32865E-04   -0.81076E-04  2610   0.782E-02    0.147E-01
DAV:   8    -0.692365211657E+03   -0.15496E-04   -0.21489E-04  1470   0.417E-02
   1 F= -.69236521E+03 E0= -.69236521E+03  d E =-.638725E-21
the core state eigenenergies are
  41-  1s -15108.6267  2s  -2030.6921  2p  -1804.3817  3s   -304.5508  3p   -230.6855
       3d   -108.1060

       N       E                     dE             d eps       ncg     rms          rms(c)
DAV:  21    -0.420906632401E+03    0.82244E-04   -0.25706E-03  2715   0.117E-01    0.149E+00
DAV:  22    -0.420906640704E+03   -0.83037E-05   -0.24611E-04  1695   0.368E-02
   1 F= -.42090664E+03 E0= -.42090664E+03  d E =-.326272E-22
```

The transitions use 1260 bands on a 3×3×2 mesh, and are amplified 9e+06 times. These are VASP's rows round the strongest, with the energy in eV on its own scale and ε₂ along xx, yy and zz, cut of the off-diagonal columns, which aren't used:

```
  15040.968270473488      0.255650521446      0.204875243098      0.218123026430
  15040.993024917680      0.267523505042      0.209269024157      0.239097433090
  15041.017779361871      0.261398304347      0.221747269362      0.238089101774
  15041.042533806063      0.256877187715      0.236470061684      0.231037515878
  15041.067288250253      0.263841405591      0.249046134289      0.244934928303
  15041.092042694445      0.262990275065      0.260308719867      0.282956383348
  15041.116797138637      0.236765139021      0.262480202742      0.307833834874
  15041.141551582828      0.199105863163      0.249625419121      0.289373684272
  15041.166306027020      0.175570737819      0.240473665716      0.247406192147
  15041.191060471212      0.175113855473      0.253182133738      0.214609800898
  15041.215814915402      0.188233673831      0.270662896622      0.197050331458
  15041.240569359594      0.202063175258      0.267836487150      0.184299750166
  15041.265323803786      0.211422443713      0.247882961686      0.171378359991
```

In the strongest row the mean of xx, yy and zz is 0.269, so before any further broadening σ = 15041.1 eV × (0.269/9e+06) × 1796 Å³/(ħc = 1973.3 eV Å) = 0.0409 Mb, as 1 Å² is 100 Mb. The table's scale differs from the bands' by a constant, and on theirs that row is at 7.83 eV.

With the PAW file's arbitrary constant, the hole changes the energy by (-420.907) − (-692.365) = 271.459 eV, and the lowest empty level is at 2.805 eV. So on the scale with that constant, which isn't the photon's energy, the transitions begin at 274.264 eV. This site stands for Rb4.

A hole in Rb6's 1s shell, on a 2×2×1 mesh. The settings with the hole are below, and then the last cycles without it and with it.

```
ENCUT = 450
LREAL = Auto
NBANDS = 238
ISMEAR = 0
SIGMA = 0.03
NELECT = 458.0
METAGGA = R2SCAN
ICORELEVEL = 2
CLNT = 3
CLN = 1
CLL = 0
CLZ = 1

       N       E                     dE             d eps       ncg     rms          rms(c)
DAV:   9    -0.692360282615E+03   -0.88257E-04   -0.85923E-04  2040   0.513E-02    0.634E-01
DAV:  10    -0.692360282785E+03   -0.17001E-06   -0.38285E-04  1410   0.407E-02
   1 F= -.69236028E+03 E0= -.69236028E+03  d E =-.371464E-18
the core state eigenenergies are
  41-  1s -15108.7025  2s  -2030.7653  2p  -1804.4553  3s   -304.6193  3p   -230.7539
       3d   -108.1744

       N       E                     dE             d eps       ncg     rms          rms(c)
DAV:   4    -0.420819381293E+03   -0.43282E-03   -0.15462E-04  1455   0.355E-02    0.178E+00
DAV:   5    -0.420819334901E+03    0.46392E-04   -0.80560E-06  1155   0.106E-02
   1 F= -.42081933E+03 E0= -.42081933E+03  d E =-.118250E-24
```

The transitions use 1260 bands on a 3×3×2 mesh, and are amplified 9e+06 times. These are VASP's rows round the strongest, with the energy in eV on its own scale and ε₂ along xx, yy and zz, cut of the off-diagonal columns, which aren't used:

```
  15038.039632406995      0.002272458407      0.001576290510      0.011719606754
  15038.064390383706      0.012675860906      0.004294797866      0.030431003894
  15038.089148360417      0.046782076535      0.011011397228      0.054539568224
  15038.113906337127      0.122703394719      0.028208334320      0.077599251682
  15038.138664313838      0.250399160583      0.064406993252      0.107939327248
  15038.163422290549      0.411697353811      0.109143052346      0.150024976075
  15038.188180267260      0.530725161913      0.126519250925      0.174238261530
  15038.212938243971      0.527945726560      0.102797330541      0.154927468211
  15038.237696220682      0.412817895175      0.074456790332      0.125090714318
  15038.262454197391      0.272197218936      0.087676457248      0.147094349428
  15038.287212174102      0.193280359035      0.150003168236      0.237441130770
  15038.311970150813      0.179313345862      0.210204155351      0.340028622409
  15038.336728127524      0.169888936036      0.214173743680      0.407364330217
```

In the strongest row the mean of xx, yy and zz is 0.277, so before any further broadening σ = 15038.2 eV × (0.277/9e+06) × 1796 Å³/(ħc = 1973.3 eV Å) = 0.0422 Mb, as 1 Å² is 100 Mb. The table's scale differs from the bands' by a constant, and on theirs that row is at 4.90 eV.

With the PAW file's arbitrary constant, the hole changes the energy by (-420.819) − (-692.360) = 271.541 eV, and the lowest empty level is at 2.603 eV. So on the scale with that constant, which isn't the photon's energy, the transitions begin at 274.144 eV. This site stands for Rb6.

A hole in Rb7's 1s shell, on a 2×2×1 mesh. The settings with the hole are below, and then the last cycles without it and with it.

```
ENCUT = 450
LREAL = Auto
NBANDS = 238
ISMEAR = 0
SIGMA = 0.03
NELECT = 458.0
METAGGA = R2SCAN
ICORELEVEL = 2
CLNT = 3
CLN = 1
CLL = 0
CLZ = 1

       N       E                     dE             d eps       ncg     rms          rms(c)
DAV:   7    -0.692364139919E+03    0.13780E-03   -0.57164E-04  2355   0.579E-02    0.161E-01
DAV:   8    -0.692364092594E+03    0.47325E-04   -0.13729E-04  1350   0.388E-02
   1 F= -.69236409E+03 E0= -.69236409E+03  d E =-.293417E-18
the core state eigenenergies are
  41-  1s -15108.5578  2s  -2030.6227  2p  -1804.3123  3s   -304.4806  3p   -230.6153
       3d   -108.0359

       N       E                     dE             d eps       ncg     rms          rms(c)
DAV:   4    -0.420996353236E+03    0.41751E-04   -0.10612E-05  1140   0.123E-02    0.819E-02
DAV:   5    -0.420996351628E+03    0.16088E-05   -0.56553E-06  1140   0.897E-03
   1 F= -.42099635E+03 E0= -.42099635E+03  d E =-.293382E-14
```

The transitions use 1260 bands on a 3×3×2 mesh, and are amplified 9e+06 times. These are VASP's rows round the strongest, with the energy in eV on its own scale and ε₂ along xx, yy and zz, cut of the off-diagonal columns, which aren't used:

```
  15038.469283924866      0.201046482666      0.051475238621      0.146310246797
  15038.494035545757      0.281428790439      0.058745881395      0.169427632315
  15038.518787166649      0.366194035686      0.068202183476      0.200176036697
  15038.543538787542      0.441813579089      0.072962859584      0.220702861040
  15038.568290408433      0.511533257569      0.074737326925      0.232663393918
  15038.593042029326      0.566182146917      0.079802965706      0.239396279701
  15038.617793650219      0.574000939263      0.087153612025      0.235556608433
  15038.642545271110      0.538218843080      0.094197808250      0.223420882748
  15038.667296892003      0.481144659766      0.108387724328      0.211352469072
  15038.692048512896      0.402141829364      0.136261144913      0.206512735604
  15038.716800133787      0.314792808215      0.159028105321      0.206091480081
  15038.741551754680      0.252493515366      0.152179904052      0.194907104468
  15038.766303375573      0.224136842364      0.126821412314      0.173630645548
```

In the strongest row the mean of xx, yy and zz is 0.299, so before any further broadening σ = 15038.6 eV × (0.299/9e+06) × 1796 Å³/(ħc = 1973.3 eV Å) = 0.0455 Mb, as 1 Å² is 100 Mb. The table's scale differs from the bands' by a constant, and on theirs that row is at 5.33 eV.

With the PAW file's arbitrary constant, the hole changes the energy by (-420.996) − (-692.364) = 271.368 eV, and the lowest empty level is at 2.567 eV. So on the scale with that constant, which isn't the photon's energy, the transitions begin at 273.935 eV. This site stands for Rb7.

A hole in Rb8's 1s shell, on a 2×2×1 mesh. The settings with the hole are below, and then the last cycles without it and with it.

```
ENCUT = 450
LREAL = Auto
NBANDS = 238
ISMEAR = 0
SIGMA = 0.03
NELECT = 458.0
METAGGA = R2SCAN
ICORELEVEL = 2
CLNT = 3
CLN = 1
CLL = 0
CLZ = 1

       N       E                     dE             d eps       ncg     rms          rms(c)
DAV:   7    -0.692361222394E+03    0.78789E-04   -0.10448E-03  2700   0.841E-02    0.156E-01
DAV:   8    -0.692361222942E+03   -0.54800E-06   -0.22594E-04  1575   0.440E-02
   1 F= -.69236122E+03 E0= -.69236122E+03  d E =-.479331E-17
the core state eigenenergies are
  41-  1s -15108.6202  2s  -2030.6851  2p  -1804.3748  3s   -304.5427  3p   -230.6773
       3d   -108.0979

       N       E                     dE             d eps       ncg     rms          rms(c)
DAV:  19    -0.420899711576E+03   -0.45894E-05   -0.14539E-03  2280   0.653E-02    0.532E-01
DAV:  20    -0.420899680356E+03    0.31220E-04   -0.98362E-05  1395   0.239E-02
   1 F= -.42089968E+03 E0= -.42089968E+03  d E =-.838974E-31
```

The transitions use 1260 bands on a 3×3×2 mesh, and are amplified 9e+06 times. These are VASP's rows round the strongest, with the energy in eV on its own scale and ε₂ along xx, yy and zz, cut of the off-diagonal columns, which aren't used:

```
  15038.228613133575      0.061948397960      0.054532115759      0.167126319848
  15038.253366897932      0.091679883501      0.083178427513      0.273416085524
  15038.278120662291      0.107235098446      0.110113400563      0.414196633470
  15038.302874426648      0.091095732312      0.110410657198      0.548499954047
  15038.327628191008      0.069209911511      0.090956899123      0.694212406975
  15038.352381955365      0.072274289261      0.075435775439      0.826102005928
  15038.377135719724      0.096473415996      0.070531768601      0.844645937248
  15038.401889484081      0.122461018010      0.070071407957      0.739706795722
  15038.426643248440      0.146360553653      0.074341316538      0.589349008793
  15038.451397012797      0.177595805019      0.084225406216      0.447600494796
  15038.476150777156      0.210222958120      0.089244668333      0.350434559546
  15038.500904541514      0.226471946671      0.083527990244      0.322211138020
  15038.525658305873      0.224711227410      0.077427957413      0.352453852194
```

In the strongest row the mean of xx, yy and zz is 0.337, so before any further broadening σ = 15038.4 eV × (0.337/9e+06) × 1796 Å³/(ħc = 1973.3 eV Å) = 0.0513 Mb, as 1 Å² is 100 Mb. The table's scale differs from the bands' by a constant, and on theirs that row is at 5.09 eV.

With the PAW file's arbitrary constant, the hole changes the energy by (-420.900) − (-692.361) = 271.462 eV, and the lowest empty level is at 2.563 eV. So on the scale with that constant, which isn't the photon's energy, the transitions begin at 274.025 eV. This site stands for Rb3, Rb5, Rb8, Rb11.

A hole in Rb9's 1s shell, on a 2×2×1 mesh. The settings with the hole are below, and then the last cycles without it and with it.

```
ENCUT = 450
LREAL = Auto
NBANDS = 238
ISMEAR = 0
SIGMA = 0.03
NELECT = 458.0
METAGGA = R2SCAN
ICORELEVEL = 2
CLNT = 3
CLN = 1
CLL = 0
CLZ = 1

       N       E                     dE             d eps       ncg     rms          rms(c)
DAV:  10    -0.692359206458E+03   -0.20290E-04   -0.94157E-04  1425   0.506E-02    0.330E-01
DAV:  11    -0.692359211969E+03   -0.55111E-05   -0.20628E-04  1335   0.323E-02
   1 F= -.69235921E+03 E0= -.69235921E+03  d E =-.195022E-22
the core state eigenenergies are
  41-  1s -15108.7200  2s  -2030.7821  2p  -1804.4722  3s   -304.6345  3p   -230.7690
       3d   -108.1895

       N       E                     dE             d eps       ncg     rms          rms(c)
DAV:  20    -0.420787239446E+03   -0.48722E-04   -0.64874E-04  2115   0.457E-02    0.530E-01
DAV:  21    -0.420787233796E+03    0.56496E-05   -0.26511E-05  1140   0.142E-02
   1 F= -.42078723E+03 E0= -.42078723E+03  d E =-.487929E-17
```

The transitions use 1260 bands on a 3×3×2 mesh, and are amplified 9e+06 times. These are VASP's rows round the strongest, with the energy in eV on its own scale and ε₂ along xx, yy and zz, cut of the off-diagonal columns, which aren't used:

```
  15038.091296669012      0.024730881705      0.065580788291      0.331608930195
  15038.116055493887      0.034292118377      0.065882489354      0.468159463472
  15038.140814318762      0.047612381952      0.074536061778      0.549311868258
  15038.165573143639      0.067877635348      0.095286213402      0.576954371449
  15038.190331968513      0.095443610539      0.122781233884      0.638894191609
  15038.215090793390      0.120556808036      0.131962133129      0.775686714449
  15038.239849618265      0.132925989248      0.108547548459      0.913513467380
  15038.264608443140      0.136713794390      0.069172203598      0.899007531743
  15038.289367268017      0.142075924463      0.038168444867      0.697610321558
  15038.314126092891      0.145370487732      0.025571241095      0.452011560238
  15038.338884917766      0.147907810353      0.027658520328      0.291215669988
  15038.363643742643      0.171868113231      0.036405507390      0.221640541865
  15038.388402567518      0.222690054098      0.047738474018      0.195825637255
```

In the strongest row the mean of xx, yy and zz is 0.385, so before any further broadening σ = 15038.2 eV × (0.385/9e+06) × 1796 Å³/(ħc = 1973.3 eV Å) = 0.0586 Mb, as 1 Å² is 100 Mb. The table's scale differs from the bands' by a constant, and on theirs that row is at 4.95 eV.

With the PAW file's arbitrary constant, the hole changes the energy by (-420.787) − (-692.359) = 271.572 eV, and the lowest empty level is at 2.809 eV. So on the scale with that constant, which isn't the photon's energy, the transitions begin at 274.381 eV. This site stands for Rb2, Rb9.

A hole in Rb10's 1s shell, on a 2×2×1 mesh. The settings with the hole are below, and then the last cycles without it and with it.

```
ENCUT = 450
LREAL = Auto
NBANDS = 238
ISMEAR = 0
SIGMA = 0.03
NELECT = 458.0
METAGGA = R2SCAN
ICORELEVEL = 2
CLNT = 3
CLN = 1
CLL = 0
CLZ = 1

       N       E                     dE             d eps       ncg     rms          rms(c)
DAV:  23    -0.692364341813E+03    0.53555E-03   -0.15441E-03  2220   0.101E-01    0.226E-01
DAV:  24    -0.692364385779E+03   -0.43965E-04   -0.51117E-04  1950   0.529E-02
   1 F= -.69236439E+03 E0= -.69236439E+03  d E =-.131134E-18
the core state eigenenergies are
  41-  1s -15108.6857  2s  -2030.7514  2p  -1804.4409  3s   -304.6106  3p   -230.7453
       3d   -108.1659

       N       E                     dE             d eps       ncg     rms          rms(c)
DAV:   4    -0.420847942024E+03    0.57346E-04   -0.14984E-05  1140   0.133E-02    0.143E-01
DAV:   5    -0.420847938482E+03    0.35421E-05   -0.69939E-06  1140   0.938E-03
   1 F= -.42084794E+03 E0= -.42084794E+03  d E =-.487295E-21
```

The transitions use 1260 bands on a 3×3×2 mesh, and are amplified 9e+06 times. These are VASP's rows round the strongest, with the energy in eV on its own scale and ε₂ along xx, yy and zz, cut of the off-diagonal columns, which aren't used:

```
  15041.023931811775      0.225956851249      0.210465794066      0.123483247922
  15041.048686762297      0.184197309722      0.226979382114      0.135035491390
  15041.073441712819      0.143790299123      0.247763173469      0.153853121155
  15041.098196663339      0.134859705445      0.270620966733      0.176163789411
  15041.122951613861      0.167309588621      0.293393730960      0.212311214701
  15041.147706564383      0.214503325307      0.306182757420      0.265473511348
  15041.172461514903      0.235955979989      0.297083046301      0.306777225384
  15041.197216465425      0.217725831556      0.270413081732      0.302773333812
  15041.221971415947      0.186482342059      0.241900743863      0.256978705356
  15041.246726366469      0.170455267881      0.215693664700      0.199367052078
  15041.271481316990      0.167437362794      0.193550678250      0.158660883850
  15041.296236267512      0.162112972108      0.182863332704      0.149303479058
  15041.320991218034      0.151710540189      0.178585306648      0.165938147587
```

In the strongest row the mean of xx, yy and zz is 0.28, so before any further broadening σ = 15041.2 eV × (0.28/9e+06) × 1796 Å³/(ħc = 1973.3 eV Å) = 0.0426 Mb, as 1 Å² is 100 Mb. The table's scale differs from the bands' by a constant, and on theirs that row is at 7.89 eV.

With the PAW file's arbitrary constant, the hole changes the energy by (-420.848) − (-692.364) = 271.516 eV, and the lowest empty level is at 2.792 eV. So on the scale with that constant, which isn't the photon's energy, the transitions begin at 274.308 eV. This site stands for Rb10.

A hole in Rb12's 1s shell, on a 2×2×1 mesh. The settings with the hole are below, and then the last cycles without it and with it.

```
ENCUT = 450
LREAL = Auto
NBANDS = 238
ISMEAR = 0
SIGMA = 0.03
NELECT = 458.0
METAGGA = R2SCAN
ICORELEVEL = 2
CLNT = 3
CLN = 1
CLL = 0
CLZ = 1

       N       E                     dE             d eps       ncg     rms          rms(c)
DAV:   7    -0.692361556573E+03    0.11075E-03   -0.94845E-04  2430   0.772E-02    0.206E-01
DAV:   8    -0.692361538449E+03    0.18124E-04   -0.22222E-04  1650   0.416E-02
   1 F= -.69236154E+03 E0= -.69236154E+03  d E =-.155643E-17
the core state eigenenergies are
  41-  1s -15108.6573  2s  -2030.7224  2p  -1804.4121  3s   -304.5802  3p   -230.7149
       3d   -108.1354

       N       E                     dE             d eps       ncg     rms          rms(c)
DAV:  19    -0.420865546734E+03    0.29573E-03   -0.13301E-03  2850   0.103E-01    0.151E+00
DAV:  20    -0.420865544350E+03    0.23837E-05   -0.53585E-04  2160   0.452E-02
   1 F= -.42086554E+03 E0= -.42086554E+03  d E =-.161959E-24
```

The transitions use 1260 bands on a 3×3×2 mesh, and are amplified 9e+06 times. These are VASP's rows round the strongest, with the energy in eV on its own scale and ε₂ along xx, yy and zz, cut of the off-diagonal columns, which aren't used:

```
  15038.241526779217      0.156302362714      0.063487489908      0.106694838893
  15038.266284006040      0.138348881765      0.082535945116      0.078962995734
  15038.291041232864      0.173395744265      0.115010540358      0.114732228805
  15038.315798459686      0.220750366786      0.147810135794      0.217195898985
  15038.340555686509      0.226518259777      0.159174742110      0.368291461815
  15038.365312913333      0.187440403703      0.135540975803      0.529852171484
  15038.390070140156      0.142176685790      0.095404372112      0.630275184223
  15038.414827366980      0.120824719949      0.068922888629      0.609239751158
  15038.439584593803      0.119145570258      0.064418416874      0.508931165066
  15038.464341820625      0.122720430282      0.073316912466      0.430720074851
  15038.489099047449      0.131284761421      0.087379459363      0.399156665478
  15038.513856274272      0.150717699993      0.099619697728      0.388293535988
  15038.538613501096      0.177146360922      0.107577240899      0.387901077874
```

In the strongest row the mean of xx, yy and zz is 0.289, so before any further broadening σ = 15038.4 eV × (0.289/9e+06) × 1796 Å³/(ħc = 1973.3 eV Å) = 0.044 Mb, as 1 Å² is 100 Mb. The table's scale differs from the bands' by a constant, and on theirs that row is at 5.10 eV.

With the PAW file's arbitrary constant, the hole changes the energy by (-420.866) − (-692.362) = 271.496 eV, and the lowest empty level is at 2.586 eV. So on the scale with that constant, which isn't the photon's energy, the transitions begin at 274.082 eV. This site stands for Rb12.

A hole in Sr2's 1s shell, on a 2×2×1 mesh. The settings with the hole are below, and then the last cycles without it and with it.

```
ENCUT = 450
LREAL = Auto
NBANDS = 237
ISMEAR = 0
SIGMA = 0.03
METAGGA = R2SCAN
ICORELEVEL = 2
CLNT = 4
CLN = 1
CLL = 0
CLZ = 1
NELECT = 456.0

       N       E                     dE             d eps       ncg     rms          rms(c)
DAV:   7    -0.694818733332E+03    0.82102E-04   -0.18892E-04  1485   0.504E-02    0.477E-02
DAV:   8    -0.694818679996E+03    0.53336E-04   -0.39006E-04  2085   0.701E-02
   1 F= -.69481868E+03 E0= -.69481868E+03  d E =-.203970E-32
the core state eigenenergies are
  53-  1s -16013.6580  2s  -2180.5436  2p  -1941.7404  3s   -340.0186  3p   -261.6701
       3d   -131.9268

       N       E                     dE             d eps       ncg     rms          rms(c)
DAV:  64    -0.436351494384E+03    0.41408E-05   -0.67338E-04  2400   0.630E-02    0.122E+00
DAV:  65    -0.436351454899E+03    0.39485E-04   -0.34682E-04  2160   0.455E-02
   1 F= -.43635145E+03 E0= -.43635145E+03  d E =-.609493E-22
```

The transitions use 1260 bands on a 3×3×2 mesh, and are amplified 1e+07 times. These are VASP's rows round the strongest, with the energy in eV on its own scale and ε₂ along xx, yy and zz, cut of the off-diagonal columns, which aren't used:

```
  15943.407818303325      0.132725759244      0.235033511432      0.270215015290
  15943.432719161425      0.154017051342      0.237096029395      0.276152201782
  15943.457620019524      0.183584693985      0.243767302882      0.265263930088
  15943.482520877624      0.214173954743      0.247573518811      0.259319873610
  15943.507421735723      0.245910845967      0.252090647677      0.265249686158
  15943.532322593823      0.276287252375      0.269462972792      0.272935347945
  15943.557223451922      0.286783380786      0.293115014358      0.266427508359
  15943.582124310022      0.262947855314      0.303255709751      0.237565108316
  15943.607025168121      0.226348402068      0.299904168776      0.208359184627
  15943.631926026221      0.203850501012      0.291942408412      0.205761235019
  15943.656826884320      0.192324894807      0.266200761152      0.212769979308
  15943.681727742420      0.189638559597      0.218935302915      0.206356202137
  15943.706628600521      0.205083012027      0.183321181880      0.206626300154
```

In the strongest row the mean of xx, yy and zz is 0.282, so before any further broadening σ = 15943.6 eV × (0.282/1e+07) × 1796 Å³/(ħc = 1973.3 eV Å) = 0.0409 Mb, as 1 Å² is 100 Mb. The table's scale differs from the bands' by a constant, and on theirs that row is at 9.49 eV.

With the PAW file's arbitrary constant, the hole changes the energy by (-436.351) − (-694.819) = 258.467 eV, and the lowest empty level is at 1.985 eV. So on the scale with that constant, which isn't the photon's energy, the transitions begin at 260.452 eV. This site stands for Sr1, Sr2.

A hole in Sr4's 1s shell, on a 2×2×1 mesh. The settings with the hole are below, and then the last cycles without it and with it.

```
ENCUT = 450
LREAL = Auto
NBANDS = 237
ISMEAR = 0
SIGMA = 0.03
METAGGA = R2SCAN
ICORELEVEL = 2
CLNT = 4
CLN = 1
CLL = 0
CLZ = 1
NELECT = 456.0

       N       E                     dE             d eps       ncg     rms          rms(c)
DAV:   8    -0.694817435533E+03    0.10959E-03   -0.29403E-04  1815   0.729E-02    0.219E-02
DAV:   9    -0.694817455685E+03   -0.20152E-04   -0.39443E-04  1860   0.372E-02
   1 F= -.69481746E+03 E0= -.69481746E+03  d E =-.431310E-26
the core state eigenenergies are
  53-  1s -16013.4673  2s  -2180.3522  2p  -1941.5493  3s   -339.8239  3p   -261.4754
       3d   -131.7322

       N       E                     dE             d eps       ncg     rms          rms(c)
DAV:  32    -0.436467228927E+03    0.80859E-04   -0.41355E-04  1785   0.390E-02    0.887E-01
DAV:  33    -0.436467211326E+03    0.17600E-04   -0.27211E-05  1140   0.152E-02
   1 F= -.43646721E+03 E0= -.43646721E+03  d E =-.170995E-27
```

The transitions use 1260 bands on a 3×3×2 mesh, and are amplified 1e+07 times. These are VASP's rows round the strongest, with the energy in eV on its own scale and ε₂ along xx, yy and zz, cut of the off-diagonal columns, which aren't used:

```
  15943.415095338276      0.268766772713      0.172896903344      0.278494919097
  15943.439998243941      0.236475654974      0.182868445713      0.323150997471
  15943.464901149606      0.180800554864      0.209520874841      0.348263977866
  15943.489804055271      0.147886903648      0.245775920705      0.346096024801
  15943.514706960936      0.164766544311      0.277047150696      0.332091049037
  15943.539609866601      0.215732178921      0.291040961689      0.318475981882
  15943.564512772267      0.258431051321      0.282384883325      0.295156249820
  15943.589415677932      0.267502942590      0.258422404644      0.260030131273
  15943.614318583597      0.249607326893      0.235525949000      0.229100638006
  15943.639221489262      0.214556911985      0.218031237825      0.206637706283
  15943.664124394927      0.176469191988      0.212437333922      0.185669508288
  15943.689027300592      0.161967615354      0.228530096368      0.171682847866
  15943.713930206259      0.174575529689      0.241032030745      0.168987023870
```

In the strongest row the mean of xx, yy and zz is 0.279, so before any further broadening σ = 15943.6 eV × (0.279/1e+07) × 1796 Å³/(ħc = 1973.3 eV Å) = 0.0404 Mb, as 1 Å² is 100 Mb. The table's scale differs from the bands' by a constant, and on theirs that row is at 9.49 eV.

With the PAW file's arbitrary constant, the hole changes the energy by (-436.467) − (-694.817) = 258.350 eV, and the lowest empty level is at 2.044 eV. So on the scale with that constant, which isn't the photon's energy, the transitions begin at 260.394 eV. This site stands for Sr3, Sr4.

A hole in Cd2's 1s shell, on a 2×2×1 mesh. The settings with the hole are below, and then the last cycles without it and with it.

```
ENCUT = 450
LREAL = Auto
NBANDS = 237
ISMEAR = 0
SIGMA = 0.03
METAGGA = R2SCAN
ICORELEVEL = 2
CLNT = 5
CLN = 1
CLL = 0
CLZ = 1
NELECT = 456.0

       N       E                     dE             d eps       ncg     rms          rms(c)
DAV:   6    -0.690141961336E+03   -0.64665E-04   -0.21990E-03  2640   0.103E-01    0.905E-02
DAV:   7    -0.690141905151E+03    0.56185E-04   -0.17124E-04  1425   0.498E-02
   1 F= -.69014191E+03 E0= -.69014191E+03  d E =-.201588E-28
the core state eigenenergies are
  57-  1s -26627.8213  2s  -3973.4068  2p  -3570.8186  3s   -747.6428  3p   -614.3422
       3d   -405.6974  4s   -108.6025  4p    -69.0231

       N       E                     dE             d eps       ncg     rms          rms(c)
DAV:  17    -0.387134537424E+03   -0.46030E-04   -0.14727E-03  2415   0.735E-02    0.651E-02
DAV:  18    -0.387134542399E+03   -0.49748E-05   -0.17626E-04  1545   0.290E-02
   1 F= -.38713454E+03 E0= -.38713454E+03  d E =-.391742E-26
```

The transitions use 1260 bands on a 3×3×2 mesh, and are amplified 3e+07 times. These are VASP's rows round the strongest, with the energy in eV on its own scale and ε₂ along xx, yy and zz, cut of the off-diagonal columns, which aren't used:

```
  26524.599640661458      0.085875553252      1.478056601869      0.931350562607
  26524.624433326200      0.139819406941      1.754353214270      1.186038539143
  26524.649225990943      0.229914862554      1.840740001073      1.373541688382
  26524.674018655685      0.399779403551      2.087675391378      1.946134873619
  26524.698811320432      0.639506284925      2.624720443221      3.155569980889
  26524.723603985174      0.854205835654      2.971299193667      4.504071202202
  26524.748396649917      0.971139502055      2.799852025919      5.167539119974
  26524.773189314659      0.919896594447      2.389308264322      4.606250634869
  26524.797981979402      0.671099221224      1.988602659714      3.033083964575
  26524.822774644144      0.419549604773      1.569210921067      1.453547558063
  26524.847567308887      0.442346452114      1.183151131392      0.638288381540
  26524.872359973630      0.770496346072      0.970580572365      0.503791834094
  26524.897152638372      1.094653237500      0.868618810569      0.609990528598
```

In the strongest row the mean of xx, yy and zz is 2.98, so before any further broadening σ = 26524.7 eV × (2.98/3e+07) × 1796 Å³/(ħc = 1973.3 eV Å) = 0.24 Mb, as 1 Å² is 100 Mb. The table's scale differs from the bands' by a constant, and on theirs that row is at 4.76 eV.

With the PAW file's arbitrary constant, the hole changes the energy by (-387.135) − (-690.142) = 303.007 eV, and the lowest empty level is at 0.652 eV. So on the scale with that constant, which isn't the photon's energy, the transitions begin at 303.659 eV. This site stands for Cd1, Cd2.

A hole in Cd3's 1s shell, on a 2×2×1 mesh. The settings with the hole are below, and then the last cycles without it and with it.

```
ENCUT = 450
LREAL = Auto
NBANDS = 237
ISMEAR = 0
SIGMA = 0.03
METAGGA = R2SCAN
ICORELEVEL = 2
CLNT = 5
CLN = 1
CLL = 0
CLZ = 1
NELECT = 456.0

       N       E                     dE             d eps       ncg     rms          rms(c)
DAV:   6    -0.690140456234E+03   -0.48594E-04   -0.23578E-03  2625   0.106E-01    0.912E-02
DAV:   7    -0.690140413881E+03    0.42353E-04   -0.18158E-04  1515   0.514E-02
   1 F= -.69014041E+03 E0= -.69014041E+03  d E =-.142348E-35
the core state eigenenergies are
  57-  1s -26627.8837  2s  -3973.4679  2p  -3570.8799  3s   -747.7003  3p   -614.3997
       3d   -405.7552  4s   -108.6532  4p    -69.0727

       N       E                     dE             d eps       ncg     rms          rms(c)
DAV:  17    -0.387124015470E+03   -0.47813E-04   -0.12686E-03  2385   0.617E-02    0.743E-02
DAV:  18    -0.387124007016E+03    0.84541E-05   -0.66857E-05  1140   0.236E-02
   1 F= -.38712401E+03 E0= -.38712401E+03  d E =-.332127E-35
```

The transitions use 1260 bands on a 3×3×2 mesh, and are amplified 3e+07 times. These are VASP's rows round the strongest, with the energy in eV on its own scale and ε₂ along xx, yy and zz, cut of the off-diagonal columns, which aren't used:

```
  26524.707587065081      0.145772969306      1.191938553856      0.166422853960
  26524.732379117635      0.103424253129      1.217407392054      0.138838878219
  26524.757171170189      0.096196401747      1.043305122379      0.253446384838
  26524.781963222740      0.181494223560      1.260965183463      0.586372825937
  26524.806755275295      0.400051713242      2.109166231979      1.183976254094
  26524.831547327849      0.669604262053      2.886763139287      1.841258762065
  26524.856339380400      0.818334740306      2.867761209437      2.242926476328
  26524.881131432954      0.801283491820      2.440374645872      2.309087667417
  26524.905923485509      0.763161720257      2.301479053484      2.102405248374
  26524.930715538059      0.832826092117      2.337278739430      1.721587582478
  26524.955507590614      0.969371281229      2.233980546716      1.336244410544
  26524.980299643168      1.021799627939      1.994287024351      1.042553507780
  26525.005091695719      0.909903246067      1.628242485978      0.845409190936
```

In the strongest row the mean of xx, yy and zz is 1.98, so before any further broadening σ = 26524.9 eV × (1.98/3e+07) × 1796 Å³/(ħc = 1973.3 eV Å) = 0.159 Mb, as 1 Å² is 100 Mb. The table's scale differs from the bands' by a constant, and on theirs that row is at 4.87 eV.

With the PAW file's arbitrary constant, the hole changes the energy by (-387.124) − (-690.140) = 303.016 eV, and the lowest empty level is at 0.624 eV. So on the scale with that constant, which isn't the photon's energy, the transitions begin at 303.640 eV. This site stands for Cd3, Cd4.

### RbCaCl3, a competing phase

Within 0.02 Å its space group is Pnma, and its cell of 20 atoms has these vectors in Å, which fix x, y and z: a₁ = (0.0000, 0.0000, 7.3494); a₂ = (7.5598, 0.0000, 0.0000); a₃ = (0.0000, 10.5714, 0.0000). Each atom's number in VASP's tables for this cell (a supercell has its own), its site and its fractional coordinates are:

(This output is printed above, under “NMR shieldings of Rb3SrCaCdCl9, polymorph F4”.)

(This table is printed above, under “NMR shieldings of Rb3SrCaCdCl9, polymorph F4”.)

Its holes are made in a supercell of 40 atoms, in which a hole's images lie at least 10.5 Å away. The electron leaves the cell, whose charge a uniform background cancels.

With this electronic permittivity, from r²SCAN for independent particles, the images' energy is 0.697 eV.

(This output is printed above, under “Core-level photoemission of Rb3SrCaCdCl9, polymorph F4”.)

A hole in Cl1's 1s shell, on a 2×2×2 mesh. The settings with the hole are below, and then the last cycles without it and with it.

```
ENCUT = 450
LREAL = Auto
NBANDS = 152
ISMEAR = 0
SIGMA = 0.03
METAGGA = R2SCAN
ICORELEVEL = 2
CLNT = 1
CLN = 1
CLL = 0
CLZ = 1
NELECT = 288.0

       N       E                     dE             d eps       ncg     rms          rms(c)
DAV:   8    -0.414886930246E+03   -0.60421E-04   -0.27369E-05  1408   0.198E-02    0.394E-03
DAV:   9    -0.414886929963E+03    0.28304E-06   -0.98456E-06  1408   0.177E-02
   1 F= -.41488693E+03 E0= -.41488693E+03  d E =-.307881E-22
the core state eigenenergies are
   1-  1s  -2777.1964  2s   -255.2626  2p   -194.1491

       N       E                     dE             d eps       ncg     rms          rms(c)
DAV:  14    -0.388160474631E+03   -0.12391E-04   -0.51278E-04  3000   0.655E-02    0.241E-02
DAV:  15    -0.388160463962E+03    0.10669E-04   -0.43017E-05  1504   0.295E-02
   1 F= -.38816046E+03 E0= -.38816046E+03  d E =-.110719E-11
```

The transitions use 816 bands on a 3×3×3 mesh, and are amplified 300000 times. These are VASP's rows round the strongest, with the energy in eV on its own scale and ε₂ along xx, yy and zz, cut of the off-diagonal columns, which aren't used:

```
   2755.697675553060      0.087674036291      0.057893851066      0.146351296189
   2755.720663482792      0.190015554079      0.111190961464      0.267215504370
   2755.743651412524      0.327308582831      0.225744806452      0.393372790853
   2755.766639342256      0.466678543086      0.441823787325      0.484265977674
   2755.789627271988      0.605972444254      0.796940119533      0.569828315928
   2755.812615201720      0.724108426164      1.230840632122      0.675820012514
   2755.835603131452      0.737983851672      1.533832323668      0.729107354459
   2755.858591061185      0.605580991372      1.494694628480      0.641633478298
   2755.881578990917      0.402641794453      1.132637612737      0.447438259424
   2755.904566920649      0.238898636106      0.698728517615      0.267545744397
   2755.927554850381      0.159704248318      0.431007221097      0.173777930747
   2755.950542780113      0.143832234506      0.376418019798      0.148791683280
   2755.973530709845      0.153872063973      0.442352010166      0.149158557966
```

In the strongest row the mean of xx, yy and zz is 1, so before any further broadening σ = 2755.8 eV × (1/300000) × 1175 Å³/(ħc = 1973.3 eV Å) = 0.547 Mb, as 1 Å² is 100 Mb. The table's scale differs from the bands' by a constant, and on theirs that row is at 4.62 eV.

With the PAW file's arbitrary constant, the hole changes the energy by (-388.160) − (-414.887) = 26.726 eV, and the lowest empty level is at 4.079 eV. So on the scale with that constant, which isn't the photon's energy, the transitions begin at 30.805 eV. This site stands for Cl1.

A hole in Cl2's 1s shell, on a 2×2×2 mesh. The settings with the hole are below, and then the last cycles without it and with it.

```
ENCUT = 450
LREAL = Auto
NBANDS = 152
ISMEAR = 0
SIGMA = 0.03
METAGGA = R2SCAN
ICORELEVEL = 2
CLNT = 1
CLN = 1
CLL = 0
CLZ = 1
NELECT = 288.0

       N       E                     dE             d eps       ncg     rms          rms(c)
DAV:   8    -0.414886532279E+03   -0.58974E-04   -0.27616E-05  1056   0.187E-02    0.430E-03
DAV:   9    -0.414886531068E+03    0.12117E-05   -0.96764E-06  1056   0.170E-02
   1 F= -.41488653E+03 E0= -.41488653E+03  d E =-.390601E-24
the core state eigenenergies are
   1-  1s  -2777.2024  2s   -255.2750  2p   -194.1608

       N       E                     dE             d eps       ncg     rms          rms(c)
DAV:  14    -0.388154321056E+03   -0.17610E-04   -0.94532E-04  2648   0.106E-01    0.326E-02
DAV:  15    -0.388154335487E+03   -0.14432E-04   -0.18209E-04  1496   0.434E-02
   1 F= -.38815434E+03 E0= -.38815434E+03  d E =-.908012E-13
```

The transitions use 816 bands on a 3×3×3 mesh, and are amplified 300000 times. These are VASP's rows round the strongest, with the energy in eV on its own scale and ε₂ along xx, yy and zz, cut of the off-diagonal columns, which aren't used:

```
   2755.788464412401      0.264565682135      0.000305029002      1.540501577442
   2755.811454136073      0.384568188203      0.000328610030      1.691462423915
   2755.834443859745      0.547179953636      0.000419794004      1.688893649255
   2755.857433583416      0.842573216126      0.000547477639      1.466444076402
   2755.880423307088      1.284984426371      0.000703697327      1.053569033265
   2755.903413030760      1.736591477651      0.000845787889      0.685269465972
   2755.926402754431      2.005703500487      0.000891482101      0.501840940800
   2755.949392478103      1.951210276313      0.000826501242      0.419998410997
   2755.972382201775      1.580208639591      0.000762128762      0.332039329657
   2755.995371925447      1.104579122397      0.000831521184      0.232722155494
   2756.018361649119      0.751863476418      0.001030591977      0.163248057345
   2756.041351372790      0.549088866185      0.001222154130      0.127882659134
   2756.064341096462      0.388854084175      0.001287964437      0.096310881612
```

In the strongest row the mean of xx, yy and zz is 0.836, so before any further broadening σ = 2755.9 eV × (0.836/300000) × 1175 Å³/(ħc = 1973.3 eV Å) = 0.457 Mb, as 1 Å² is 100 Mb. The table's scale differs from the bands' by a constant, and on theirs that row is at 4.71 eV.

With the PAW file's arbitrary constant, the hole changes the energy by (-388.154) − (-414.887) = 26.732 eV, and the lowest empty level is at 4.132 eV. So on the scale with that constant, which isn't the photon's energy, the transitions begin at 30.864 eV. This site stands for Cl2.

A hole in Ca1's 1s shell, on a 2×2×2 mesh. The settings with the hole are below, and then the last cycles without it and with it.

```
ENCUT = 450
LREAL = Auto
NBANDS = 153
ISMEAR = 0
SIGMA = 0.03
NELECT = 290.0
METAGGA = R2SCAN
ICORELEVEL = 2
CLNT = 2
CLN = 1
CLL = 0
CLZ = 1

       N       E                     dE             d eps       ncg     rms          rms(c)
DAV:   7    -0.419843610816E+03    0.10758E-03   -0.91892E-05  1686   0.551E-02    0.367E-02
DAV:   8    -0.419843643454E+03   -0.32638E-04   -0.87407E-05  1720   0.530E-02
   1 F= -.41984364E+03 E0= -.41984364E+03  d E =-.112257E-26
the core state eigenenergies are
  25-  1s  -3982.6651  2s   -419.4089  2p   -340.1515

       N       E                     dE             d eps       ncg     rms          rms(c)
DAV:  13    -0.461043826701E+03    0.93976E-04   -0.33947E-04  2416   0.839E-02    0.142E-01
DAV:  14    -0.461043826602E+03    0.99430E-07   -0.10228E-04  1856   0.363E-02
   1 F= -.46104383E+03 E0= -.46104383E+03  d E =-.227615E-33
```

The transitions use 816 bands on a 3×3×3 mesh, and are amplified 600000 times. These are VASP's rows round the strongest, with the energy in eV on its own scale and ε₂ along xx, yy and zz, cut of the off-diagonal columns, which aren't used:

```
   3956.473679453870      0.266739599847      0.330388015505      0.225968567510
   3956.498932064200      0.256634102443      0.283077175490      0.191217698513
   3956.524184674529      0.258527657868      0.233441886418      0.206381728983
   3956.549437284859      0.267097378192      0.236477541615      0.273442386980
   3956.574689895189      0.282372228094      0.306305627980      0.383672619248
   3956.599942505518      0.323909867650      0.417911450797      0.510514835294
   3956.625195115848      0.376660170731      0.496041178336      0.587175314927
   3956.650447726178      0.397718429494      0.484102248290      0.560734400578
   3956.675700336508      0.377346602427      0.420231625502      0.451533175645
   3956.700952946837      0.346210490353      0.375699300070      0.345109125922
   3956.726205557167      0.353429948372      0.375703520668      0.324990295702
   3956.751458167497      0.408184617375      0.391969393612      0.382196522468
   3956.776710777826      0.431854537832      0.381973482094      0.418694818625
```

In the strongest row the mean of xx, yy and zz is 0.487, so before any further broadening σ = 3956.6 eV × (0.487/600000) × 1175 Å³/(ħc = 1973.3 eV Å) = 0.191 Mb, as 1 Å² is 100 Mb. The table's scale differs from the bands' by a constant, and on theirs that row is at 9.48 eV.

With the PAW file's arbitrary constant, the hole changes the energy by (-461.044) − (-419.844) = -41.200 eV, and the lowest empty level is at 0.899 eV. So on the scale with that constant, which isn't the photon's energy, the transitions begin at -40.301 eV. This site stands for Ca1.

The K edge of Rb1 gave nothing, since the electrons didn't settle.

### RbCdCl3, a competing phase

Within 0.02 Å its space group is Pnma, and its cell of 20 atoms has these vectors in Å, which fix x, y and z: a₁ = (0.0000, -4.0149, 0.0000); a₂ = (-8.8925, 0.0000, 0.0000); a₃ = (0.0000, 0.0000, -14.9003). Each atom's number in VASP's tables for this cell (a supercell has its own), its site and its fractional coordinates are:

(This output is printed above, under “NMR shieldings of Rb3SrCaCdCl9, polymorph F4”.)

(This table is printed above, under “NMR shieldings of Rb3SrCaCdCl9, polymorph F4”.)

Its holes are made in a supercell of 60 atoms, in which a hole's images lie at least 9.8 Å away. The electron leaves the cell, whose charge a uniform background cancels.

With this electronic permittivity, from r²SCAN for independent particles, the images' energy is 0.516 eV.

(This output is printed above, under “Core-level photoemission of Rb3SrCaCdCl9, polymorph F4”.)

A hole in Cl1's 1s shell, on a 2×2×1 mesh. The settings with the hole are below, and then the last cycles without it and with it.

```
ENCUT = 450
LREAL = Auto
NBANDS = 249
ISMEAR = 0
SIGMA = 0.03
METAGGA = R2SCAN
ICORELEVEL = 2
CLNT = 1
CLN = 1
CLL = 0
CLZ = 1
NELECT = 480.0

       N       E                     dE             d eps       ncg     rms          rms(c)
DAV:   6    -0.729663316929E+03   -0.18490E-03   -0.42461E-04  1860   0.385E-02    0.413E-02
DAV:   7    -0.729663309986E+03    0.69424E-05   -0.22672E-05  1200   0.128E-02
   1 F= -.72966331E+03 E0= -.72966331E+03  d E =-.264539E-18
the core state eigenenergies are
   1-  1s  -2777.7620  2s   -255.7911  2p   -194.6811

       N       E                     dE             d eps       ncg     rms          rms(c)
DAV:  15    -0.702804472812E+03    0.18364E-03   -0.19285E-03  2280   0.115E-01    0.841E-02
DAV:  16    -0.702804480157E+03   -0.73451E-05   -0.51109E-04  2040   0.523E-02
   1 F= -.70280448E+03 E0= -.70280448E+03  d E =-.109432E-11
```

The transitions use 1140 bands on a 3×3×2 mesh, and are amplified 300000 times. These are VASP's rows round the strongest, with the energy in eV on its own scale and ε₂ along xx, yy and zz, cut of the off-diagonal columns, which aren't used:

```
   2754.045731549047      0.824555462046      0.127019851717      0.397279025874
   2754.068736866489      1.159204668448      0.264310993232      0.540656475809
   2754.091742183930      1.292256631226      0.433908828813      0.599794245112
   2754.114747501371      1.194208923220      0.632020811291      0.567068194645
   2754.137752818813      0.992344688201      0.975852872132      0.471710155051
   2754.160758136254      0.833322660652      1.572722273666      0.350551418031
   2754.183763453696      0.729674175237      2.198448701146      0.231364228601
   2754.206768771137      0.587911467645      2.435966629511      0.135445458157
   2754.229774088578      0.376997588493      2.245371461414      0.071952492512
   2754.252779406020      0.180637300113      1.864278562094      0.036296959398
   2754.275784723461      0.066476506834      1.339347027478      0.017915966730
   2754.298790040903      0.020495316138      0.734245770485      0.008012203547
   2754.321795358344      0.005514275293      0.280490781120      0.002805635654
```

In the strongest row the mean of xx, yy and zz is 1.05, so before any further broadening σ = 2754.2 eV × (1.05/300000) × 1596 Å³/(ħc = 1973.3 eV Å) = 0.782 Mb, as 1 Å² is 100 Mb. The table's scale differs from the bands' by a constant, and on theirs that row is at 2.97 eV.

With the PAW file's arbitrary constant, the hole changes the energy by (-702.804) − (-729.663) = 26.859 eV, and the lowest empty level is at 2.313 eV. So on the scale with that constant, which isn't the photon's energy, the transitions begin at 29.172 eV. This site stands for Cl1.

A hole in Cl2's 1s shell, on a 2×2×1 mesh. The settings with the hole are below, and then the last cycles without it and with it.

```
ENCUT = 450
LREAL = Auto
NBANDS = 249
ISMEAR = 0
SIGMA = 0.03
METAGGA = R2SCAN
ICORELEVEL = 2
CLNT = 1
CLN = 1
CLL = 0
CLZ = 1
NELECT = 480.0

       N       E                     dE             d eps       ncg     rms          rms(c)
DAV:   6    -0.729663654762E+03   -0.18724E-03   -0.42553E-04  1860   0.386E-02    0.412E-02
DAV:   7    -0.729663647695E+03    0.70662E-05   -0.22767E-05  1200   0.129E-02
   1 F= -.72966365E+03 E0= -.72966365E+03  d E =-.177846E-18
the core state eigenenergies are
   1-  1s  -2777.3685  2s   -255.4077  2p   -194.2966

       N       E                     dE             d eps       ncg     rms          rms(c)
DAV:  15    -0.703051958258E+03    0.21978E-03   -0.96349E-04  2310   0.965E-02    0.623E-02
DAV:  16    -0.703051970225E+03   -0.11966E-04   -0.41184E-04  1965   0.475E-02
   1 F= -.70305197E+03 E0= -.70305197E+03  d E =-.779904E-21
```

The transitions use 1140 bands on a 3×3×2 mesh, and are amplified 300000 times. These are VASP's rows round the strongest, with the energy in eV on its own scale and ε₂ along xx, yy and zz, cut of the off-diagonal columns, which aren't used:

```
   2753.994674331432      0.002723495624      0.002051384282      0.000876561719
   2754.017675422982      0.000760069723      0.017389086385      0.000243913395
   2754.040676514532      0.003028307753      0.109931120898      0.000968628140
   2754.063677606082      0.012568797604      0.458290973224      0.004014590844
   2754.086678697633      0.034580423165      1.260348933597      0.011031045624
   2754.109679789183      0.062667676875      2.302147466381      0.019966533012
   2754.132680880733      0.074814467344      2.864562525696      0.023809432661
   2754.155681972283      0.058887772622      2.636708677402      0.018719774294
   2754.178683063833      0.030668851994      2.149194990583      0.009735980130
   2754.201684155384      0.010714700007      1.763163127402      0.003392381544
   2754.224685246934      0.002636923094      1.279506830941      0.000828535912
   2754.247686338484      0.000523416097      0.685374623282      0.000161174036
   2754.270687430034      0.000103173025      0.249359794496      0.000031203908
```

In the strongest row the mean of xx, yy and zz is 0.988, so before any further broadening σ = 2754.1 eV × (0.988/300000) × 1596 Å³/(ħc = 1973.3 eV Å) = 0.733 Mb, as 1 Å² is 100 Mb. The table's scale differs from the bands' by a constant, and on theirs that row is at 2.92 eV.

With the PAW file's arbitrary constant, the hole changes the energy by (-703.052) − (-729.664) = 26.612 eV, and the lowest empty level is at 2.362 eV. So on the scale with that constant, which isn't the photon's energy, the transitions begin at 28.974 eV. This site stands for Cl2.

A hole in Cl3's 1s shell, on a 2×2×1 mesh. The settings with the hole are below, and then the last cycles without it and with it.

```
ENCUT = 450
LREAL = Auto
NBANDS = 249
ISMEAR = 0
SIGMA = 0.03
METAGGA = R2SCAN
ICORELEVEL = 2
CLNT = 1
CLN = 1
CLL = 0
CLZ = 1
NELECT = 480.0

       N       E                     dE             d eps       ncg     rms          rms(c)
DAV:   6    -0.729663971291E+03   -0.18372E-03   -0.41300E-04  1860   0.381E-02    0.401E-02
DAV:   7    -0.729663966685E+03    0.46062E-05   -0.23152E-05  1200   0.131E-02
   1 F= -.72966397E+03 E0= -.72966397E+03  d E =-.207975E-18
the core state eigenenergies are
   1-  1s  -2777.0281  2s   -255.0714  2p   -193.9600

       N       E                     dE             d eps       ncg     rms          rms(c)
DAV:  15    -0.703246524196E+03    0.77068E-04   -0.56075E-04  2310   0.641E-02    0.383E-02
DAV:  16    -0.703246506843E+03    0.17353E-04   -0.14743E-04  1650   0.358E-02
   1 F= -.70324651E+03 E0= -.70324651E+03  d E =-.745450E-15
```

The transitions use 1140 bands on a 3×3×2 mesh, and are amplified 300000 times. These are VASP's rows round the strongest, with the energy in eV on its own scale and ε₂ along xx, yy and zz, cut of the off-diagonal columns, which aren't used:

```
   2753.625021598716      0.050510374955      0.000005765339      0.203519892745
   2753.648014932218      0.056728068770      0.000011033384      0.229281032746
   2753.671008265721      0.071713220303      0.000035386861      0.288001838467
   2753.694001599224      0.133625105454      0.000115574026      0.529628735267
   2753.716994932726      0.282346002475      0.000279059676      1.112098548023
   2753.739988266229      0.474987239750      0.000465201435      1.867114046438
   2753.762981599732      0.580051141275      0.000535973852      2.277176744084
   2753.785974933234      0.526031119187      0.000438531877      2.061966107884
   2753.808968266737      0.372116476851      0.000267252199      1.456117950707
   2753.831961600239      0.209165522806      0.000127483094      0.817265575847
   2753.854954933742      0.090033194962      0.000048116139      0.351457814394
   2753.877948267244      0.027950032768      0.000013782259      0.109057709321
   2753.900941600747      0.005973253944      0.000002825938      0.023302595555
```

In the strongest row the mean of xx, yy and zz is 0.953, so before any further broadening σ = 2753.8 eV × (0.953/300000) × 1596 Å³/(ħc = 1973.3 eV Å) = 0.707 Mb, as 1 Å² is 100 Mb. The table's scale differs from the bands' by a constant, and on theirs that row is at 2.55 eV.

With the PAW file's arbitrary constant, the hole changes the energy by (-703.247) − (-729.664) = 26.417 eV, and the lowest empty level is at 2.392 eV. So on the scale with that constant, which isn't the photon's energy, the transitions begin at 28.809 eV. This site stands for Cl3.

A hole in Rb1's 1s shell, on a 2×2×1 mesh. The settings with the hole are below, and then the last cycles without it and with it.

```
ENCUT = 450
LREAL = Auto
NBANDS = 250
ISMEAR = 0
SIGMA = 0.03
NELECT = 482.0
METAGGA = R2SCAN
ICORELEVEL = 2
CLNT = 2
CLN = 1
CLL = 0
CLZ = 1

       N       E                     dE             d eps       ncg     rms          rms(c)
DAV:   8    -0.731957395883E+03    0.65482E-04   -0.42010E-04  1875   0.622E-02    0.125E-01
DAV:   9    -0.731957390095E+03    0.57880E-05   -0.11420E-04  1485   0.375E-02
   1 F= -.73195739E+03 E0= -.73195739E+03  d E =-.416460E-14
the core state eigenenergies are
  37-  1s -15108.0243  2s  -2030.0959  2p  -1803.7846  3s   -303.9680  3p   -230.1030
       3d   -107.5239

       N       E                     dE             d eps       ncg     rms          rms(c)
DAV:  20    -0.461311717907E+03   -0.64916E-03   -0.42131E-03  2160   0.131E-01    0.143E+00
DAV:  21    -0.461311753993E+03   -0.36086E-04   -0.18253E-04  1365   0.292E-02
   1 F= -.46131175E+03 E0= -.46131175E+03  d E =-.948710E-32
```

The transitions use 1140 bands on a 3×3×2 mesh, and are amplified 9e+06 times. These are VASP's rows round the strongest, with the energy in eV on its own scale and ε₂ along xx, yy and zz, cut of the off-diagonal columns, which aren't used:

```
  15039.032344952384      0.020226790770      0.010140340133      0.041971965969
  15039.057085514845      0.013235444041      0.059344360586      0.026303193958
  15039.081826077307      0.008250322580      0.227253193601      0.019312834149
  15039.106566639770      0.009421247522      0.570871158704      0.030416437345
  15039.131307202231      0.015761344268      1.005281408842      0.064415824538
  15039.156047764693      0.025548220382      1.384968038367      0.126223342410
  15039.180788327156      0.033688712767      1.619924014156      0.199298486169
  15039.205528889617      0.034355882541      1.570759491308      0.237399717579
  15039.230269452079      0.031926837207      1.190849494244      0.215631414476
  15039.255010014540      0.039598951328      0.755629558698      0.169597289590
  15039.279750577003      0.063379049484      0.625770621734      0.147910783282
  15039.304491139465      0.091191600750      0.874595467396      0.152406575738
  15039.329231701926      0.101194907471      1.178324813674      0.150473146392
```

In the strongest row the mean of xx, yy and zz is 0.618, so before any further broadening σ = 15039.2 eV × (0.618/9e+06) × 1596 Å³/(ħc = 1973.3 eV Å) = 0.0835 Mb, as 1 Å² is 100 Mb. The table's scale differs from the bands' by a constant, and on theirs that row is at 5.90 eV.

With the PAW file's arbitrary constant, the hole changes the energy by (-461.312) − (-731.957) = 270.646 eV, and the lowest empty level is at 2.854 eV. So on the scale with that constant, which isn't the photon's energy, the transitions begin at 273.500 eV. This site stands for Rb1.

A hole in Cd1's 1s shell, on a 2×2×1 mesh. The settings with the hole are below, and then the last cycles without it and with it.

```
ENCUT = 450
LREAL = Auto
NBANDS = 249
ISMEAR = 0
SIGMA = 0.03
METAGGA = R2SCAN
ICORELEVEL = 2
CLNT = 3
CLN = 1
CLL = 0
CLZ = 1
NELECT = 480.0

       N       E                     dE             d eps       ncg     rms          rms(c)
DAV:   6    -0.729719326285E+03   -0.16251E-03   -0.47533E-04  2205   0.453E-02    0.389E-02
DAV:   7    -0.729719328873E+03   -0.25873E-05   -0.35558E-05  1200   0.214E-02
   1 F= -.72971933E+03 E0= -.72971933E+03  d E =-.571654E-20
the core state eigenenergies are
  49-  1s -26627.5655  2s  -3973.1530  2p  -3570.5650  3s   -747.3844  3p   -614.0838
       3d   -405.4396  4s   -108.3348  4p    -68.7543

       N       E                     dE             d eps       ncg     rms          rms(c)
DAV:  14    -0.427000239234E+03   -0.15930E-04   -0.79824E-04  1965   0.584E-02    0.170E-01
DAV:  15    -0.427000185066E+03    0.54168E-04   -0.29829E-05  1200   0.172E-02
   1 F= -.42700019E+03 E0= -.42700019E+03  d E =-.145294E-14
```

The transitions use 1140 bands on a 3×3×2 mesh, and are amplified 3e+07 times. These are VASP's rows round the strongest, with the energy in eV on its own scale and ε₂ along xx, yy and zz, cut of the off-diagonal columns, which aren't used:

```
  26525.128696347027      0.014647293645      0.091706725321      0.035472047196
  26525.153309271256      0.079512865912      0.520303787441      0.192430732506
  26525.177922195482      0.269451668664      1.927722263208      0.651877061674
  26525.202535119712      0.581548625477      4.838721499485      1.407942670578
  26525.227148043941      0.853497795041      8.625303435457      2.076323323102
  26525.251760968167      1.024446155797     11.419930636180      2.538977081764
  26525.276373892397      1.303578249086     11.630079898185      3.361076566579
  26525.300986816623      1.718440194158      9.443908576529      4.632181336313
  26525.325599740852      1.871433929709      6.373191022592      5.246019514966
  26525.350212665078      1.487465678414      3.650087611897      4.313767588693
  26525.374825589308      0.827124312449      1.728193967571      2.468721415455
  26525.399438513534      0.314814931323      0.631620025612      0.961687416589
  26525.424051437763      0.080384538982      0.164508059211      0.250034551636
```

In the strongest row the mean of xx, yy and zz is 5.43, so before any further broadening σ = 26525.3 eV × (5.43/3e+07) × 1596 Å³/(ħc = 1973.3 eV Å) = 0.388 Mb, as 1 Å² is 100 Mb. The table's scale differs from the bands' by a constant, and on theirs that row is at 5.29 eV.

With the PAW file's arbitrary constant, the hole changes the energy by (-427.000) − (-729.719) = 302.719 eV, and the lowest empty level is at 1.064 eV. So on the scale with that constant, which isn't the photon's energy, the transitions begin at 303.783 eV. This site stands for Cd1.

### RbSr2Cl5, a competing phase

Within 0.02 Å its space group is P21/c, and its cell of 32 atoms has these vectors in Å, which fix x, y and z: a₁ = (0.0000, -7.8684, 0.0000); a₂ = (-8.9731, 0.0000, 0.0053); a₃ = (0.0501, 0.0000, -12.5691). Each atom's number in VASP's tables for this cell (a supercell has its own), its site and its fractional coordinates are:

(This output is printed above, under “Field gradients at the nuclei of Rb3SrCaCdCl9, polymorph F4”.)

(This table is printed above, under “NMR shieldings of Rb3SrCaCdCl9, polymorph F4”.)

Its holes are made in a supercell of 64 atoms, in which a hole's images lie at least 11.9 Å away. The electron leaves the cell, whose charge a uniform background cancels.

With this electronic permittivity, from r²SCAN for independent particles, the images' energy is 0.563 eV.

(This output is printed above, under “Core-level photoemission of Rb3SrCaCdCl9, polymorph F4”.)

A hole in Cl1's 1s shell, on a 2×2×2 mesh. The settings with the hole are below, and then the last cycles without it and with it.

```
ENCUT = 450
LREAL = Auto
NBANDS = 258
ISMEAR = 0
SIGMA = 0.03
METAGGA = R2SCAN
ICORELEVEL = 2
CLNT = 1
CLN = 1
CLL = 0
CLZ = 1
NELECT = 496.0

       N       E                     dE             d eps       ncg     rms          rms(c)
DAV:   6    -0.767159643394E+03   -0.73120E-04   -0.11238E-03  4560   0.644E-02    0.679E-02
DAV:   7    -0.767159688858E+03   -0.45464E-04   -0.88188E-05  2880   0.232E-02
   1 F= -.76715969E+03 E0= -.76715969E+03  d E =-.598732E-14
the core state eigenenergies are
   1-  1s  -2776.0791  2s   -254.1387  2p   -193.0257

       N       E                     dE             d eps       ncg     rms          rms(c)
DAV:  14    -0.741515740103E+03    0.12839E-03   -0.11019E-03  4335   0.701E-02    0.633E-02
DAV:  15    -0.741515761887E+03   -0.21784E-04   -0.35757E-04  4140   0.354E-02
   1 F= -.74151576E+03 E0= -.74151576E+03  d E =-.666916E-23
```

The transitions use 1260 bands on a 3×3×2 mesh, and are amplified 300000 times. These are VASP's rows round the strongest, with the energy in eV on its own scale and ε₂ along xx, yy and zz, cut of the off-diagonal columns, which aren't used:

```
   2756.259573474136      0.001145656079      0.003438626282      0.008994700992
   2756.283601268926      0.004116459553      0.017541951892      0.047608664723
   2756.307629063716      0.012644527729      0.067778812445      0.184900273111
   2756.331656858506      0.027696569394      0.194872493289      0.527236512675
   2756.355684653297      0.046289955431      0.412548416719      1.086215013807
   2756.379712448087      0.064136398773      0.629084179625      1.569163340360
   2756.403740242877      0.076844594150      0.685820023033      1.553272383870
   2756.427768037667      0.079490294522      0.548393803848      1.048269755837
   2756.451795832457      0.071942698477      0.347069303202      0.492548757012
   2756.475823627247      0.058248089900      0.196900265007      0.172836811725
   2756.499851422037      0.039997071081      0.106604422873      0.053039238267
   2756.523879216827      0.020786296354      0.049614523299      0.016620956739
   2756.547907011618      0.007469869264      0.017082409296      0.004878704186
```

In the strongest row the mean of xx, yy and zz is 0.772, so before any further broadening σ = 2756.4 eV × (0.772/300000) × 1775 Å³/(ħc = 1973.3 eV Å) = 0.638 Mb, as 1 Å² is 100 Mb. The table's scale differs from the bands' by a constant, and on theirs that row is at 5.19 eV.

With the PAW file's arbitrary constant, the hole changes the energy by (-741.516) − (-767.160) = 25.644 eV, and the lowest empty level is at 4.957 eV. So on the scale with that constant, which isn't the photon's energy, the transitions begin at 30.600 eV. This site stands for Cl1.

A hole in Cl3's 1s shell, on a 2×2×2 mesh. The settings with the hole are below, and then the last cycles without it and with it.

```
ENCUT = 450
LREAL = Auto
NBANDS = 258
ISMEAR = 0
SIGMA = 0.03
METAGGA = R2SCAN
ICORELEVEL = 2
CLNT = 1
CLN = 1
CLL = 0
CLZ = 1
NELECT = 496.0

       N       E                     dE             d eps       ncg     rms          rms(c)
DAV:   6    -0.767159590266E+03   -0.72851E-04   -0.11243E-03  4560   0.642E-02    0.686E-02
DAV:   7    -0.767159635776E+03   -0.45510E-04   -0.88007E-05  2880   0.231E-02
   1 F= -.76715964E+03 E0= -.76715964E+03  d E =-.175942E-13
the core state eigenenergies are
   1-  1s  -2776.5759  2s   -254.6395  2p   -193.5262

       N       E                     dE             d eps       ncg     rms          rms(c)
DAV:  15    -0.741057243811E+03   -0.81521E-05   -0.10823E-03  4440   0.570E-02    0.571E-02
DAV:  16    -0.741057236108E+03    0.77027E-05   -0.11418E-04  3165   0.281E-02
   1 F= -.74105724E+03 E0= -.74105724E+03  d E =-.838263E-22
```

The transitions use 1260 bands on a 3×3×2 mesh, and are amplified 300000 times. These are VASP's rows round the strongest, with the energy in eV on its own scale and ε₂ along xx, yy and zz, cut of the off-diagonal columns, which aren't used:

```
   2757.251890068547      0.140714095582      0.381002251013      0.276921242775
   2757.275920530414      0.147835542738      0.413410508429      0.270925072768
   2757.299950992282      0.167945009055      0.426776613564      0.293797859277
   2757.323981454149      0.186745128284      0.424025936793      0.347615051905
   2757.348011916016      0.197766498740      0.411037702595      0.422353549381
   2757.372042377883      0.205893335576      0.395821750456      0.492828508183
   2757.396072839751      0.206537871575      0.393938012601      0.519020428309
   2757.420103301618      0.201701501171      0.421167397501      0.480852981171
   2757.444133763485      0.208823966540      0.464121430576      0.395256778929
   2757.468164225352      0.233342607657      0.489367526899      0.317031528735
   2757.492194687220      0.261060014099      0.482687483902      0.299582308770
   2757.516225149087      0.279032537791      0.448173744400      0.332103474462
   2757.540255610954      0.282735107596      0.398372005589      0.361143874786
```

In the strongest row the mean of xx, yy and zz is 0.373, so before any further broadening σ = 2757.4 eV × (0.373/300000) × 1775 Å³/(ħc = 1973.3 eV Å) = 0.308 Mb, as 1 Å² is 100 Mb. The table's scale differs from the bands' by a constant, and on theirs that row is at 6.18 eV.

With the PAW file's arbitrary constant, the hole changes the energy by (-741.057) − (-767.160) = 26.102 eV, and the lowest empty level is at 4.827 eV. So on the scale with that constant, which isn't the photon's energy, the transitions begin at 30.929 eV. This site stands for Cl2, Cl3, Cl4.

A hole in Cl5's 1s shell, on a 2×2×2 mesh. The settings with the hole are below, and then the last cycles without it and with it.

```
ENCUT = 450
LREAL = Auto
NBANDS = 258
ISMEAR = 0
SIGMA = 0.03
METAGGA = R2SCAN
ICORELEVEL = 2
CLNT = 1
CLN = 1
CLL = 0
CLZ = 1
NELECT = 496.0

       N       E                     dE             d eps       ncg     rms          rms(c)
DAV:   6    -0.767158987964E+03   -0.72242E-04   -0.11206E-03  4560   0.640E-02    0.687E-02
DAV:   7    -0.767159032948E+03   -0.44984E-04   -0.87788E-05  2880   0.231E-02
   1 F= -.76715903E+03 E0= -.76715903E+03  d E =-.103529E-13
the core state eigenenergies are
   1-  1s  -2776.3599  2s   -254.4426  2p   -193.3275

       N       E                     dE             d eps       ncg     rms          rms(c)
DAV:  14    -0.741286223024E+03    0.12843E-03   -0.94346E-04  4440   0.698E-02    0.864E-02
DAV:  15    -0.741286231268E+03   -0.82439E-05   -0.34137E-04  4050   0.346E-02
   1 F= -.74128623E+03 E0= -.74128623E+03  d E =-.342075E-13
```

The transitions use 1260 bands on a 3×3×2 mesh, and are amplified 300000 times. These are VASP's rows round the strongest, with the energy in eV on its own scale and ε₂ along xx, yy and zz, cut of the off-diagonal columns, which aren't used:

```
   2758.066682210272      0.362579214535      0.379927995872      0.311472914497
   2758.090710433194      0.434734573349      0.434236188376      0.298799479398
   2758.114738656116      0.481302896229      0.448377882232      0.301889220220
   2758.138766879038      0.504700259409      0.404909639026      0.319770671367
   2758.162795101960      0.539298082470      0.341467424008      0.340754211346
   2758.186823324882      0.598455747918      0.300542317213      0.344582376384
   2758.210851547803      0.657626787883      0.290783321168      0.325372337105
   2758.234879770725      0.667022737482      0.300922622343      0.299581107959
   2758.258907993647      0.605486114537      0.315177905509      0.290357372185
   2758.282936216569      0.519929759788      0.326537502902      0.311965509800
   2758.306964439491      0.456314064376      0.341113558906      0.352206127071
   2758.330992662413      0.399328973567      0.358358267232      0.383277691701
   2758.355020885335      0.325405274593      0.377755713835      0.394055188042
```

In the strongest row the mean of xx, yy and zz is 0.425, so before any further broadening σ = 2758.2 eV × (0.425/300000) × 1775 Å³/(ħc = 1973.3 eV Å) = 0.351 Mb, as 1 Å² is 100 Mb. The table's scale differs from the bands' by a constant, and on theirs that row is at 6.99 eV.

With the PAW file's arbitrary constant, the hole changes the energy by (-741.286) − (-767.159) = 25.873 eV, and the lowest empty level is at 5.017 eV. So on the scale with that constant, which isn't the photon's energy, the transitions begin at 30.890 eV. This site stands for Cl5.

A hole in Rb1's 1s shell, on a 2×2×2 mesh. The settings with the hole are below, and then the last cycles without it and with it.

```
ENCUT = 450
LREAL = Auto
NBANDS = 259
ISMEAR = 0
SIGMA = 0.03
NELECT = 498.0
METAGGA = R2SCAN
ICORELEVEL = 2
CLNT = 2
CLN = 1
CLL = 0
CLZ = 1

       N       E                     dE             d eps       ncg     rms          rms(c)
DAV:   7    -0.769448365330E+03    0.28546E-03   -0.13879E-03  4815   0.743E-02    0.262E-01
DAV:   8    -0.769448338518E+03    0.26812E-04   -0.17440E-04  3150   0.424E-02
   1 F= -.76944834E+03 E0= -.76944834E+03  d E =-.350469E-12
the core state eigenenergies are
  41-  1s -15107.4328  2s  -2029.5032  2p  -1803.1921  3s   -303.3729  3p   -229.5078
       3d   -106.9286

       N       E                     dE             d eps       ncg     rms          rms(c)
DAV:  21    -0.499348377752E+03   -0.16022E-03   -0.17519E-03  4680   0.708E-02    0.142E+00
DAV:  22    -0.499348388749E+03   -0.10997E-04   -0.66057E-05  2760   0.165E-02
   1 F= -.49934839E+03 E0= -.49934839E+03  d E =-.182568E-16
```

The transitions use 1260 bands on a 3×3×2 mesh, and are amplified 9e+06 times. These are VASP's rows round the strongest, with the energy in eV on its own scale and ε₂ along xx, yy and zz, cut of the off-diagonal columns, which aren't used:

```
  15042.233333395081      0.180763838167      0.099794044402      0.183938502964
  15042.258066019767      0.201362723539      0.101794038936      0.153925858100
  15042.282798644452      0.212742198466      0.109523625690      0.146008151593
  15042.307531269136      0.219134491906      0.118549680535      0.153760476353
  15042.332263893823      0.233877116746      0.130579471120      0.174576185502
  15042.356996518507      0.257537144489      0.145017585061      0.207842370277
  15042.381729143191      0.265784393865      0.151875709939      0.218879437771
  15042.406461767878      0.237356561761      0.141601515691      0.179595082071
  15042.431194392562      0.198080117451      0.122035933494      0.123641489699
  15042.455927017247      0.197285749216      0.111843099234      0.095166161933
  15042.480659641933      0.241104939045      0.111249973257      0.091530543242
  15042.505392266617      0.286655299089      0.105044777599      0.087642047137
  15042.530124891302      0.297481845565      0.090334380573      0.074118195730
```

In the strongest row the mean of xx, yy and zz is 0.212, so before any further broadening σ = 15042.4 eV × (0.212/9e+06) × 1775 Å³/(ħc = 1973.3 eV Å) = 0.0319 Mb, as 1 Å² is 100 Mb. The table's scale differs from the bands' by a constant, and on theirs that row is at 9.10 eV.

With the PAW file's arbitrary constant, the hole changes the energy by (-499.348) − (-769.448) = 270.100 eV, and the lowest empty level is at 4.606 eV. So on the scale with that constant, which isn't the photon's energy, the transitions begin at 274.706 eV. This site stands for Rb1.

A hole in Sr1's 1s shell, on a 2×2×2 mesh. The settings with the hole are below, and then the last cycles without it and with it.

```
ENCUT = 450
LREAL = Auto
NBANDS = 258
ISMEAR = 0
SIGMA = 0.03
METAGGA = R2SCAN
ICORELEVEL = 2
CLNT = 3
CLN = 1
CLL = 0
CLZ = 1
NELECT = 496.0

       N       E                     dE             d eps       ncg     rms          rms(c)
DAV:   5    -0.771880488796E+03   -0.18239E-04   -0.14214E-03  6045   0.700E-02    0.263E-01
DAV:   6    -0.771880488314E+03    0.48157E-06   -0.56447E-04  4650   0.481E-02
   1 F= -.77188049E+03 E0= -.77188049E+03  d E =-.216936E-14
the core state eigenenergies are
  49-  1s -16013.1723  2s  -2180.0341  2p  -1941.2346  3s   -339.4561  3p   -261.1067
       3d   -131.3635

       N       E                     dE             d eps       ncg     rms          rms(c)
DAV:   4    -0.513881514157E+03    0.26802E-04   -0.64664E-06  2655   0.547E-03    0.360E-02
DAV:   5    -0.513881541299E+03   -0.27142E-04   -0.61907E-06  2520   0.583E-03
   1 F= -.51388154E+03 E0= -.51388154E+03  d E =-.362648E-35
```

The transitions use 1260 bands on a 3×3×2 mesh, and are amplified 1e+07 times. These are VASP's rows round the strongest, with the energy in eV on its own scale and ε₂ along xx, yy and zz, cut of the off-diagonal columns, which aren't used:

```
  15942.955594588375      0.179916834898      0.254357633508      0.345971479207
  15942.980485713520      0.156780463775      0.279597439749      0.353789538648
  15943.005376838666      0.137533418593      0.316067909684      0.364505628520
  15943.030267963810      0.130845227787      0.344465343968      0.396379700249
  15943.055159088955      0.141395215629      0.352149437121      0.445218106088
  15943.080050214101      0.155001297516      0.338699094810      0.490146881471
  15943.104941339247      0.154520604642      0.328042963196      0.509156340052
  15943.129832464392      0.142216415324      0.334033236534      0.488814114084
  15943.154723589538      0.132189899562      0.330846006435      0.436573993029
  15943.179614714683      0.133178421364      0.295622560363      0.373620634652
  15943.204505839829      0.149086622895      0.249627063942      0.332835988108
  15943.229396964975      0.172479946274      0.219550157260      0.329950283309
  15943.254288090120      0.177651116592      0.206120577780      0.332758404906
```

In the strongest row the mean of xx, yy and zz is 0.331, so before any further broadening σ = 15943.1 eV × (0.331/1e+07) × 1775 Å³/(ħc = 1973.3 eV Å) = 0.0474 Mb, as 1 Å² is 100 Mb. The table's scale differs from the bands' by a constant, and on theirs that row is at 9.03 eV.

With the PAW file's arbitrary constant, the hole changes the energy by (-513.882) − (-771.880) = 257.999 eV, and the lowest empty level is at 2.858 eV. So on the scale with that constant, which isn't the photon's energy, the transitions begin at 260.857 eV. This site stands for Sr1.

A hole in Sr2's 1s shell, on a 2×2×2 mesh. The settings with the hole are below, and then the last cycles without it and with it.

```
ENCUT = 450
LREAL = Auto
NBANDS = 258
ISMEAR = 0
SIGMA = 0.03
METAGGA = R2SCAN
ICORELEVEL = 2
CLNT = 3
CLN = 1
CLL = 0
CLZ = 1
NELECT = 496.0

       N       E                     dE             d eps       ncg     rms          rms(c)
DAV:   5    -0.771884019663E+03   -0.94742E-04   -0.13236E-03  6210   0.674E-02    0.236E-01
DAV:   6    -0.771884053705E+03   -0.34042E-04   -0.48460E-04  4560   0.470E-02
   1 F= -.77188405E+03 E0= -.77188405E+03  d E =-.463849E-14
the core state eigenenergies are
  49-  1s -16012.8302  2s  -2179.6995  2p  -1940.8989  3s   -339.1386  3p   -260.7895
       3d   -131.0462

       N       E                     dE             d eps       ncg     rms          rms(c)
DAV:  30    -0.514224838251E+03    0.13439E-03   -0.14660E-05  2640   0.701E-03    0.257E-01
DAV:  31    -0.514224801838E+03    0.36413E-04   -0.40979E-06  2520   0.321E-03
   1 F= -.51422480E+03 E0= -.51422480E+03  d E =-.190389E-11
```

The transitions use 1260 bands on a 3×3×2 mesh, and are amplified 1e+07 times. These are VASP's rows round the strongest, with the energy in eV on its own scale and ε₂ along xx, yy and zz, cut of the off-diagonal columns, which aren't used:

```
  15944.366714173831      0.300196589249      0.204683444192      0.137759732160
  15944.391600930931      0.273902913447      0.192356722147      0.128019070085
  15944.416487688028      0.287624494971      0.170872261450      0.133324981187
  15944.441374445127      0.335144649318      0.156005261608      0.143793707684
  15944.466261202226      0.410364879573      0.154871340679      0.151061675047
  15944.491147959325      0.498879126993      0.164428144621      0.157899348467
  15944.516034716424      0.551099584404      0.178515463651      0.165237655481
  15944.540921473523      0.529621451719      0.196308751530      0.165830537070
  15944.565808230622      0.460863249353      0.217481089014      0.160246082070
  15944.590694987721      0.397551089968      0.235009774798      0.163920441015
  15944.615581744820      0.370356969359      0.247499202439      0.192481463671
  15944.640468501919      0.367685175423      0.264263500968      0.235445428445
  15944.665355259018      0.361165462905      0.274715570505      0.251497501453
```

In the strongest row the mean of xx, yy and zz is 0.298, so before any further broadening σ = 15944.5 eV × (0.298/1e+07) × 1775 Å³/(ħc = 1973.3 eV Å) = 0.0428 Mb, as 1 Å² is 100 Mb. The table's scale differs from the bands' by a constant, and on theirs that row is at 10.44 eV.

With the PAW file's arbitrary constant, the hole changes the energy by (-514.225) − (-771.884) = 257.659 eV, and the lowest empty level is at 3.076 eV. So on the scale with that constant, which isn't the photon's energy, the transitions begin at 260.735 eV. This site stands for Sr2.

### Rb4CdCl6, a competing phase

Within 0.02 Å its space group is R-3c, and its cell of 22 atoms has these vectors in Å, which fix x, y and z: a₁ = (6.1643, 3.5589, 5.1700); a₂ = (-6.1643, 3.5589, 5.1700); a₃ = (0.0000, -7.1179, 5.1700). Each atom's number in VASP's tables for this cell (a supercell has its own), its site and its fractional coordinates are:

(This output is printed above, under “NMR shieldings of Rb3SrCaCdCl9, polymorph F4”.)

(This table is printed above, under “NMR shieldings of Rb3SrCaCdCl9, polymorph F4”.)

Its holes are made in a supercell of 44 atoms, in which a hole's images lie at least 12.3 Å away. The electron leaves the cell, whose charge a uniform background cancels.

With this electronic permittivity, from r²SCAN for independent particles, the images' energy is 0.667 eV.

(This output is printed above, under “Core-level photoemission of Rb3SrCaCdCl9, polymorph F4”.)

A hole in Cl1's 1s shell, on a 2×2×2 mesh. The settings with the hole are below, and then the last cycles without it and with it.

```
ENCUT = 450
LREAL = Auto
NBANDS = 172
ISMEAR = 0
SIGMA = 0.03
METAGGA = R2SCAN
ICORELEVEL = 2
CLNT = 1
CLN = 1
CLL = 0
CLZ = 1
NELECT = 328.0

       N       E                     dE             d eps       ncg     rms          rms(c)
DAV:   4    -0.536020066904E+03   -0.23019E-02   -0.30234E-03  3120   0.165E-01    0.121E-01
DAV:   5    -0.536020065351E+03    0.15526E-05   -0.39473E-04  2700   0.523E-02
   1 F= -.53602007E+03 E0= -.53602007E+03  d E =-.168888E-14
the core state eigenenergies are
   1-  1s  -2778.1039  2s   -256.1442  2p   -195.0330

       N       E                     dE             d eps       ncg     rms          rms(c)
DAV:  13    -0.508565353214E+03   -0.50489E-04   -0.26937E-04  3000   0.410E-02    0.319E-02
DAV:  14    -0.508565352100E+03    0.11137E-05   -0.35223E-05  2070   0.196E-02
   1 F= -.50856535E+03 E0= -.50856535E+03  d E =-.506097E-17
```

The transitions use 960 bands on a 3×3×3 mesh, and are amplified 300000 times. These are VASP's rows round the strongest, with the energy in eV on its own scale and ε₂ along xx, yy and zz, cut of the off-diagonal columns, which aren't used:

```
   2752.862581068713      0.007067628301      0.039147691953      0.020709738096
   2752.885652683822      0.011393130362      0.063512389166      0.033663024126
   2752.908724298931      0.019920607677      0.113016608636      0.060185270998
   2752.931795914040      0.048110193713      0.277112692225      0.148084920045
   2752.954867529149      0.113048327501      0.655191132913      0.350467344685
   2752.977939144258      0.203514774531      1.183935967301      0.633592626035
   2753.001010759367      0.269750280901      1.574881921348      0.843272015731
   2753.024082374476      0.262640389365      1.538631474319      0.824354769360
   2753.047153989585      0.185332171668      1.088893453045      0.583697276519
   2753.070225604693      0.092445453759      0.544355124022      0.291903558798
   2753.093297219802      0.031766379725      0.187351069947      0.100485522143
   2753.116368834912      0.007371164180      0.043522614043      0.023345627545
   2753.139440450020      0.001139874902      0.006735817541      0.003613218655
```

In the strongest row the mean of xx, yy and zz is 0.896, so before any further broadening σ = 2753.0 eV × (0.896/300000) × 1361 Å³/(ħc = 1973.3 eV Å) = 0.567 Mb, as 1 Å² is 100 Mb. The table's scale differs from the bands' by a constant, and on theirs that row is at 1.78 eV.

With the PAW file's arbitrary constant, the hole changes the energy by (-508.565) − (-536.020) = 27.455 eV, and the lowest empty level is at 1.673 eV. So on the scale with that constant, which isn't the photon's energy, the transitions begin at 29.128 eV. This site stands for Cl1.

A hole in Rb1's 1s shell, on a 2×2×2 mesh. The settings with the hole are below, and then the last cycles without it and with it.

```
ENCUT = 450
LREAL = Auto
NBANDS = 173
ISMEAR = 0
SIGMA = 0.03
NELECT = 330.0
METAGGA = R2SCAN
ICORELEVEL = 2
CLNT = 2
CLN = 1
CLL = 0
CLZ = 1

       N       E                     dE             d eps       ncg     rms          rms(c)
DAV:   7    -0.538333401030E+03    0.84522E-04   -0.36869E-04  1485   0.624E-02    0.779E-02
DAV:   8    -0.538333360915E+03    0.40114E-04   -0.21068E-04  1380   0.471E-02
   1 F= -.53833336E+03 E0= -.53833336E+03  d E =-.424306E-12
the core state eigenenergies are
  25-  1s -15109.1872  2s  -2031.2648  2p  -1804.9526  3s   -305.1496  3p   -231.2849
       3d   -108.7059

       N       E                     dE             d eps       ncg     rms          rms(c)
DAV:   4    -0.266561640924E+03   -0.88992E-04   -0.10901E-05   960   0.950E-03    0.258E-02
DAV:   5    -0.266561644059E+03   -0.31344E-05   -0.47993E-07   900   0.185E-03
   1 F= -.26656164E+03 E0= -.26656164E+03  d E =-.995759E-15
```

The transitions use 960 bands on a 3×3×3 mesh, and are amplified 9e+06 times. These are VASP's rows round the strongest, with the energy in eV on its own scale and ε₂ along xx, yy and zz, cut of the off-diagonal columns, which aren't used:

```
  15037.474181562930      0.015137484063      0.015137484064      0.000099576071
  15037.498943671742      0.042350050439      0.042350050439      0.000306320466
  15037.523705780555      0.188918837539      0.188918837542      0.001367553232
  15037.548467889368      0.565653634108      0.565653634115      0.003920325077
  15037.573229998181      1.132089553502      1.132089553516      0.007134365681
  15037.597992106994      1.589278713306      1.589278713326      0.008647335840
  15037.622754215807      1.685873034778      1.685873034799      0.008267863988
  15037.647516324620      1.476215018678      1.476215018697      0.009360144254
  15037.672278433432      1.120816409081      1.120816409096      0.013648817256
  15037.697040542245      0.715249305057      0.715249305066      0.017174465476
  15037.721802651058      0.364859622315      0.364859622320      0.017752092711
  15037.746564759871      0.170443736475      0.170443736477      0.023474364798
  15037.771326868686      0.134577146392      0.134577146394      0.040456651810
```

In the strongest row the mean of xx, yy and zz is 1.13, so before any further broadening σ = 15037.6 eV × (1.13/9e+06) × 1361 Å³/(ħc = 1973.3 eV Å) = 0.13 Mb, as 1 Å² is 100 Mb. The table's scale differs from the bands' by a constant, and on theirs that row is at 4.34 eV.

With the PAW file's arbitrary constant, the hole changes the energy by (-266.562) − (-538.333) = 271.772 eV, and the lowest empty level is at 2.047 eV. So on the scale with that constant, which isn't the photon's energy, the transitions begin at 273.818 eV. This site stands for Rb1.

A hole in Rb2's 1s shell, on a 2×2×2 mesh. The settings with the hole are below, and then the last cycles without it and with it.

```
ENCUT = 450
LREAL = Auto
NBANDS = 173
ISMEAR = 0
SIGMA = 0.03
NELECT = 330.0
METAGGA = R2SCAN
ICORELEVEL = 2
CLNT = 2
CLN = 1
CLL = 0
CLZ = 1

       N       E                     dE             d eps       ncg     rms          rms(c)
DAV:   7    -0.538307598723E+03    0.10898E-03   -0.50038E-04  2235   0.648E-02    0.124E-01
DAV:   8    -0.538307571768E+03    0.26955E-04   -0.13143E-04  1935   0.360E-02
   1 F= -.53830757E+03 E0= -.53830757E+03  d E =-.139926E-13
the core state eigenenergies are
  25-  1s -15109.2176  2s  -2031.2869  2p  -1804.9759  3s   -305.1542  3p   -231.2891
       3d   -108.7098

       N       E                     dE             d eps       ncg     rms          rms(c)
DAV:   4    -0.266467847117E+03   -0.63363E-04   -0.78348E-06  1440   0.672E-03    0.675E-02
DAV:   5    -0.266467849027E+03   -0.19098E-05   -0.33952E-07  1350   0.137E-03
   1 F= -.26646785E+03 E0= -.26646785E+03  d E =-.130067E-28
```

The transitions use 960 bands on a 3×3×3 mesh, and are amplified 9e+06 times. These are VASP's rows round the strongest, with the energy in eV on its own scale and ε₂ along xx, yy and zz, cut of the off-diagonal columns, which aren't used:

```
  15041.442648020717      0.230073206973      0.259127634117      0.235220393340
  15041.467409019537      0.214936211607      0.257162908163      0.237288330200
  15041.492170018357      0.219332148518      0.259126447720      0.248238979429
  15041.516931017177      0.242491438988      0.261239286237      0.287557009136
  15041.541692015997      0.270863273242      0.261196546982      0.346685583322
  15041.566453014819      0.291136594651      0.264923414639      0.406664490380
  15041.591214013639      0.292925756262      0.265809997499      0.431619758554
  15041.615975012459      0.270886728968      0.245803558166      0.398770561751
  15041.640736011279      0.231770155539      0.206633057732      0.347156129950
  15041.665497010099      0.188041628065      0.165628085834      0.306758549516
  15041.690258008921      0.149823151736      0.132494065929      0.266693354286
  15041.715019007741      0.125064794678      0.113086894359      0.238748297517
  15041.739780006561      0.119290043197      0.116840150291      0.241685326739
```

In the strongest row the mean of xx, yy and zz is 0.33, so before any further broadening σ = 15041.6 eV × (0.33/9e+06) × 1361 Å³/(ħc = 1973.3 eV Å) = 0.0381 Mb, as 1 Å² is 100 Mb. The table's scale differs from the bands' by a constant, and on theirs that row is at 8.31 eV.

With the PAW file's arbitrary constant, the hole changes the energy by (-266.468) − (-538.308) = 271.840 eV, and the lowest empty level is at 2.107 eV. So on the scale with that constant, which isn't the photon's energy, the transitions begin at 273.947 eV. This site stands for Rb2.

A hole in Cd1's 1s shell, on a 2×2×2 mesh. The settings with the hole are below, and then the last cycles without it and with it.

```
ENCUT = 450
LREAL = Auto
NBANDS = 172
ISMEAR = 0
SIGMA = 0.03
METAGGA = R2SCAN
ICORELEVEL = 2
CLNT = 3
CLN = 1
CLL = 0
CLZ = 1
NELECT = 328.0

       N       E                     dE             d eps       ncg     rms          rms(c)
DAV:   7    -0.536071599897E+03   -0.45547E-04   -0.28405E-05   815   0.328E-02    0.670E-03
DAV:   8    -0.536071609472E+03   -0.95751E-05   -0.10970E-05   850   0.174E-02
   1 F= -.53607161E+03 E0= -.53607161E+03  d E =-.732840E-21
the core state eigenenergies are
  41-  1s -26628.4793  2s  -3974.0658  2p  -3571.4779  3s   -748.2956  3p   -614.9949
       3d   -406.3509  4s   -109.2428  4p    -69.6617

       N       E                     dE             d eps       ncg     rms          rms(c)
DAV:  15    -0.232503534475E+03    0.89930E-04   -0.34385E-04  1340   0.584E-02    0.477E-02
DAV:  16    -0.232503540774E+03   -0.62988E-05   -0.13822E-04  1100   0.281E-02
   1 F= -.23250354E+03 E0= -.23250354E+03  d E =-.809671E-22
```

The transitions use 960 bands on a 3×3×3 mesh, and are amplified 3e+07 times. These are VASP's rows round the strongest, with the energy in eV on its own scale and ε₂ along xx, yy and zz, cut of the off-diagonal columns, which aren't used:

```
  26523.929625714347      0.110170378472      0.110170378474      6.638707866261
  26523.954245775993      0.324462577088      0.324462577092      8.122040625024
  26523.978865837638      1.017340377756      1.017340377769      8.151659966774
  26524.003485899288      2.727381149299      2.727381149334      6.520414124926
  26524.028105960933      5.469928586361      5.469928586431      3.975171563438
  26524.052726022579      8.130725776750      8.130725776854      1.913370488252
  26524.077346084225      9.255282379721      9.255282379839      0.861100591610
  26524.101966145874      8.267491475490      8.267491475596      0.457636948312
  26524.126586207520      6.204454097053      6.204454097132      0.303699943671
  26524.151206269165      4.567845339301      4.567845339359      0.230769567748
  26524.175826330811      3.356235401550      3.356235401592      0.177169667308
  26524.200446392457      2.022166636927      2.022166636953      0.123222063534
  26524.225066454106      0.869513299106      0.869513299117      0.095226882421
```

In the strongest row the mean of xx, yy and zz is 6.46, so before any further broadening σ = 26524.1 eV × (6.46/3e+07) × 1361 Å³/(ħc = 1973.3 eV Å) = 0.394 Mb, as 1 Å² is 100 Mb. The table's scale differs from the bands' by a constant, and on theirs that row is at 4.09 eV.

With the PAW file's arbitrary constant, the hole changes the energy by (-232.504) − (-536.072) = 303.568 eV, and the lowest empty level is at 0.230 eV. So on the scale with that constant, which isn't the photon's energy, the transitions begin at 303.798 eV. This site stands for Cd1.

### The spectra

Each is the mean over directions and sites, broadened by a Gaussian of 0.7 eV and a Lorentzian of 0.4 eV. Energies are counted from where the reference's curve first reaches half its greatest height. Two crystals' maxima need not be the same features. So the reference's whole curve is moved, in steps of 0.01 eV up to 4 either way, and scaled, until it fits the other best by least squares, leaving out the last 4 eV. The misfit is the root mean square of what is left, as a share of the curve's own, and the shift is given only where that is under 15%. Transitions are kept up to 20 eV above the lowest empty level, or until bands run out, so an edge with weak low states ends soon after its main peak. A charged cell's images would raise a tightly bound final state by their energy and lower a free one by as much, so they aren't corrected for. The error bar is the largest of the difference between two crystals' image energies, the fit's own uncertainty, taken as half the range of shifts whose misfit is within a tenth of the best, and the spectra's step of 0.05 eV. Rb's edge in RbCaCl3 has no result. In F4-294 these sites' edges stand in for their element's other sites: Cl2, Cl3, Cl7, Cl11, Cl13, Cl19, Cl27 and Cl28 (of 36 sites); Ca1 (of 4 sites); Rb8 and Rb12 (of 12 sites); Sr2 (of 4 sites); Cd2 and Cd4 (of 4 sites). In F4-1518 these sites' edges stand in for their element's other sites: Cl1, Cl3, Cl8, Cl9, Cl12, Cl18, Cl24 and Cl32 (of 36 sites); Ca1, Ca2 and Ca3 (of 4 sites); Rb1, Rb4, Rb6, Rb7, Rb8, Rb9, Rb10 and Rb12 (of 12 sites); Sr2 and Sr4 (of 4 sites); Cd2 and Cd3 (of 4 sites).

#### Cl

The curves' zero, the half height of RbCaCl3's, lies at 31.25 eV on the scale with the file's constant. The cross-sections are in Mb per atom.

| Energy (eV) | Rb3SrCaCdCl9 (F4) | RbCaCl3 | RbCdCl3 | RbSr2Cl5 | Rb4CdCl6 |
| --- | --- | --- | --- | --- | --- |
| -5.65 | 0.000348 | 0 | 0.000682 | 0 | 0.000441 |
| -5.40 | 0.000445 | 0.000234 | 0.000794 | 0 | 0.000554 |
| -5.15 | 0.00055 | 0.000288 | 0.000934 | 0.000269 | 0.000675 |
| -4.90 | 0.000679 | 0.000361 | 0.00113 | 0.000389 | 0.000825 |
| -4.65 | 0.000838 | 0.00046 | 0.00141 | 0.00054 | 0.00101 |
| -4.40 | 0.00103 | 0.000607 | 0.00177 | 0.000698 | 0.00127 |
| -4.15 | 0.00127 | 0.000781 | 0.00224 | 0.000892 | 0.00162 |
| -3.90 | 0.00157 | 0.000993 | 0.0029 | 0.00111 | 0.00208 |
| -3.65 | 0.00199 | 0.00123 | 0.00392 | 0.00132 | 0.00271 |
| -3.40 | 0.00259 | 0.00147 | 0.00564 | 0.00156 | 0.00369 |
| -3.15 | 0.00356 | 0.00173 | 0.00906 | 0.00184 | 0.00543 |
| -2.90 | 0.00545 | 0.00203 | 0.0165 | 0.00215 | 0.00926 |
| -2.65 | 0.00934 | 0.0024 | 0.0306 | 0.00254 | 0.0182 |
| -2.40 | 0.0161 | 0.00287 | 0.0505 | 0.00303 | 0.0349 |
| -2.15 | 0.0237 | 0.00346 | 0.0714 | 0.00367 | 0.0525 |
| -1.90 | 0.0279 | 0.00423 | 0.0896 | 0.00453 | 0.0557 |
| -1.65 | 0.0266 | 0.00529 | 0.0982 | 0.00579 | 0.0434 |
| -1.40 | 0.0231 | 0.00688 | 0.0883 | 0.00786 | 0.0312 |
| -1.15 | 0.0214 | 0.00957 | 0.0639 | 0.0119 | 0.0266 |
| -0.90 | 0.0249 | 0.015 | 0.041 | 0.0201 | 0.0266 |
| -0.65 | 0.0366 | 0.0271 | 0.0276 | 0.0345 | 0.0305 |
| -0.40 | 0.0601 | 0.0514 | 0.0217 | 0.0534 | 0.0419 |
| -0.15 | 0.0928 | 0.0853 | 0.021 | 0.0711 | 0.06 |
| +0.10 | 0.119 | 0.11 | 0.0255 | 0.086 | 0.0767 |
| +0.35 | 0.126 | 0.111 | 0.0363 | 0.104 | 0.0866 |
| +0.60 | 0.121 | 0.104 | 0.0542 | 0.131 | 0.0924 |
| +0.85 | 0.12 | 0.11 | 0.0792 | 0.159 | 0.101 |
| +1.10 | 0.127 | 0.132 | 0.107 | 0.182 | 0.117 |
| +1.35 | 0.136 | 0.161 | 0.128 | 0.194 | 0.137 |
| +1.60 | 0.144 | 0.186 | 0.142 | 0.197 | 0.155 |
| +1.85 | 0.155 | 0.199 | 0.156 | 0.191 | 0.165 |
| +2.10 | 0.165 | 0.196 | 0.172 | 0.174 | 0.167 |
| +2.35 | 0.169 | 0.177 | 0.186 | 0.154 | 0.163 |
| +2.60 | 0.165 | 0.154 | 0.191 | 0.136 | 0.16 |
| +2.85 | 0.156 | 0.136 | 0.188 | 0.125 | 0.157 |
| +3.10 | 0.147 | 0.129 | 0.179 | 0.12 | 0.152 |
| +3.35 | 0.138 | 0.129 | 0.165 | 0.119 | 0.142 |
| +3.60 | 0.13 | 0.126 | 0.146 | 0.117 | 0.131 |
| +3.85 | 0.12 | 0.118 | 0.127 | 0.113 | 0.12 |
| +4.10 | 0.108 | 0.109 | 0.111 | 0.106 | 0.112 |
| +4.35 | 0.0963 | 0.1 | 0.0981 | 0.0993 | 0.105 |
| +4.60 | 0.0872 | 0.0921 | 0.0898 | 0.0939 | 0.0991 |
| +4.85 | 0.0813 | 0.0877 | 0.0846 | 0.091 | 0.094 |
| +5.10 | 0.0773 | 0.0867 | 0.0808 | 0.0901 | 0.0881 |
| +5.35 | 0.0736 | 0.087 | 0.0774 | 0.0906 | 0.0817 |
| +5.60 | 0.0702 | 0.0865 | 0.0736 | 0.091 | 0.0761 |
| +5.85 | 0.0674 | 0.0841 | 0.0687 | 0.0906 | 0.0726 |
| +6.10 | 0.065 | 0.0795 | 0.0626 | 0.0888 | 0.0714 |
| +6.35 | 0.0625 | 0.0737 | 0.0559 | 0.086 | 0.0715 |
| +6.60 | 0.0601 | 0.0681 | 0.0498 | 0.0831 | 0.0708 |
| +6.85 | 0.0585 | 0.064 | 0.0452 | 0.0809 | 0.0678 |
| +7.10 | 0.0578 | 0.0616 | 0.0426 | 0.0786 | 0.0638 |
| +7.35 | 0.0575 | 0.0599 | 0.0419 | 0.0753 | 0.0609 |
| +7.60 | 0.0573 | 0.0584 | 0.043 | 0.0714 | 0.0593 |
| +7.85 | 0.0569 | 0.0571 | 0.0453 | 0.0676 | 0.0574 |
| +8.10 | 0.0563 | 0.0554 | 0.0474 | 0.0642 | 0.0544 |
| +8.35 | 0.0553 | 0.0532 | 0.0493 | 0.0613 | 0.0517 |
| +8.60 | 0.0541 | 0.0517 | 0.0515 | 0.0591 | 0.0507 |
| +8.85 | 0.0529 | 0.0514 | 0.0534 | 0.0576 | 0.0512 |
| +9.10 | 0.0522 | 0.0517 | 0.054 | 0.0566 | 0.0518 |
| +9.35 | 0.0521 | 0.0521 | 0.0535 | 0.0557 | 0.0517 |
| +9.60 | 0.0528 | 0.0531 | 0.0522 | 0.0551 | 0.0514 |
| +9.85 | 0.0543 | 0.0554 | 0.0506 | 0.0547 | 0.0522 |
| +10.10 | 0.0573 | 0.0587 | 0.0498 | 0.0546 | 0.0543 |
| +10.35 | 0.0621 | 0.0626 | 0.0505 | 0.0549 | 0.0573 |
| +10.60 | 0.0687 | 0.0674 | 0.0531 | 0.0559 | 0.0606 |
| +10.85 | 0.0764 | 0.0734 | 0.057 | 0.0573 | 0.0639 |
| +11.10 | 0.0841 | 0.0802 | 0.0615 | 0.0596 | 0.0668 |
| +11.35 | 0.0905 | 0.0872 | 0.0663 | 0.063 | 0.0684 |
| +11.60 | 0.0951 | 0.094 | 0.0715 | 0.0674 | 0.0693 |
| +11.85 | 0.0982 | 0.1 | 0.0776 | 0.0722 | 0.0712 |
| +12.10 | 0.101 | 0.106 | 0.0843 | 0.077 | 0.0758 |
| +12.35 | 0.104 | 0.11 | 0.0915 | 0.0818 | 0.0829 |
| +12.60 | 0.107 | 0.114 | 0.0985 | 0.0869 | 0.0917 |
| +12.85 | 0.112 | 0.116 | 0.105 | 0.0921 | 0.101 |
| +13.10 | 0.117 | 0.119 | 0.112 | 0.0971 | 0.109 |
| +13.35 | 0.123 | 0.122 | 0.12 | 0.102 | 0.116 |
| +13.60 | 0.129 | 0.124 | 0.126 | 0.106 | 0.12 |
| +13.85 | 0.135 | 0.125 | 0.131 | 0.111 | 0.121 |
| +14.10 | 0.141 | 0.126 | 0.134 | 0.117 | 0.12 |
| +14.35 | 0.146 | 0.127 | 0.134 | 0.123 | 0.119 |
| +14.60 | 0.149 | 0.126 | 0.134 | 0.127 | 0.121 |
| +14.85 | 0.148 | 0.125 | 0.136 | 0.128 | 0.123 |
| +15.10 | 0.143 | 0.123 | 0.137 | 0.128 | 0.125 |
| +15.35 | 0.136 | 0.12 | 0.136 | 0.128 | 0.126 |
| +15.60 | 0.128 | 0.119 | 0.133 | 0.129 | 0.126 |
| +15.85 | 0.12 | 0.119 | 0.128 | 0.13 | 0.125 |
| +16.10 | 0.113 | 0.119 | 0.124 | 0.13 | 0.123 |
| +16.35 |  | 0.118 | 0.119 | 0.13 | 0.121 |
| +16.60 |  | 0.117 |  | 0.13 | 0.12 |
| +16.85 |  | 0.114 |  | 0.129 |  |
| +17.10 |  | 0.112 |  | 0.127 |  |
| +17.35 |  | 0.11 |  | 0.125 |  |
| +17.60 |  | 0.109 |  | 0.121 |  |
| +17.85 |  | 0.108 |  | 0.117 |  |
| +18.10 |  | 0.107 |  | 0.114 |  |
| +18.35 |  | 0.106 |  |  |  |

#### Ca

The curves' zero, the half height of RbCaCl3's, lies at -35.34 eV on the scale with the file's constant. The cross-sections are in Mb per atom.

| Energy (eV) | Rb3SrCaCdCl9 (F4) | RbCaCl3 |
| --- | --- | --- |
| -8.10 | 0 | 0 |
| -7.85 | 0 | 0 |
| -7.60 | 0 | 0 |
| -7.35 | 0 | 0 |
| -7.10 | 0 | 0 |
| -6.85 | 0 | 0 |
| -6.60 | 0 | 0 |
| -6.35 | 0 | 0 |
| -6.10 | 0 | 0 |
| -5.85 | 0.000139 | 0 |
| -5.60 | 0.000208 | 0.000142 |
| -5.35 | 0.000289 | 0.000209 |
| -5.10 | 0.000382 | 0.000274 |
| -4.85 | 0.000485 | 0.000342 |
| -4.60 | 0.000604 | 0.00041 |
| -4.35 | 0.000724 | 0.000489 |
| -4.10 | 0.000827 | 0.00057 |
| -3.85 | 0.000946 | 0.000651 |
| -3.60 | 0.00117 | 0.000755 |
| -3.35 | 0.00166 | 0.000891 |
| -3.10 | 0.00255 | 0.00107 |
| -2.85 | 0.00373 | 0.00132 |
| -2.60 | 0.00465 | 0.00164 |
| -2.35 | 0.00506 | 0.00206 |
| -2.10 | 0.00535 | 0.00267 |
| -1.85 | 0.00603 | 0.00362 |
| -1.60 | 0.00752 | 0.00539 |
| -1.35 | 0.0104 | 0.00881 |
| -1.10 | 0.0157 | 0.0146 |
| -0.85 | 0.024 | 0.0226 |
| -0.60 | 0.0348 | 0.032 |
| -0.35 | 0.0462 | 0.0433 |
| -0.10 | 0.0571 | 0.057 |
| +0.15 | 0.0654 | 0.0703 |
| +0.40 | 0.0691 | 0.0774 |
| +0.65 | 0.0685 | 0.0751 |
| +0.90 | 0.0657 | 0.0665 |
| +1.15 | 0.063 | 0.0569 |
| +1.40 | 0.0626 | 0.0504 |
| +1.65 | 0.0655 | 0.0496 |
| +1.90 | 0.0706 | 0.0557 |
| +2.15 | 0.0764 | 0.0671 |
| +2.40 | 0.0836 | 0.0813 |
| +2.65 | 0.0924 | 0.0968 |
| +2.90 | 0.101 | 0.112 |
| +3.15 | 0.109 | 0.121 |
| +3.40 | 0.114 | 0.124 |
| +3.65 | 0.116 | 0.122 |
| +3.90 | 0.111 | 0.116 |
| +4.15 | 0.102 | 0.109 |
| +4.40 | 0.0922 | 0.1 |
| +4.65 | 0.0857 | 0.0914 |
| +4.90 | 0.0824 | 0.0833 |
| +5.15 | 0.0799 | 0.0767 |
| +5.40 | 0.0759 | 0.0707 |
| +5.65 | 0.0699 | 0.0648 |
| +5.90 | 0.0634 | 0.0594 |
| +6.15 | 0.0576 | 0.0548 |
| +6.40 | 0.0529 | 0.0506 |
| +6.65 | 0.0492 | 0.0465 |
| +6.90 | 0.0464 | 0.0436 |
| +7.15 | 0.0444 | 0.0428 |
| +7.40 | 0.0433 | 0.0437 |
| +7.65 | 0.0428 | 0.0444 |
| +7.90 | 0.0427 | 0.0436 |
| +8.15 | 0.0432 | 0.043 |
| +8.40 | 0.0449 | 0.0446 |
| +8.65 | 0.0477 | 0.048 |
| +8.90 | 0.051 | 0.0508 |
| +9.15 | 0.0539 | 0.0522 |
| +9.40 | 0.0561 | 0.0531 |
| +9.65 | 0.0569 | 0.0541 |
| +9.90 | 0.0561 | 0.0542 |
| +10.15 | 0.0544 | 0.0534 |
| +10.40 | 0.053 | 0.0531 |
| +10.65 | 0.0526 | 0.0547 |
| +10.90 | 0.0523 | 0.0576 |
| +11.15 | 0.0515 | 0.0598 |
| +11.40 | 0.0501 | 0.0591 |
| +11.65 | 0.0488 | 0.0558 |
| +11.90 | 0.0482 | 0.0522 |
| +12.15 | 0.0482 | 0.0498 |
| +12.40 | 0.0486 | 0.0483 |
| +12.65 | 0.0488 | 0.0471 |
| +12.90 | 0.0486 | 0.0462 |
| +13.15 | 0.0481 | 0.0463 |
| +13.40 | 0.0481 | 0.0472 |
| +13.65 | 0.0485 | 0.048 |
| +13.90 |  | 0.0479 |

#### Rb

The curves' zero, the half height of RbCdCl3's, lies at 276.37 eV on the scale with the file's constant. The cross-sections are in Mb per atom.

| Energy (eV) | Rb3SrCaCdCl9 (F4) | RbCdCl3 | RbSr2Cl5 | Rb4CdCl6 |
| --- | --- | --- | --- | --- |
| -5.85 | 0 | 0 | 0.0000289 | 0.000039 |
| -5.60 | 0.0000315 | 0.0000401 | 0.0000428 | 0.0000506 |
| -5.35 | 0.0000488 | 0.0000545 | 0.0000586 | 0.0000651 |
| -5.10 | 0.0000668 | 0.0000708 | 0.000075 | 0.0000802 |
| -4.85 | 0.0000877 | 0.0000871 | 0.0000937 | 0.0000974 |
| -4.60 | 0.000111 | 0.000106 | 0.000114 | 0.000116 |
| -4.35 | 0.000135 | 0.000129 | 0.000138 | 0.000139 |
| -4.10 | 0.00016 | 0.000156 | 0.000164 | 0.000166 |
| -3.85 | 0.000188 | 0.000191 | 0.000195 | 0.0002 |
| -3.60 | 0.000223 | 0.000237 | 0.000234 | 0.000241 |
| -3.35 | 0.000267 | 0.000302 | 0.000282 | 0.000298 |
| -3.10 | 0.000323 | 0.000403 | 0.000344 | 0.000375 |
| -2.85 | 0.000393 | 0.000574 | 0.000423 | 0.00049 |
| -2.60 | 0.000487 | 0.000846 | 0.000535 | 0.00068 |
| -2.35 | 0.000625 | 0.00124 | 0.000716 | 0.00103 |
| -2.10 | 0.000841 | 0.00173 | 0.00104 | 0.00168 |
| -1.85 | 0.0012 | 0.00218 | 0.00161 | 0.00271 |
| -1.60 | 0.00179 | 0.00243 | 0.0025 | 0.00387 |
| -1.35 | 0.00267 | 0.00252 | 0.00365 | 0.00485 |
| -1.10 | 0.00364 | 0.00272 | 0.00492 | 0.00583 |
| -0.85 | 0.00452 | 0.00337 | 0.00639 | 0.00726 |
| -0.60 | 0.0058 | 0.00489 | 0.00871 | 0.00946 |
| -0.35 | 0.00875 | 0.00828 | 0.0121 | 0.0122 |
| -0.10 | 0.0139 | 0.014 | 0.0156 | 0.0144 |
| +0.15 | 0.0195 | 0.0197 | 0.0182 | 0.0154 |
| +0.40 | 0.0232 | 0.0216 | 0.0195 | 0.0156 |
| +0.65 | 0.0247 | 0.0203 | 0.0198 | 0.0156 |
| +0.90 | 0.0248 | 0.0189 | 0.0197 | 0.0154 |
| +1.15 | 0.0242 | 0.0184 | 0.0194 | 0.0152 |
| +1.40 | 0.0227 | 0.0189 | 0.0189 | 0.0155 |
| +1.65 | 0.0211 | 0.0202 | 0.0188 | 0.0161 |
| +1.90 | 0.0203 | 0.022 | 0.0193 | 0.0172 |
| +2.15 | 0.0209 | 0.0244 | 0.0204 | 0.0187 |
| +2.40 | 0.0226 | 0.0271 | 0.0216 | 0.0209 |
| +2.65 | 0.0245 | 0.0297 | 0.0223 | 0.0231 |
| +2.90 | 0.0258 | 0.0314 | 0.0223 | 0.0249 |
| +3.15 | 0.0263 | 0.0315 | 0.0221 | 0.026 |
| +3.40 | 0.0264 | 0.0299 | 0.0221 | 0.0263 |
| +3.65 | 0.0259 | 0.0272 | 0.0227 | 0.0259 |
| +3.90 | 0.0245 | 0.0239 | 0.0233 | 0.0252 |
| +4.15 | 0.0222 | 0.0204 | 0.0239 | 0.0243 |
| +4.40 | 0.0193 | 0.0172 | 0.0243 | 0.0234 |
| +4.65 | 0.0165 | 0.0146 | 0.024 | 0.0226 |
| +4.90 | 0.0141 | 0.0129 | 0.0224 | 0.0219 |
| +5.15 | 0.0124 | 0.012 | 0.0201 | 0.0209 |
| +5.40 | 0.0115 | 0.0115 | 0.0181 | 0.0197 |
| +5.65 | 0.0113 | 0.0112 | 0.0166 | 0.0181 |
| +5.90 | 0.0113 | 0.0109 | 0.0153 | 0.0163 |
| +6.15 | 0.0113 | 0.0107 | 0.0143 | 0.0146 |
| +6.40 | 0.0109 | 0.0107 | 0.0133 | 0.0134 |
| +6.65 | 0.0103 | 0.011 | 0.0125 | 0.013 |
| +6.90 | 0.00969 | 0.0113 | 0.0118 | 0.0131 |
| +7.15 | 0.00909 | 0.0115 | 0.0114 | 0.0131 |
| +7.40 | 0.00858 | 0.0118 | 0.011 | 0.0128 |
| +7.65 | 0.00822 | 0.0121 | 0.0104 | 0.0124 |
| +7.90 | 0.00798 | 0.0122 | 0.0098 | 0.012 |
| +8.15 | 0.0078 | 0.012 | 0.0092 | 0.0117 |
| +8.40 | 0.00769 | 0.0116 | 0.00879 | 0.0114 |
| +8.65 | 0.00771 | 0.0114 | 0.00865 | 0.0113 |
| +8.90 | 0.00787 | 0.0115 | 0.00872 | 0.0112 |
| +9.15 | 0.00814 | 0.0116 | 0.00887 | 0.0113 |
| +9.40 | 0.00853 | 0.0119 | 0.00905 | 0.0112 |
| +9.65 | 0.00906 | 0.0123 | 0.00925 | 0.011 |
| +9.90 | 0.00977 | 0.0126 | 0.00953 | 0.0105 |
| +10.15 | 0.0108 | 0.0127 | 0.00995 | 0.00987 |
| +10.40 | 0.0124 | 0.0123 | 0.0104 | 0.00934 |
| +10.65 | 0.0146 | 0.0117 | 0.0108 | 0.0088 |
| +10.90 | 0.017 | 0.0111 | 0.0112 | 0.00828 |
| +11.15 | 0.0195 | 0.0107 | 0.0115 | 0.00791 |
| +11.40 | 0.0215 | 0.0109 | 0.0121 | 0.00783 |
| +11.65 | 0.0226 | 0.0113 | 0.0127 | 0.00811 |
| +11.90 | 0.0228 | 0.0119 | 0.0133 | 0.00879 |
| +12.15 | 0.0222 | 0.0128 | 0.0138 | 0.00978 |
| +12.40 | 0.0215 | 0.0138 | 0.0143 | 0.0109 |
| +12.65 | 0.0205 | 0.0148 | 0.0149 | 0.0119 |
| +12.90 | 0.0193 | 0.0157 | 0.0156 | 0.0127 |
| +13.15 | 0.0182 | 0.0166 | 0.0166 | 0.0132 |
| +13.40 | 0.0174 | 0.0174 | 0.0177 | 0.0136 |
| +13.65 | 0.0169 | 0.0179 | 0.0186 | 0.0142 |
| +13.90 | 0.0167 | 0.0181 | 0.0191 | 0.0152 |
| +14.15 | 0.0167 | 0.0181 | 0.0191 | 0.0164 |
| +14.40 | 0.0165 | 0.0179 | 0.0189 | 0.0174 |
| +14.65 | 0.0163 | 0.0175 | 0.0187 | 0.0183 |
| +14.90 | 0.0159 | 0.0172 | 0.0186 | 0.0186 |
| +15.15 | 0.0155 | 0.017 | 0.0185 | 0.0186 |
| +15.40 | 0.0152 | 0.0168 | 0.0186 | 0.0184 |
| +15.65 | 0.0151 | 0.0164 | 0.0187 | 0.0186 |
| +15.90 | 0.0151 | 0.016 | 0.0187 | 0.0193 |
| +16.15 | 0.0152 |  | 0.0184 | 0.0203 |
| +16.40 | 0.0152 |  | 0.0178 |  |
| +16.65 |  |  | 0.017 |  |
| +16.90 |  |  | 0.0163 |  |
| +17.15 |  |  | 0.0158 |  |

#### Sr

The curves' zero, the half height of RbSr2Cl5's, lies at 264.81 eV on the scale with the file's constant. The cross-sections are in Mb per atom.

| Energy (eV) | Rb3SrCaCdCl9 (F4) | RbSr2Cl5 |
| --- | --- | --- |
| -7.70 | 0 | 0 |
| -7.45 | 0 | 0 |
| -7.20 | 0 | 0 |
| -6.95 | 0.0000333 | 0 |
| -6.70 | 0.0000466 | 0 |
| -6.45 | 0.0000634 | 0 |
| -6.20 | 0.0000811 | 0.0000352 |
| -5.95 | 0.000101 | 0.0000481 |
| -5.70 | 0.000124 | 0.000064 |
| -5.45 | 0.000155 | 0.0000848 |
| -5.20 | 0.0002 | 0.000113 |
| -4.95 | 0.000273 | 0.000161 |
| -4.70 | 0.000375 | 0.000257 |
| -4.45 | 0.000513 | 0.00044 |
| -4.20 | 0.000722 | 0.000675 |
| -3.95 | 0.00103 | 0.000814 |
| -3.70 | 0.00137 | 0.000787 |
| -3.45 | 0.00167 | 0.00071 |
| -3.20 | 0.00198 | 0.000675 |
| -2.95 | 0.00239 | 0.000671 |
| -2.70 | 0.00285 | 0.000697 |
| -2.45 | 0.00329 | 0.000801 |
| -2.20 | 0.00376 | 0.00105 |
| -1.95 | 0.00458 | 0.00152 |
| -1.70 | 0.00638 | 0.00234 |
| -1.45 | 0.00938 | 0.00368 |
| -1.20 | 0.0129 | 0.0057 |
| -0.95 | 0.0157 | 0.00835 |
| -0.70 | 0.0172 | 0.0111 |
| -0.45 | 0.0172 | 0.0132 |
| -0.20 | 0.0161 | 0.0146 |
| +0.05 | 0.0149 | 0.0155 |
| +0.30 | 0.014 | 0.0162 |
| +0.55 | 0.0138 | 0.0168 |
| +0.80 | 0.0146 | 0.0177 |
| +1.05 | 0.016 | 0.0193 |
| +1.30 | 0.0178 | 0.0218 |
| +1.55 | 0.0197 | 0.025 |
| +1.80 | 0.0216 | 0.0281 |
| +2.05 | 0.0231 | 0.0302 |
| +2.30 | 0.0242 | 0.0305 |
| +2.55 | 0.0254 | 0.0298 |
| +2.80 | 0.0264 | 0.0293 |
| +3.05 | 0.0265 | 0.0294 |
| +3.30 | 0.0255 | 0.0297 |
| +3.55 | 0.0239 | 0.0292 |
| +3.80 | 0.0224 | 0.0272 |
| +4.05 | 0.0211 | 0.0243 |
| +4.30 | 0.02 | 0.0215 |
| +4.55 | 0.0191 | 0.0192 |
| +4.80 | 0.0182 | 0.0176 |
| +5.05 | 0.0174 | 0.0164 |
| +5.30 | 0.0166 | 0.0153 |
| +5.55 | 0.0158 | 0.0143 |
| +5.80 | 0.015 | 0.0133 |
| +6.05 | 0.0141 | 0.0125 |
| +6.30 | 0.0132 | 0.0121 |
| +6.55 | 0.0125 | 0.012 |
| +6.80 | 0.0122 | 0.012 |
| +7.05 | 0.0123 | 0.012 |
| +7.30 | 0.0129 | 0.0119 |
| +7.55 | 0.0138 | 0.0115 |
| +7.80 | 0.0151 | 0.0111 |
| +8.05 | 0.0161 | 0.0108 |
| +8.30 | 0.0165 | 0.0106 |
| +8.55 | 0.0161 | 0.0105 |
| +8.80 | 0.0154 | 0.0105 |
| +9.05 | 0.0144 | 0.0104 |
| +9.30 | 0.0132 | 0.0101 |
| +9.55 | 0.0123 | 0.00981 |
| +9.80 | 0.0116 | 0.00961 |
| +10.05 | 0.0111 | 0.00954 |
| +10.30 | 0.0106 | 0.00964 |
| +10.55 | 0.0101 | 0.00987 |
| +10.80 | 0.00974 | 0.0102 |
| +11.05 | 0.00964 | 0.0105 |
| +11.30 | 0.00973 | 0.0109 |
| +11.55 | 0.00993 | 0.0113 |
| +11.80 | 0.0102 | 0.0115 |
| +12.05 | 0.0105 | 0.0116 |
| +12.30 | 0.0108 | 0.0118 |
| +12.55 | 0.0112 | 0.0121 |
| +12.80 | 0.0116 | 0.0126 |
| +13.05 | 0.012 | 0.0129 |
| +13.30 | 0.0121 | 0.0131 |
| +13.55 | 0.0122 | 0.0132 |
| +13.80 | 0.0123 | 0.0134 |
| +14.05 | 0.0125 | 0.0136 |
| +14.30 |  | 0.0139 |
| +14.55 |  | 0.0141 |
| +14.80 |  | 0.0141 |

#### Cd

The curves' zero, the half height of RbCdCl3's, lies at 307.10 eV on the scale with the file's constant. The cross-sections are in Mb per atom.

| Energy (eV) | Rb3SrCaCdCl9 (F4) | RbCdCl3 | Rb4CdCl6 |
| --- | --- | --- | --- |
| -6.50 | 0 | 0 | 0 |
| -6.25 | 0 | 0 | 0 |
| -6.00 | 0 | 0 | 0 |
| -5.75 | 0 | 0 | 0 |
| -5.50 | 0 | 0.0000648 | 0 |
| -5.25 | 0.000101 | 0.0000789 | 0.000123 |
| -5.00 | 0.00015 | 0.000163 | 0.000169 |
| -4.75 | 0.000191 | 0.000212 | 0.000204 |
| -4.50 | 0.000231 | 0.000253 | 0.000237 |
| -4.25 | 0.000274 | 0.000298 | 0.000272 |
| -4.00 | 0.000324 | 0.000364 | 0.000311 |
| -3.75 | 0.000386 | 0.000473 | 0.000356 |
| -3.50 | 0.000456 | 0.000614 | 0.000408 |
| -3.25 | 0.000529 | 0.000719 | 0.000471 |
| -3.00 | 0.000607 | 0.000748 | 0.000547 |
| -2.75 | 0.00071 | 0.000763 | 0.000641 |
| -2.50 | 0.000859 | 0.000828 | 0.000755 |
| -2.25 | 0.00109 | 0.00096 | 0.000899 |
| -2.00 | 0.00148 | 0.00116 | 0.00109 |
| -1.75 | 0.0022 | 0.00146 | 0.00134 |
| -1.50 | 0.00347 | 0.00191 | 0.00171 |
| -1.25 | 0.0053 | 0.00262 | 0.00227 |
| -1.00 | 0.00731 | 0.0038 | 0.00317 |
| -0.75 | 0.0089 | 0.00606 | 0.00473 |
| -0.50 | 0.0105 | 0.0108 | 0.0078 |
| -0.25 | 0.0147 | 0.0199 | 0.0149 |
| +0.00 | 0.0243 | 0.0321 | 0.0305 |
| +0.25 | 0.0391 | 0.0428 | 0.0541 |
| +0.50 | 0.0521 | 0.0518 | 0.0714 |
| +0.75 | 0.0558 | 0.0601 | 0.0678 |
| +1.00 | 0.0497 | 0.059 | 0.0503 |
| +1.25 | 0.0403 | 0.045 | 0.0347 |
| +1.50 | 0.0322 | 0.0297 | 0.0259 |
| +1.75 | 0.0267 | 0.0218 | 0.0214 |
| +2.00 | 0.0232 | 0.02 | 0.0189 |
| +2.25 | 0.0215 | 0.0208 | 0.0178 |
| +2.50 | 0.0212 | 0.022 | 0.0176 |
| +2.75 | 0.0214 | 0.0224 | 0.0178 |
| +3.00 | 0.0213 | 0.0218 | 0.0174 |
| +3.25 | 0.0205 | 0.0203 | 0.0161 |
| +3.50 | 0.0191 | 0.0184 | 0.0146 |
| +3.75 | 0.0175 | 0.0164 | 0.0135 |
| +4.00 | 0.0159 | 0.0144 | 0.013 |
| +4.25 | 0.0144 | 0.0124 | 0.0128 |
| +4.50 | 0.013 | 0.0106 | 0.0124 |
| +4.75 | 0.0119 | 0.00918 | 0.0119 |
| +5.00 | 0.0108 | 0.00805 | 0.0115 |
| +5.25 | 0.00974 | 0.00713 | 0.0112 |
| +5.50 | 0.00889 | 0.00637 | 0.011 |
| +5.75 | 0.00826 | 0.0058 | 0.0104 |
| +6.00 | 0.0078 | 0.00547 | 0.00964 |
| +6.25 | 0.00747 | 0.00535 | 0.00903 |
| +6.50 | 0.00726 | 0.0054 | 0.00884 |
| +6.75 | 0.00713 | 0.00557 | 0.00887 |
| +7.00 | 0.00705 | 0.00584 | 0.0087 |
| +7.25 | 0.00699 | 0.00636 | 0.00834 |
| +7.50 | 0.00694 | 0.00706 | 0.0082 |
| +7.75 | 0.0069 | 0.00796 | 0.00835 |
| +8.00 | 0.00689 | 0.00895 | 0.00845 |
| +8.25 | 0.00692 | 0.00973 | 0.00841 |
| +8.50 | 0.00703 | 0.0103 | 0.00848 |
| +8.75 | 0.00723 | 0.0108 | 0.00884 |
| +9.00 | 0.00753 | 0.0112 | 0.00943 |
| +9.25 | 0.00797 | 0.011 | 0.01 |
| +9.50 | 0.00861 | 0.0103 | 0.0103 |
| +9.75 | 0.00945 | 0.00929 | 0.0101 |
| +10.00 | 0.0103 | 0.00843 | 0.00964 |
| +10.25 | 0.0108 | 0.00802 | 0.00913 |
| +10.50 | 0.0109 | 0.0081 | 0.00871 |
| +10.75 | 0.0108 | 0.00846 | 0.00829 |
| +11.00 | 0.0104 | 0.0089 | 0.00775 |
| +11.25 | 0.0101 | 0.00932 | 0.00717 |
| +11.50 | 0.00991 | 0.00958 | 0.0068 |
| +11.75 | 0.0098 | 0.00962 | 0.00673 |
| +12.00 | 0.00984 | 0.00954 | 0.00683 |
| +12.25 | 0.01 | 0.00954 | 0.00688 |
| +12.50 | 0.0101 | 0.00972 | 0.00681 |
| +12.75 | 0.0101 | 0.00995 | 0.0067 |
| +13.00 | 0.0101 | 0.0102 | 0.00676 |
| +13.25 | 0.00998 | 0.0104 | 0.00725 |
| +13.50 | 0.00992 | 0.0106 | 0.00806 |
| +13.75 | 0.00986 | 0.0108 | 0.00879 |
| +14.00 | 0.00985 | 0.0109 | 0.00922 |
| +14.25 | 0.00988 | 0.0109 | 0.00946 |
| +14.50 | 0.00991 | 0.0105 | 0.00969 |
| +14.75 | 0.00987 | 0.00982 | 0.0101 |
| +15.00 | 0.00972 | 0.00932 | 0.0107 |
| +15.25 | 0.00949 | 0.00918 | 0.0112 |
| +15.50 |  | 0.00916 | 0.0111 |

| Element | Phase | Fitted shift (eV) | The fit's uncertainty (eV) | Difference of image energies (eV) |
| --- | --- | --- | --- | --- |
| Cl | Rb3SrCaCdCl9 (F4) | +0.02 | 0.18 | 0.14 |
| Ca | Rb3SrCaCdCl9 (F4) | -0.03 | 0.11 | 0.14 |
| Cd | Rb3SrCaCdCl9 (F4) | +0.03 | 0.07 | 0.04 |

| Element | Phase | Reference | Up to five most prominent maxima, in eV (height in Mb) | Misfit to the reference (%) | Shift that aligns them (eV) |
| --- | --- | --- | --- | --- | --- |
| Cl | Rb3SrCaCdCl9 (F4) | RbCaCl3 | -1.8 (0.028), +0.3 (0.126), +2.3 (0.169), +14.7 (0.149) | 13.2 | +0.02 ± 0.18 |
| Cl | RbCaCl3 | RbCaCl3 | +0.2 (0.113), +1.9 (0.2), +14.4 (0.127) | the reference |  |
| Cl | RbCdCl3 | RbCaCl3 | -1.6 (0.0982), +2.6 (0.191), +15.1 (0.137) | 28.9 | shapes differ |
| Cl | RbSr2Cl5 | RbCaCl3 | +1.5 (0.197), +15.9 (0.13) | 16.1 | shapes differ |
| Cl | Rb4CdCl6 | RbCaCl3 | -2.0 (0.0568), +2.0 (0.167), +15.6 (0.126) | 16.1 | shapes differ |
| Ca | Rb3SrCaCdCl9 (F4) | RbCaCl3 | +0.4 (0.0693), +3.6 (0.116), +9.6 (0.0569) | 8.5 | -0.03 ± 0.14 |
| Ca | RbCaCl3 | RbCaCl3 | +0.4 (0.0777), +3.4 (0.124), +11.2 (0.0599) | the reference |  |
| Rb | Rb3SrCaCdCl9 (F4) | RbCdCl3 | +0.8 (0.0249), +3.3 (0.0264), +11.8 (0.0228) | 24.2 | shapes differ |
| Rb | RbCdCl3 | RbCdCl3 | +0.4 (0.0216), +3.1 (0.0317), +10.0 (0.0127), +14.0 (0.0181) | the reference |  |
| Rb | RbSr2Cl5 | RbCdCl3 | +0.7 (0.0198), +4.4 (0.0244), +14.0 (0.0192) | 24.5 | shapes differ |
| Rb | Rb4CdCl6 | RbCdCl3 | +3.4 (0.0263) | 23.5 | shapes differ |
| Sr | Rb3SrCaCdCl9 (F4) | RbSr2Cl5 | -0.6 (0.0174), +2.9 (0.0266), +8.3 (0.0165) | 21.7 | shapes differ |
| Sr | RbSr2Cl5 | RbSr2Cl5 | +2.2 (0.0306) | the reference |  |
| Cd | Rb3SrCaCdCl9 (F4) | RbCdCl3 | +0.7 (0.0559) | 13.7 | +0.03 ± 0.07 |
| Cd | RbCdCl3 | RbCdCl3 | +0.8 (0.0614), +2.7 (0.0224), +9.0 (0.0112) | the reference |  |
| Cd | Rb4CdCl6 | RbCdCl3 | +0.6 (0.0726) | 18.9 | shapes differ |

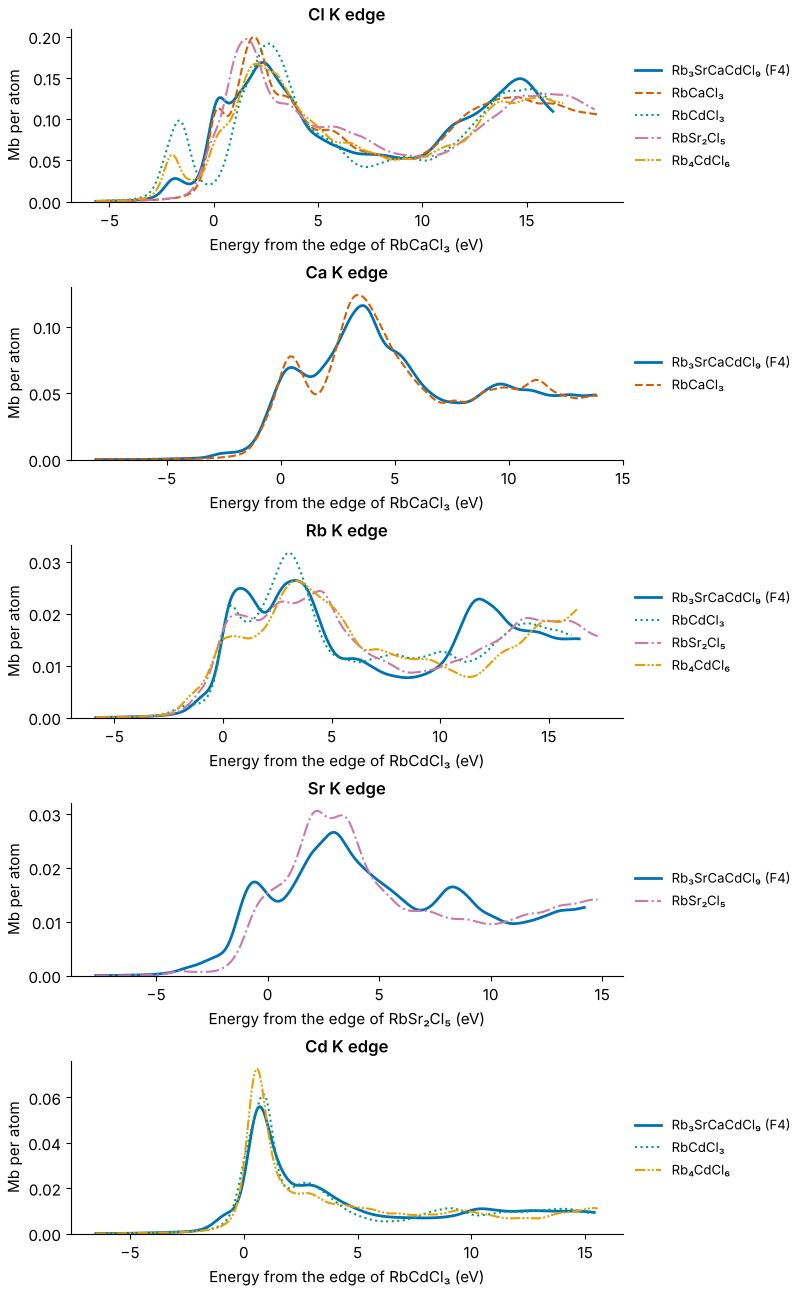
The K edges of a powder of Rb3SrCaCdCl9 (F4) and of its competing phases, with a whole core hole, in r²SCAN. Lines are broadened by a Gaussian of 0.7 eV and a Lorentzian of 0.4 eV. The hole's lifetime isn't included, and would blur a heavy element's edge much more.

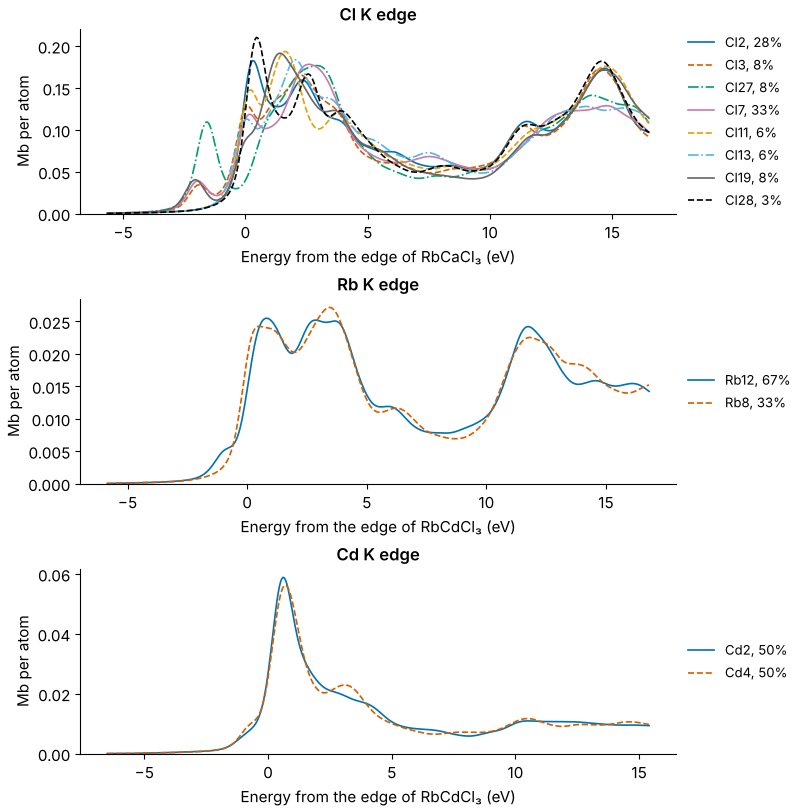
The K edges of single sites of Rb3SrCaCdCl9 (F4-294), each with the share of the element's atoms that it stands for.

### Wall times

Each is the whole time from the start to the converged result. Like runs can differ several times over from one machine to another.

```
VASP, r²SCAN, ground state, a hole in Cl2's 1s and its K edge, Rb3SrCaCdCl9 (F4-294), 60 atoms, 450 eV, 2×2×1 k-points, then 1260 bands on 3×3×2: 17.2 min on 60 virtual CPU cores (Intel(R) Xeon(R) Processor)
VASP, r²SCAN, ground state, a hole in Cl3's 1s and its K edge, Rb3SrCaCdCl9 (F4-294), 60 atoms, 450 eV, 2×2×1 k-points, then 1260 bands on 3×3×2: 21.1 min on 60 virtual CPU cores (AMD EPYC)
VASP, r²SCAN, ground state, a hole in Cl7's 1s and its K edge, Rb3SrCaCdCl9 (F4-294), 60 atoms, 450 eV, 2×2×1 k-points, then 1260 bands on 3×3×2: 14.0 min on 60 virtual CPU cores (AMD EPYC)
VASP, r²SCAN, ground state, a hole in Cl11's 1s and its K edge, Rb3SrCaCdCl9 (F4-294), 60 atoms, 450 eV, 2×2×1 k-points, then 1260 bands on 3×3×2: 19.1 min on 60 virtual CPU cores (Intel(R) Xeon(R) Processor)
VASP, r²SCAN, ground state, a hole in Cl13's 1s and its K edge, Rb3SrCaCdCl9 (F4-294), 60 atoms, 450 eV, 2×2×1 k-points, then 1260 bands on 3×3×2: 29.0 min on 60 virtual CPU cores (Intel(R) Xeon(R) Processor)
VASP, r²SCAN, ground state, a hole in Cl19's 1s and its K edge, Rb3SrCaCdCl9 (F4-294), 60 atoms, 450 eV, 2×2×1 k-points, then 1260 bands on 3×3×2: 27.4 min on 60 virtual CPU cores (Intel(R) Xeon(R) Processor)
VASP, r²SCAN, ground state, a hole in Cl27's 1s and its K edge, Rb3SrCaCdCl9 (F4-294), 60 atoms, 450 eV, 2×2×1 k-points, then 1260 bands on 3×3×2: 30.4 min on 60 virtual CPU cores (AMD EPYC)
VASP, r²SCAN, ground state, a hole in Cl28's 1s and its K edge, Rb3SrCaCdCl9 (F4-294), 60 atoms, 450 eV, 2×2×1 k-points, then 1260 bands on 3×3×2: 28.1 min on 60 virtual CPU cores (AMD EPYC)
VASP, r²SCAN, ground state, a hole in Ca1's 1s and its K edge, Rb3SrCaCdCl9 (F4-294), 60 atoms, 450 eV, 2×2×1 k-points, then 1260 bands on 3×3×2: 18.9 min on 60 virtual CPU cores (Intel(R) Xeon(R) Processor)
VASP, r²SCAN, ground state, a hole in Rb8's 1s and its K edge, Rb3SrCaCdCl9 (F4-294), 60 atoms, 450 eV, 2×2×1 k-points, then 1260 bands on 3×3×2: 22.6 min on 60 virtual CPU cores (Intel(R) Xeon(R) Processor)
VASP, r²SCAN, ground state, a hole in Rb12's 1s and its K edge, Rb3SrCaCdCl9 (F4-294), 60 atoms, 450 eV, 2×2×1 k-points, then 1260 bands on 3×3×2: 49.1 min on 60 virtual CPU cores (Intel(R) Xeon(R) Processor)
VASP, r²SCAN, ground state, a hole in Sr2's 1s and its K edge, Rb3SrCaCdCl9 (F4-294), 60 atoms, 450 eV, 2×2×1 k-points, then 1260 bands on 3×3×2: 24.2 min on 60 virtual CPU cores (Intel(R) Xeon(R) Processor)
VASP, r²SCAN, ground state, a hole in Cd2's 1s and its K edge, Rb3SrCaCdCl9 (F4-294), 60 atoms, 450 eV, 2×2×1 k-points, then 1260 bands on 3×3×2: 16.6 min on 60 virtual CPU cores (Intel(R) Xeon(R) Processor)
VASP, r²SCAN, ground state, a hole in Cd4's 1s and its K edge, Rb3SrCaCdCl9 (F4-294), 60 atoms, 450 eV, 2×2×1 k-points, then 1260 bands on 3×3×2: 22.7 min on 60 virtual CPU cores (Intel(R) Xeon(R) Processor)
VASP, r²SCAN, ground state, a hole in Cl1's 1s and its K edge, Rb3SrCaCdCl9 (F4-1518), 60 atoms, 450 eV, 2×2×1 k-points, then 1260 bands on 3×3×2: 26.0 min on 60 virtual CPU cores (AMD EPYC)
VASP, r²SCAN, ground state, a hole in Cl3's 1s and its K edge, Rb3SrCaCdCl9 (F4-1518), 60 atoms, 450 eV, 2×2×1 k-points, then 1260 bands on 3×3×2: 30.5 min on 60 virtual CPU cores (AMD EPYC)
VASP, r²SCAN, ground state, a hole in Cl8's 1s and its K edge, Rb3SrCaCdCl9 (F4-1518), 60 atoms, 450 eV, 2×2×1 k-points, then 1260 bands on 3×3×2: 30.4 min on 60 virtual CPU cores (AMD EPYC)
VASP, r²SCAN, ground state, a hole in Cl9's 1s and its K edge, Rb3SrCaCdCl9 (F4-1518), 60 atoms, 450 eV, 2×2×1 k-points, then 1260 bands on 3×3×2: 23.7 min on 60 virtual CPU cores (AMD EPYC)
VASP, r²SCAN, ground state, a hole in Cl12's 1s and its K edge, Rb3SrCaCdCl9 (F4-1518), 60 atoms, 450 eV, 2×2×1 k-points, then 1260 bands on 3×3×2: 30.4 min on 60 virtual CPU cores (AMD EPYC)
VASP, r²SCAN, ground state, a hole in Cl18's 1s and its K edge, Rb3SrCaCdCl9 (F4-1518), 60 atoms, 450 eV, 2×2×1 k-points, then 1260 bands on 3×3×2: 36.6 min on 60 virtual CPU cores (AMD EPYC)
VASP, r²SCAN, ground state, a hole in Cl24's 1s and its K edge, Rb3SrCaCdCl9 (F4-1518), 60 atoms, 450 eV, 2×2×1 k-points, then 1260 bands on 3×3×2: 23.0 min on 60 virtual CPU cores (Intel(R) Xeon(R) Processor)
VASP, r²SCAN, ground state, a hole in Cl32's 1s and its K edge, Rb3SrCaCdCl9 (F4-1518), 60 atoms, 450 eV, 2×2×1 k-points, then 1260 bands on 3×3×2: 28.4 min on 60 virtual CPU cores (Intel(R) Xeon(R) Processor)
VASP, r²SCAN, ground state, a hole in Ca1's 1s and its K edge, Rb3SrCaCdCl9 (F4-1518), 60 atoms, 450 eV, 2×2×1 k-points, then 1260 bands on 3×3×2: 27.1 min on 60 virtual CPU cores (Intel(R) Xeon(R) Processor)
VASP, r²SCAN, ground state, a hole in Ca2's 1s and its K edge, Rb3SrCaCdCl9 (F4-1518), 60 atoms, 450 eV, 2×2×1 k-points, then 1260 bands on 3×3×2: 15.5 min on 60 virtual CPU cores (Intel(R) Xeon(R) Processor)
VASP, r²SCAN, ground state, a hole in Ca3's 1s and its K edge, Rb3SrCaCdCl9 (F4-1518), 60 atoms, 450 eV, 2×2×1 k-points, then 1260 bands on 3×3×2: 15.6 min on 60 virtual CPU cores (Intel(R) Xeon(R) Processor)
VASP, r²SCAN, ground state, a hole in Rb1's 1s and its K edge, Rb3SrCaCdCl9 (F4-1518), 60 atoms, 450 eV, 2×2×1 k-points, then 1260 bands on 3×3×2: 26.6 min on 60 virtual CPU cores (AMD EPYC)
VASP, r²SCAN, ground state, a hole in Rb4's 1s and its K edge, Rb3SrCaCdCl9 (F4-1518), 60 atoms, 450 eV, 2×2×1 k-points, then 1260 bands on 3×3×2: 60.5 min on 60 virtual CPU cores (AMD EPYC)
VASP, r²SCAN, ground state, a hole in Rb6's 1s and its K edge, Rb3SrCaCdCl9 (F4-1518), 60 atoms, 450 eV, 2×2×1 k-points, then 1260 bands on 3×3×2: 46.7 min on 60 virtual CPU cores (AMD EPYC)
VASP, r²SCAN, ground state, a hole in Rb7's 1s and its K edge, Rb3SrCaCdCl9 (F4-1518), 60 atoms, 450 eV, 2×2×1 k-points, then 1260 bands on 3×3×2: 49.6 min on 60 virtual CPU cores (AMD EPYC)
VASP, r²SCAN, ground state, a hole in Rb8's 1s and its K edge, Rb3SrCaCdCl9 (F4-1518), 60 atoms, 450 eV, 2×2×1 k-points, then 1260 bands on 3×3×2: 23.7 min on 60 virtual CPU cores (Intel(R) Xeon(R) Processor)
VASP, r²SCAN, ground state, a hole in Rb9's 1s and its K edge, Rb3SrCaCdCl9 (F4-1518), 60 atoms, 450 eV, 2×2×1 k-points, then 1260 bands on 3×3×2: 71.5 min on 60 virtual CPU cores (AMD EPYC)
VASP, r²SCAN, ground state, a hole in Rb10's 1s and its K edge, Rb3SrCaCdCl9 (F4-1518), 60 atoms, 450 eV, 2×2×1 k-points, then 1260 bands on 3×3×2: 60.7 min on 60 virtual CPU cores (AMD EPYC)
VASP, r²SCAN, ground state, a hole in Rb12's 1s and its K edge, Rb3SrCaCdCl9 (F4-1518), 60 atoms, 450 eV, 2×2×1 k-points, then 1260 bands on 3×3×2: 82.0 min on 60 virtual CPU cores (AMD EPYC)
VASP, r²SCAN, ground state, a hole in Sr2's 1s and its K edge, Rb3SrCaCdCl9 (F4-1518), 60 atoms, 450 eV, 2×2×1 k-points, then 1260 bands on 3×3×2: 43.1 min on 60 virtual CPU cores (Intel(R) Xeon(R) Processor)
VASP, r²SCAN, ground state, a hole in Sr4's 1s and its K edge, Rb3SrCaCdCl9 (F4-1518), 60 atoms, 450 eV, 2×2×1 k-points, then 1260 bands on 3×3×2: 19.1 min on 60 virtual CPU cores (Intel(R) Xeon(R) Processor)
VASP, r²SCAN, ground state, a hole in Cd2's 1s and its K edge, Rb3SrCaCdCl9 (F4-1518), 60 atoms, 450 eV, 2×2×1 k-points, then 1260 bands on 3×3×2: 25.5 min on 60 virtual CPU cores (AMD EPYC)
VASP, r²SCAN, ground state, a hole in Cd3's 1s and its K edge, Rb3SrCaCdCl9 (F4-1518), 60 atoms, 450 eV, 2×2×1 k-points, then 1260 bands on 3×3×2: 32.7 min on 60 virtual CPU cores (Intel(R) Xeon(R) Processor)
VASP, r²SCAN, ground state, a hole in Cl1's 1s and its K edge, RbCaCl3, 40 atoms, 450 eV, 2×2×2 k-points, then 816 bands on 3×3×3: 24.9 min on 16 virtual CPU cores (AMD EPYC)
VASP, r²SCAN, ground state, a hole in Cl2's 1s and its K edge, RbCaCl3, 40 atoms, 450 eV, 2×2×2 k-points, then 816 bands on 3×3×3: 17.0 min on 16 virtual CPU cores (AMD EPYC)
VASP, r²SCAN, ground state, a hole in Ca1's 1s and its K edge, RbCaCl3, 40 atoms, 450 eV, 2×2×2 k-points, then 816 bands on 3×3×3: 25.0 min on 16 virtual CPU cores (AMD EPYC)
VASP, r²SCAN, ground state, a hole in Cl1's 1s and its K edge, RbCdCl3, 60 atoms, 450 eV, 2×2×1 k-points, then 1140 bands on 3×3×2: 19.9 min on 60 virtual CPU cores (AMD EPYC)
VASP, r²SCAN, ground state, a hole in Cl2's 1s and its K edge, RbCdCl3, 60 atoms, 450 eV, 2×2×1 k-points, then 1140 bands on 3×3×2: 22.6 min on 60 virtual CPU cores (AMD EPYC)
VASP, r²SCAN, ground state, a hole in Cl3's 1s and its K edge, RbCdCl3, 60 atoms, 450 eV, 2×2×1 k-points, then 1140 bands on 3×3×2: 21.8 min on 60 virtual CPU cores (AMD EPYC)
VASP, r²SCAN, ground state, a hole in Rb1's 1s and its K edge, RbCdCl3, 60 atoms, 450 eV, 2×2×1 k-points, then 1140 bands on 3×3×2: 20.0 min on 60 virtual CPU cores (Intel(R) Xeon(R) Processor)
VASP, r²SCAN, ground state, a hole in Cd1's 1s and its K edge, RbCdCl3, 60 atoms, 450 eV, 2×2×1 k-points, then 1140 bands on 3×3×2: 22.4 min on 60 virtual CPU cores (AMD EPYC)
VASP, r²SCAN, ground state, a hole in Cl1's 1s and its K edge, RbSr2Cl5, 64 atoms, 450 eV, 2×2×2 k-points, then 1260 bands on 3×3×2: 23.0 min on 60 virtual CPU cores (Intel(R) Xeon(R) Processor)
VASP, r²SCAN, ground state, a hole in Cl3's 1s and its K edge, RbSr2Cl5, 64 atoms, 450 eV, 2×2×2 k-points, then 1260 bands on 3×3×2: 35.5 min on 60 virtual CPU cores (AMD EPYC)
VASP, r²SCAN, ground state, a hole in Cl5's 1s and its K edge, RbSr2Cl5, 64 atoms, 450 eV, 2×2×2 k-points, then 1260 bands on 3×3×2: 29.1 min on 60 virtual CPU cores (Intel(R) Xeon(R) Processor)
VASP, r²SCAN, ground state, a hole in Rb1's 1s and its K edge, RbSr2Cl5, 64 atoms, 450 eV, 2×2×2 k-points, then 1260 bands on 3×3×2: 46.8 min on 60 virtual CPU cores (AMD EPYC)
VASP, r²SCAN, ground state, a hole in Sr1's 1s and its K edge, RbSr2Cl5, 64 atoms, 450 eV, 2×2×2 k-points, then 1260 bands on 3×3×2: 44.9 min on 60 virtual CPU cores (Intel(R) Xeon(R) Processor)
VASP, r²SCAN, ground state, a hole in Sr2's 1s and its K edge, RbSr2Cl5, 64 atoms, 450 eV, 2×2×2 k-points, then 1260 bands on 3×3×2: 52.0 min on 60 virtual CPU cores (AMD EPYC)
VASP, r²SCAN, ground state, a hole in Cl1's 1s and its K edge, Rb4CdCl6, 44 atoms, 450 eV, 2×2×2 k-points, then 960 bands on 3×3×3: 24.2 min on 60 virtual CPU cores (AMD EPYC)
VASP, r²SCAN, ground state, a hole in Rb1's 1s and its K edge, Rb4CdCl6, 44 atoms, 450 eV, 2×2×2 k-points, then 960 bands on 3×3×3: 14.7 min on 60 virtual CPU cores (AMD EPYC)
VASP, r²SCAN, ground state, a hole in Rb2's 1s and its K edge, Rb4CdCl6, 44 atoms, 450 eV, 2×2×2 k-points, then 960 bands on 3×3×3: 21.8 min on 60 virtual CPU cores (Intel(R) Xeon(R) Processor)
VASP, r²SCAN, ground state, a hole in Cd1's 1s and its K edge, Rb4CdCl6, 44 atoms, 450 eV, 2×2×2 k-points, then 960 bands on 3×3×3: 12.4 min on 60 virtual CPU cores (Intel(R) Xeon(R) Processor)
```

## Surface energies, cleavage and equilibrium shape of Rb₃SrCaCdCl₉, polymorph F4

### Set-up

The slabs are cut from F4-294, the ordering of polymorph F4 that stands for the most weight at 300 K, 46%. Miller indices refer to the conventional P1 cell with a = 10.451, b = 12.120 and c = 16.546 Å, α = 82.1°, β = 71.6° and γ = 64.5°.

A face's energy γ is what it costs to make a unit of its area, found from a slab with two faces: γ = (E_slab − N e_crystal)/2A, where the slab has N atoms and A is the area of one side. It sets which faces a crystal shows, where it cleaves, and how much small particles or thin films pay for their surface.

The many faces and cuts are ranked first in PET-MAD, an open machine-learned potential trained on r²SCAN, with the D3 dispersion correction added. The faces tried are the lattice's densest planes and those whose planes of atoms lie furthest apart. Each is cut between every two planes of atoms, through a plane whose atoms can be shared between the two sides, and along the path that breaks the weakest bonds, which needn't be flat. Every slab has the crystal's own composition. The lowest cuts are relaxed with their middle held, first in their own symmetry and then after a random shake of 0.1 Å.

### The ranking in PET-MAD

| Face | Spacing of lattice planes (Å) | Widest empty space between planes of atoms (Å) | Faces of its kind, with their opposites |
| --- | --- | --- | --- |
| (001) | 15.70 | 1.84 | 2 |
| (010) | 10.94 | 2.57 | 2 |
| (100) | 9.04 | 0.45 | 2 |
| (101) | 9.03 | 0.51 | 2 |
| (111) | 9.03 | 0.47 | 2 |
| (110) | 9.03 | 0.45 | 2 |
| (011) | 8.98 | 0.39 | 2 |
| (0 1 −1) | 8.97 | 0.40 | 2 |
| (1 0 −1) | 7.01 | 0.41 | 2 |
| (112) | 7.01 | 0.36 | 2 |
| (211) | 5.22 | 1.72 | 2 |
| (231) | 3.78 | 1.19 | 2 |
| (0 2 −3) | 3.78 | 1.19 | 2 |

For the cuts that were relaxed the program returned the following, with energies in J/m². Each relaxation has at most 90 steps, and a shake is kept only if it gains over 0.02 J/m² and 4%. A result is rejected if an atom moves over 3 Å, atoms come too close, the slab swells by 2.4 Å or its surface energy falls below −0.03 J/m², which may also drop a real reconstruction. Broken bonds are counted for one surface cell, whose area is given. A bond's cutoff is put in the widest gap among that pair's distances in the crystal, between 1.15 and 1.4 times the shortest, which gives 3.29 Å for Cd–Cl, 3.39 Å for Ca–Cl, 3.57 Å for Sr–Cl and 4.02 Å for Rb–Cl.

| Face | Atoms | Area (Å²) | Like sides | Broken bonds | Largest move (Å) | As cut | Relaxed | Shaken |
| --- | --- | --- | --- | --- | --- | --- | --- | --- |
| (001) | 60 | 114.3 | no | 12 Rb–Cl, 2 Sr–Cl, 2 Cd–Cl | 0.65 | 0.360 | 0.294 | 0.294 |
| (001) | 60 | 114.3 | no | 2 Cd–Cl, 2 Sr–Cl, 12 Rb–Cl | 0.67 | 0.362 | 0.295 | 0.295 |
| (001) | 60 | 114.3 | no | 11 Rb–Cl, 1 Sr–Cl, 2 Ca–Cl, 1 Cd–Cl | 0.67 | 0.369 | 0.311 | 0.311 |
| (001) | 60 | 114.3 | no | 1 Sr–Cl, 11 Rb–Cl, 2 Ca–Cl, 1 Cd–Cl | 0.62 | 0.369 | 0.313 | 0.313 |
| (211) | 120 | 343.5 | no | 34 Rb–Cl, 4 Sr–Cl, 4 Cd–Cl, 4 Ca–Cl | 0.64 | 0.371 | 0.322 | 0.322 |
| (211) | 120 | 343.5 | no | 38 Rb–Cl, 4 Sr–Cl, 4 Cd–Cl, 4 Ca–Cl | 0.71 | 0.373 | 0.323 | 0.323 |
| (010) | 60 | 164.1 | no | 13 Rb–Cl, 3 Cd–Cl, 2 Sr–Cl, 1 Ca–Cl | 0.26 | 0.348 | 0.327 | 0.327 |
| (010) | 60 | 164.1 | no | 12 Rb–Cl, 1 Ca–Cl, 2 Sr–Cl, 3 Cd–Cl | 0.24 | 0.348 | 0.327 | 0.327 |
| (010) | 60 | 164.1 | no | 3 Ca–Cl, 13 Rb–Cl, 2 Sr–Cl, 1 Cd–Cl | 0.23 | 0.346 | 0.328 | 0.328 |
| (010) | 60 | 164.1 | no | 12 Rb–Cl, 2 Sr–Cl, 3 Ca–Cl, 1 Cd–Cl | 0.23 | 0.348 | 0.330 | 0.330 |
| (211) | 120 | 343.5 | no | 38 Rb–Cl, 4 Ca–Cl, 8 Sr–Cl | 0.90 | 0.451 | 0.344 | 0.343 |
| (010) | 60 | 164.1 | no | 20 Rb–Cl, 4 Sr–Cl, 2 Ca–Cl | 0.68 | 0.518 | 0.407 | 0.407 |
| (001) | 60 | 114.3 | no | 16 Rb–Cl, 1 Ca–Cl, 3 Sr–Cl | 0.97 | 0.584 | 0.416 | 0.416 |
| (111) | 120 | 397.5 | no | 40 Rb–Cl, 14 Cd–Cl, 6 Sr–Cl, 2 Ca–Cl | 2.72 | 0.613 | 0.422 | 0.422 |
| (010) | 60 | 164.1 | no | 17 Rb–Cl, 3 Sr–Cl, 3 Ca–Cl | 0.92 | 0.536 | 0.425 | 0.425 |
| (110) | 60 | 198.8 | no | 19 Rb–Cl, 5 Cd–Cl, 3 Ca–Cl, 3 Sr–Cl | 2.47 | 0.591 | 0.430 | 0.430 |
| (100) | 120 | 397.3 | no | 44 Rb–Cl, 2 Sr–Cl, 16 Cd–Cl, 4 Ca–Cl | 2.57 | 0.620 | 0.431 | 0.431 |
| (100) | 60 | 198.6 | no | 22 Rb–Cl, 3 Ca–Cl, 7 Cd–Cl, 1 Sr–Cl | 2.50 | 0.619 | 0.434 (cut to 40 steps, as more were rejected) | rejected |
| (110) | 60 | 198.8 | no | 20 Rb–Cl, 5 Cd–Cl, 2 Ca–Cl, 4 Sr–Cl | 2.43 | 0.606 | 0.436 (cut to 40 steps, as more were rejected) | rejected |
| (011) | 120 | 199.8 | no | 20 Rb–Cl, 1 Sr–Cl, 7 Cd–Cl, 2 Ca–Cl | 1.36 | 0.647 | 0.438 | 0.438 |
| (111) | 60 | 198.8 | no | 1 Ca–Cl, 20 Rb–Cl, 6 Cd–Cl, 4 Sr–Cl | 2.53 | 0.613 | 0.446 | 0.446 |
| (1 0 −1) | 120 | 256.1 | no | 8 Cd–Cl, 17 Rb–Cl, 5 Ca–Cl, 2 Sr–Cl | 1.95 | 0.636 | 0.451 (cut to 40 steps, as more were rejected) | rejected |
| (1 0 −1) | 120 | 256.1 | no | 10 Cd–Cl, 23 Rb–Cl, 1 Sr–Cl, 4 Ca–Cl | 2.72 | 0.692 | 0.452 (cut to 40 steps, as more were rejected) | rejected |
| (0 1 −1) | 120 | 200.1 | no | 20 Rb–Cl, 6 Cd–Cl, 4 Ca–Cl | 0.95 | 0.640 | 0.453 | 0.453 |
| (101) | 60 | 198.7 | no | 5 Cd–Cl, 3 Sr–Cl, 22 Rb–Cl, 3 Ca–Cl | 2.17 | 0.621 | 0.455 | 0.455 |
| (0 1 −1) | 120 | 200.1 | no | 7 Sr–Cl, 20 Rb–Cl, 2 Ca–Cl, 1 Cd–Cl | 1.32 | 0.590 | 0.455 | 0.455 |
| (0 2 −3) | 180 | 475.0 | no | 13 Cd–Cl, 3 Sr–Cl, 46 Rb–Cl, 8 Ca–Cl | 1.24 | 0.643 | 0.456 | 0.456 |
| (112) | 120 | 256.2 | no | 7 Cd–Cl, 17 Rb–Cl, 6 Ca–Cl, 2 Sr–Cl | 2.21 | 0.680 | 0.458 | rejected |
| (111) | 60 | 198.8 | no | 20 Rb–Cl, 5 Sr–Cl, 5 Cd–Cl, 1 Ca–Cl | 2.18 | 0.620 | 0.460 (cut to 40 steps, as more were rejected) | rejected |
| (101) | 120 | 397.4 | no | 7 Ca–Cl, 9 Cd–Cl, 44 Rb–Cl, 6 Sr–Cl | 2.16 | 0.624 | 0.461 (cut to 40 steps, as more were rejected) | rejected |
| (110) | 60 | 198.8 | no | 19 Rb–Cl, 3 Ca–Cl, 5 Sr–Cl, 3 Cd–Cl | 2.75 | 0.613 | 0.465 (cut to 40 steps, as more were rejected) | rejected |
| (110) | 60 | 198.8 | no | 16 Rb–Cl, 5 Ca–Cl, 2 Cd–Cl, 4 Sr–Cl | 1.87 | 0.598 | 0.466 | 0.466 |
| (101) | 60 | 198.7 | no | 4 Cd–Cl, 19 Rb–Cl, 2 Ca–Cl, 5 Sr–Cl | 2.44 | 0.614 | 0.467 | 0.467 |
| (112) | 120 | 256.2 | no | 19 Rb–Cl, 8 Cd–Cl, 1 Sr–Cl, 6 Ca–Cl | 2.35 | 0.689 | 0.472 | 0.471 |
| (011) | 120 | 199.8 | no | 20 Rb–Cl, 3 Ca–Cl, 5 Cd–Cl, 2 Sr–Cl | 1.35 | 0.759 | 0.473 | 0.471 |
| (101) | 120 | 397.4 | no | 8 Sr–Cl, 36 Rb–Cl, 6 Ca–Cl, 8 Cd–Cl | 2.35 | 0.621 | 0.477 (cut to 40 steps, as more were rejected) | rejected |
| (011) | 120 | 199.8 | no | 20 Rb–Cl, 2 Ca–Cl, 8 Sr–Cl | 0.88 | 0.627 | 0.480 | 0.480 |
| (100) | 120 | 397.3 | no | 40 Rb–Cl, 5 Cd–Cl, 9 Sr–Cl, 8 Ca–Cl | 2.34 | 0.623 | 0.483 (cut to 40 steps, as more were rejected) | rejected |
| (100) | 60 | 198.6 | no | 18 Rb–Cl, 4 Ca–Cl, 6 Sr–Cl, 1 Cd–Cl | 2.18 | 0.610 | 0.488 | 0.488 |
| (0 1 −1) | 120 | 200.1 | no | 20 Rb–Cl, 2 Sr–Cl, 3 Ca–Cl, 5 Cd–Cl | 1.44 | 0.765 | 0.488 (cut to 40 steps, as more were rejected) | rejected |
| (001) | 60 | 114.3 | no | 14 Rb–Cl, 1 Cd–Cl, 3 Sr–Cl | 0.69 | 0.666 | 0.494 | 0.494 |
| (111) | 60 | 198.8 | no | 18 Rb–Cl, 6 Sr–Cl, 5 Ca–Cl | 2.06 | 0.613 | 0.496 | 0.496 |
| (0 1 −1) | 120 | 200.1 | no | 7 Sr–Cl, 20 Rb–Cl, 2 Ca–Cl, 1 Cd–Cl | 1.07 | 0.668 | 0.503 | 0.503 |
| (112) | 120 | 256.2 | no | 11 Sr–Cl, 3 Ca–Cl, 24 Rb–Cl, 1 Cd–Cl | 2.03 | 0.752 | 0.505 (cut to 40 steps, as more were rejected) | rejected |
| (231) | 180 | 475.2 | no | 48 Rb–Cl, 15 Cd–Cl, 1 Sr–Cl, 8 Ca–Cl | 2.41 | 0.771 | 0.513 (cut to 40 steps, as more were rejected) | rejected |
| (231) | 180 | 475.2 | no | 46 Rb–Cl, 15 Sr–Cl, 1 Cd–Cl, 8 Ca–Cl | 2.59 | 0.836 | 0.517 (cut to 40 steps, as more were rejected) | rejected |
| (231) | 180 | 475.2 | no | 46 Rb–Cl, 8 Ca–Cl, 15 Sr–Cl, 1 Cd–Cl | 1.55 | 0.725 | 0.526 (cut to 40 steps, as more were rejected) | rejected |
| (100) | 60 | 198.6 | no | 17 Rb–Cl, 3 Ca–Cl, 8 Sr–Cl | 2.15 | 0.667 | 0.534 (cut to 40 steps, as more were rejected) | rejected |
| (112) | 120 | 256.2 | no | 3 Ca–Cl, 24 Rb–Cl, 1 Cd–Cl, 11 Sr–Cl | 1.94 | 0.767 | 0.538 | 0.538 |
| (111) | 60 | 198.8 | no | 8 Sr–Cl, 17 Rb–Cl, 3 Ca–Cl | 2.30 | 0.674 | 0.548 (cut to 40 steps, as more were rejected) | rejected |
| (100) | 60 | 198.6 | no | 9 Sr–Cl, 19 Rb–Cl, 2 Ca–Cl | 1.74 | 0.695 | 0.560 (cut to 40 steps, as more were rejected) | rejected |
| (111) | 60 | 198.8 | no | 9 Sr–Cl, 19 Rb–Cl, 2 Ca–Cl | 1.98 | 0.705 | 0.566 (cut to 40 steps, as more were rejected) | rejected |
| (110) | 60 | 198.8 | no | 6 Sr–Cl, 18 Rb–Cl, 5 Ca–Cl | 1.02 | 0.798 | 0.572 (cut to 15 steps, as more were rejected) | rejected |
| (0 2 −3) | 180 | 475.0 | no | 54 Rb–Cl, 14 Cd–Cl, 1 Sr–Cl, 9 Ca–Cl | 2.50 | 0.720 | 0.581 (cut to 40 steps, as more were rejected) | rejected |
| (101) | 60 | 198.7 | no | 21 Rb–Cl, 3 Ca–Cl, 8 Sr–Cl | 2.84 | 0.767 | 0.587 | 0.586 |
| (110) | 60 | 198.8 | no | 8 Sr–Cl, 19 Rb–Cl, 3 Ca–Cl | 2.37 | 0.766 | 0.613 | 0.613 |
| (231) | 180 | 475.2 | no | 59 Rb–Cl, 21 Cd–Cl, 1 Sr–Cl, 6 Ca–Cl | 1.79 | 0.808 | 0.614 | 0.614 |
| (1 0 −1) | 120 | 256.1 | no | 4 Ca–Cl, 24 Rb–Cl, 10 Sr–Cl, 1 Cd–Cl | 2.36 | 0.898 | 0.650 | 0.617 |
| (0 2 −3) | 180 | 475.0 | no | 47 Rb–Cl, 5 Ca–Cl, 15 Sr–Cl, 4 Cd–Cl | 1.53 | 0.859 | 0.643 (cut to 15 steps, as more were rejected) | rejected |
| (1 0 −1) | 120 | 256.1 | no | 28 Rb–Cl, 4 Ca–Cl, 11 Sr–Cl | 1.35 | 1.125 | 0.837 (cut to 15 steps, as more were rejected) | rejected |

A face's best cut is its lowest, though a tie within 5% goes to one with like sides, and then to the one with fewest atoms. The whole ranking took 15 minutes on a machine with 16 CPU cores.

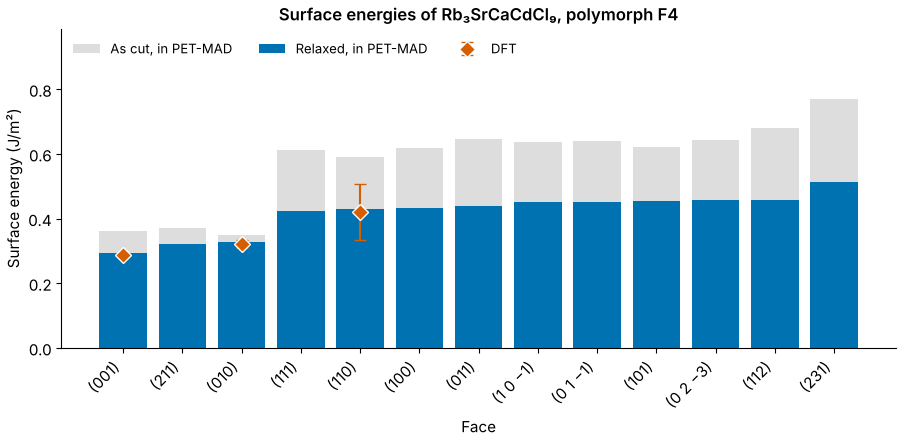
The energy of each face's best cut, before and after relaxing in PET-MAD, and in DFT for the faces that were run there, with their numerical errors where those are larger than the markers.

### The equilibrium shape

By Wulff's construction, the shape of least surface energy for its volume has each face at a distance from the centre in proportion to its γ. A face whose plane lies outside the others' doesn't appear. Where a slab's sides differ, both get their mean energy.

| Face | γ (J/m²) | Share of the area |
| --- | --- | --- |
| (001) | 0.294 | 35% |
| (211) | 0.322 | 28% |
| (010) | 0.327 | 30% |
| (111) | 0.422 | 2% |
| (110) | 0.430 | 2% |
| (100) | 0.434 | 1% |
| (011) | 0.438 | none |
| (1 0 −1) | 0.451 | 1% |
| (0 1 −1) | 0.453 | none |
| (101) | 0.455 | 1% |
| (0 2 −3) | 0.456 | none |
| (112) | 0.458 | under 1% |
| (231) | 0.513 | none |

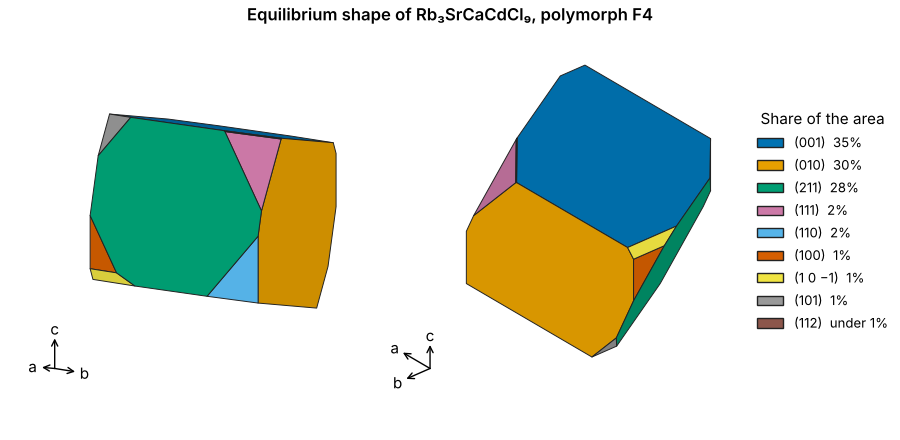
The equilibrium shape by Wulff's construction from PET-MAD's surface energies, seen from two directions. Faces that symmetry makes equal share a colour with their opposites, and the arrows are the cell's edges.

The mean over the area is Σ share × γ = 0.322 J/m², and the faces' spread about it is 11% of that. With the distances in units of γ, the shape has an area of 2.273 and a volume of 0.244, so its shape factor A/V^(2/3) is 5.82, against (36π)^(1/3) = 4.84 for a sphere. The crystal has 29.92 Å³ an atom, so a particle whose volume is that of a cube of side L has a surface energy per atom of 20.10 meV/Å² × 5.82 × 29.92 Å³/L, which is 70 meV for 5 nm, 18 meV for 20 nm and 4 meV for 100 nm.

### Slabs in DFT

The faces (001), (010) and (110) are calculated in r²SCAN+rVV10, in VASP with a 600 eV cutoff. Each run starts from PET-MAD's slab. After each DFT point, the next geometry is the least of PET-MAD's energy with its slope corrected to DFT's forces, within 0.2 Å.

#### The (001) face

The slab has 60 atoms in 1 repeat of the crystal, and as cut is 14.0 Å thick between its outermost atoms, with 15.9 Å of vacuum. Its surface cell is 10.451 by 12.120 Å at 64.5°, with an area of 114.33 Å², and its k-mesh is 2×2×1. The cut breaks 12 Rb–Cl bonds, 2 Sr–Cl bonds and 2 Cd–Cl bonds in each surface cell. For speed the projectors are applied in real space, here and in the crystal's run. Its two sides differ, so a dipole correction is applied, and the energy is the mean of the two. The 20 atoms nearest the middle are held.

The crystal itself is calculated first, in a cell with the same surface vectors and a 2×2×1 mesh, so that errors of the mesh cancel. VASP printed:

```
  FREE ENERGIE OF THE ION-ELECTRON SYSTEM (eV)
  ---------------------------------------------------
  free  energy   TOTEN  =      -741.79629515 eV

  energy  without entropy=     -741.79629515  energy(sigma->0) =     -741.79629515

 POSITION                                       TOTAL-FORCE (eV/Angst)
 -----------------------------------------------------------------------------------
      7.86766     10.91030      3.70776        -0.003153     -0.000703     -0.003979
      7.92033      0.15998     13.93459        -0.000881     -0.001925      0.000525
     13.00938     10.84286      8.75657         0.001638      0.000218     -0.003014
     13.63277      8.24864      6.17477         0.002703      0.002399     -0.000494
      5.13724      8.30050      3.00603         0.002570      0.000283     -0.000571
     10.52597      8.22670      8.08551        -0.001409     -0.000284      0.000508
     12.31821      8.22867     11.26005        -0.000222      0.001012      0.000586
     10.33063      8.30587     14.78181         0.001793      0.001266      0.000076
      8.48883      8.24326      1.00936        -0.001143      0.000988     -0.001625
     13.05658      5.53746      8.81193         0.001360     -0.000476     -0.000324
      7.81855      5.50599      3.49963        -0.002014      0.001604      0.001719
     13.06383      5.45148     14.05121        -0.002579      0.000713     -0.000981
     10.44090      2.83908     13.36125        -0.001729      0.000066      0.000061
      5.30350      2.82382      4.38553         0.000202      0.000818      0.000919
     13.70299      2.79717     11.39678         0.000414      0.000103      0.000783
     12.31726      2.84226      6.36300        -0.002830     -0.002481     -0.002670
      7.13939      2.68499      0.94440         0.000113      0.001470      0.000195
     10.55751      2.79289      9.57150        -0.001491      0.002080      0.000268
      7.78792      0.00824      3.62884         0.001729      0.001066     -0.001115
     18.21770     10.95575     14.03976         0.001890     -0.000524     -0.001444
     13.05871      0.19949      8.84582        -0.000022     -0.005187      0.002794
      7.14863      8.17502      6.16298        -0.000185      0.001315      0.001691
     10.48796      8.24984      4.15861        -0.000849      0.002175      0.001230
     15.50018      8.28037      9.46679         0.002481     -0.000393      0.002247
      8.53290      8.29261     11.62207        -0.001258     -0.000416      0.000492
     15.81565      8.21076     13.40368        -0.002446      0.001065      0.000205
     12.45575      8.34002      0.99735         0.000594      0.000551     -0.001225
      7.81365      5.52841      8.86680        -0.001459      0.003862      0.000591
     13.04801      5.66552      3.55845        -0.001351     -0.003663     -0.000376
      7.84685      5.60000     14.16853         0.000123     -0.004328      0.002853
     15.65625      2.74952     14.70906        -0.000303      0.000961      0.000090
     10.37745      2.78229      2.76719         0.001557      0.000584     -0.000196
      7.10347      2.87546     11.50583        -0.000972     -0.002030      0.001412
      8.63348      2.77810      6.09301        -0.001468      0.000950     -0.003706
      3.38168      2.79334      0.93215        -0.000947      0.000234     -0.000135
      5.07556      2.80357      8.14579         0.002632     -0.000739      0.000637
      7.82754      2.78214      3.54352         0.000224     -0.001110      0.001720
      7.81094      8.21542      3.58359         0.000368      0.000288     -0.000546
     13.04247      2.75134     14.03070         0.000109      0.000627      0.001388
      7.83411      2.86523     14.07582        -0.001233     -0.000261     -0.001724
      5.22667      0.10845     11.48354        -0.000390     -0.002515     -0.001045
     10.51826     10.94245      6.17977         0.000039     -0.002234      0.001424
     10.03101      0.01063      0.98354         0.006988     -0.002905      0.001022
      5.22500      5.55360      0.99716        -0.000534      0.004179      0.000739
     10.48118      5.58336      6.16435         0.000293      0.001856      0.001538
     10.42544      5.51845     11.42325         0.000007      0.002739      0.000168
     10.56961      0.06815     11.48932         0.000060     -0.002898     -0.003188
     15.66404     10.91043      6.18506        -0.000361     -0.001919      0.000802
     10.41353     10.93960      0.97900        -0.001260     -0.003977      0.000518
     10.50141      5.57934      0.91796         0.001290      0.002119     -0.000049
      5.09645      5.56621      6.26043         0.001096      0.003652      0.000567
     15.58183      5.52709     11.37808         0.000845      0.003003     -0.000255
     13.04301      8.28358     13.98100        -0.001057     -0.000044      0.002356
      7.82206      8.32881      8.89152        -0.000126     -0.000562     -0.002245
      2.59546      2.80288      3.63428        -0.000195      0.000724     -0.001827
      7.83622      2.72195      8.79139         0.000389      0.002143      0.001118
     13.01818      8.20096      8.74489         0.001764     -0.001928      0.000623
     13.04153      2.85290      8.85970        -0.001925      0.000266     -0.001866
     18.28717      8.25877     14.13275        -0.000952     -0.001420     -0.000373
     13.03749      8.29408      3.59373         0.001470     -0.002455      0.001109
 -----------------------------------------------------------------------------------
    total drift:                                0.002994     -0.005173      0.005325
```

Its 60 atoms have −741.7963 eV, or −12.36327 eV each, and its largest force is 0.008 eV/Å. Those leftover forces are taken off the slab's, and the work that they do is added back to its energy, so that only the face moves the atoms.

The slab's point 1:

```
       N       E                     dE             d eps       ncg     rms          rms(c)
DAV:   1    -0.737672622522E+03   -0.73767E+03   -0.79680E-06  2048   0.131E-02    0.442E-01
DAV:   2    -0.737672635264E+03   -0.12742E-04   -0.97611E-06  1856   0.120E-02    0.306E-01
DAV:   3    -0.737672674555E+03   -0.39291E-04   -0.37235E-05  1992   0.153E-02    0.387E-02
DAV:   4    -0.737672683350E+03   -0.87947E-05   -0.11460E-05  2104   0.160E-02    0.247E-02
DAV:   5    -0.737672725167E+03   -0.41817E-04   -0.13370E-05  1864   0.117E-02    0.351E-02
DAV:   6    -0.737672737415E+03   -0.12248E-04   -0.63756E-06  2088   0.120E-02
   1 F= -.73767274E+03 E0= -.73767274E+03  d E =-.123467E-22

  FREE ENERGIE OF THE ION-ELECTRON SYSTEM (eV)
  ---------------------------------------------------
  free  energy   TOTEN  =      -737.67273742 eV

  energy  without entropy=     -737.67273742  energy(sigma->0) =     -737.67273742

 dipolmoment           0.000000      0.000000      0.051198 electrons x Angstroem

 POSITION                                       TOTAL-FORCE (eV/Angst)
 -----------------------------------------------------------------------------------
     12.46029      8.29662      7.89152        -0.007395      0.005187      0.104412
      3.07103      2.47471      8.08596         0.011127      0.007163      0.096077
      7.32852      2.83970      8.08427        -0.016905      0.015369      0.063300
      8.28084      8.57160      8.25366         0.018250     -0.016402      0.078527
     10.46194      2.94770      9.98256        -0.011996      0.010884      0.032366
      5.33422      8.09736     10.08204        -0.004878     -0.000262      0.036928
      8.05132      0.16261     10.75841        -0.003265      0.009577     -0.004767
      2.47327      0.03155     10.96641         0.012036     -0.002961      0.014657
     13.04146      5.44908     10.78759        -0.002506     -0.005023      0.013302
      7.81492      5.60951     10.86827         0.005791     -0.019155      0.009992
      5.22447      2.76098     11.28456         0.011549      0.002786      0.005012
     10.32098      8.29545     11.37256        -0.007544     -0.002922      0.013362
      8.60553      2.81627     13.32186        -0.038457      0.041262     -0.149879
      1.91239      2.70792     13.33411         0.012671      0.064281      0.049248
      7.22875      8.36295     13.38707         0.044512     -0.058901     -0.067410
     13.71268      8.26618     13.39908        -0.042556     -0.022460     -0.033616
      5.15046      2.80522     15.15690        -0.058296     -0.040541     -0.027294
     10.36109      8.32343     15.39574         0.095230      0.034262     -0.045262
     13.04241      5.52892     15.88934        -0.002019     -0.006935      0.007036
      7.82101      5.68845     15.94817        -0.004378     -0.012094     -0.042833
      2.56093      0.03117     16.01855         0.013172      0.032617      0.016004
     13.09151     10.93323     16.09747        -0.019836     -0.017812      0.018346
      5.26096      8.27276     16.54832         0.009267      0.032112      0.111341
     10.52735      2.84675     16.77525        -0.055164     -0.034120      0.116028
      3.27620      2.83779     18.56474         0.009665      0.029836      0.005878
     12.46333      8.17125     18.60479        -0.014277     -0.024017     -0.002576
      8.52232      8.21838     18.48818        -0.002434     -0.003473      0.025565
      6.89226      2.91352     18.66414         0.007840     -0.001129      0.018109
      5.32182      8.31555     20.93500        -0.002185     -0.003454      0.016283
     10.28906      2.81232     20.96392         0.012483      0.001364      0.010418
      7.85533     10.86062     20.87402         0.004428     -0.002484      0.021117
      7.78182      5.56858     20.91374         0.010641     -0.013139      0.044690
      7.79676      0.20996     20.86152        -0.004903      0.017237      0.014612
     13.05621      5.54147     21.18773         0.006272     -0.015486     -0.007052
     10.13256      8.26305     22.06130        -0.005854     -0.033717      0.002761
      5.51691      2.80696     22.22649        -0.005107      0.020011      0.016588
      2.57663      2.74040     10.70553        -0.007480      0.006108     -0.068500
      7.88030      2.85994     10.69293         0.014094     -0.011461     -0.037444
      2.60054      2.80507     15.93324         0.012882      0.004050      0.060640
     13.03479      8.23835     15.97330        -0.002527     -0.007926     -0.012293
      5.12106      5.11454      8.55417        -0.003459     -0.013553     -0.014609
     10.25361      5.95385      8.56522         0.011712     -0.009806     -0.022341
      5.32262      0.12285      8.58859        -0.009161     -0.006583     -0.025590
      0.39986      0.04717      8.43579         0.002503      0.006021     -0.046841
      5.27442      5.60226     13.30767         0.007674      0.017489      0.063344
     10.41955      0.02304     13.36871        -0.019531     -0.003354      0.090298
      4.80402      0.03356     13.37325         0.034219     -0.013963      0.062223
     10.44885      5.57653     13.38688        -0.009327      0.002515      0.057994
      5.15264      5.73356     18.72836        -0.006358     -0.000824     -0.030155
      0.02789      0.02228     18.69884         0.004227      0.002274     -0.025588
      5.20486      0.00299     18.49288        -0.001297     -0.003928     -0.024576
     10.44425      5.48305     18.80715         0.001589     -0.002817     -0.025637
     13.05099      8.29599     10.63065        -0.002395     -0.007783     -0.065781
      7.81931      2.82581     16.02400         0.048458      0.086908     -0.142855
      2.79182      2.71714     21.30718        -0.032955      0.005530     -0.012798
     12.88513      8.36707     21.34602         0.049419      0.010750      0.030745
      7.80626      8.29602     10.77329        -0.004846      0.021336     -0.090232
      7.81049      8.31701     15.98345        -0.056895     -0.075224     -0.169725
      7.87203      8.20326     20.96672         0.010799      0.004246     -0.057948
      7.73785      2.87359     21.05855        -0.016322      0.002534     -0.073602
 -----------------------------------------------------------------------------------
    total drift:                                0.005686     -0.001697     -0.000269
```

The slab's point 2, which is its lowest:

```
       N       E                     dE             d eps       ncg     rms          rms(c)
DAV:   1    -0.737684624164E+03   -0.73768E+03   -0.90008E-05  2696   0.415E-02    0.113E-01
DAV:   2    -0.737684584932E+03    0.39233E-04   -0.14611E-04  2800   0.224E-02    0.914E-02
DAV:   3    -0.737684513949E+03    0.70983E-04   -0.14337E-04  2736   0.330E-02    0.287E-02
DAV:   4    -0.737684520336E+03   -0.63868E-05   -0.71721E-05  2832   0.215E-02    0.196E-02
DAV:   5    -0.737684537867E+03   -0.17531E-04   -0.21710E-05  1888   0.157E-02
   1 F= -.73768454E+03 E0= -.73768454E+03  d E =-.654789E-33

  FREE ENERGIE OF THE ION-ELECTRON SYSTEM (eV)
  ---------------------------------------------------
  free  energy   TOTEN  =      -737.68453787 eV

  energy  without entropy=     -737.68453787  energy(sigma->0) =     -737.68453787

 dipolmoment           0.000000      0.000000      0.113634 electrons x Angstroem

 POSITION                                       TOTAL-FORCE (eV/Angst)
 -----------------------------------------------------------------------------------
     12.43519      8.28566      7.92086        -0.004419      0.001105      0.009117
      3.08331      2.48630      8.11077         0.002433     -0.001398      0.006640
      7.31943      2.86581      8.10010         0.000007     -0.000943      0.006688
      8.30219      8.55518      8.26797        -0.001000     -0.000300      0.004385
     10.46465      2.94435     10.00499        -0.001066      0.000270     -0.002418
      5.33417      8.11149     10.10482        -0.000524     -0.000177      0.000761
      8.05348      0.16475     10.73390        -0.004390     -0.000398      0.002689
      2.48513      0.03311     10.96521         0.005375     -0.000852      0.003334
     13.04547      5.44939     10.80313        -0.002874     -0.001380     -0.000608
      7.82012      5.60749     10.87501         0.001176     -0.006559      0.004412
      5.22978      2.76374     11.29602         0.001370      0.000414      0.003091
     10.32035      8.28926     11.39417         0.001158      0.002853      0.004117
      8.60553      2.81627     13.32186        -0.034768      0.032108     -0.136229
      1.91239      2.70792     13.33411         0.009919      0.058750      0.066867
      7.22875      8.36295     13.38707         0.045008     -0.054449     -0.063264
     13.71268      8.26618     13.39908        -0.039306     -0.015356     -0.017553
      5.15046      2.80522     15.15690        -0.057859     -0.043908     -0.028691
     10.36109      8.32343     15.39574         0.097902      0.040169     -0.043196
     13.04241      5.52892     15.88934        -0.000808     -0.008092     -0.003312
      7.82101      5.68845     15.94817        -0.005806     -0.017844     -0.049321
      2.56093      0.03117     16.01855         0.013565      0.035629      0.017894
     13.09151     10.93323     16.09747        -0.018071     -0.020091      0.015708
      5.26096      8.27276     16.54832         0.011381      0.039422      0.103620
     10.52735      2.84675     16.77525        -0.053631     -0.039109      0.106085
      3.28009      2.85595     18.56150         0.000449     -0.004218     -0.005135
     12.46435      8.15368     18.60606         0.002026      0.003903     -0.001605
      8.52530      8.20738     18.48478         0.003515      0.002767     -0.004666
      6.88599      2.91426     18.65692        -0.004334      0.000071     -0.005346
      5.33815      8.31986     20.93828        -0.005713     -0.003779     -0.001869
     10.28976      2.80236     20.95561         0.005080      0.003196      0.000970
      7.88327     10.85242     20.88662         0.005744      0.000644     -0.001870
      7.78406      5.55755     20.94080        -0.000285      0.001561     -0.005293
      7.78459      0.21623     20.86427         0.000650     -0.004925      0.000029
     13.07636      5.53924     21.17746        -0.001066      0.002882     -0.002638
     10.15025      8.19103     22.04594         0.009526      0.003075      0.001608
      5.51098      2.82643     22.22944        -0.009165      0.004322      0.001088
      2.58255      2.74387     10.71256         0.001183     -0.000027      0.002072
      7.88144      2.85962     10.69794        -0.001111      0.001032     -0.004725
      2.60054      2.80507     15.93324         0.015963      0.016294      0.065088
     13.03479      8.23835     15.97330        -0.007086     -0.017530      0.002943
      5.11814      5.12680      8.56545         0.001212     -0.000594      0.005523
     10.25715      5.92224      8.56009         0.000892      0.000375      0.000230
      5.32383      0.12264      8.57750         0.000649     -0.001274      0.002433
      0.42218      0.05752      8.41923        -0.000614     -0.001211     -0.000758
      5.27442      5.60226     13.30767         0.010929      0.021315      0.067033
     10.41955      0.02304     13.36871        -0.016291     -0.007011      0.080843
      4.80402      0.03356     13.37325         0.034949     -0.013758      0.067540
     10.44885      5.57653     13.38688        -0.009890     -0.002235      0.064352
      5.14957      5.73443     18.70963        -0.000489     -0.000816      0.003070
      0.03998      0.02571     18.68693        -0.000369     -0.001316      0.005291
     10.42434     10.93675     18.46170         0.000967     -0.001477      0.001441
     10.45046      5.47647     18.80317         0.002759      0.004660      0.005296
     13.04575      8.29592     10.63597         0.000768      0.000899     -0.002262
      7.81931      2.82581     16.02400         0.053648      0.093258     -0.153773
      2.78525      2.71673     21.30253        -0.002046      0.006282      0.000566
     12.91020      8.36839     21.35099         0.001086     -0.002816     -0.000903
      7.81243      8.29760     10.76800         0.000799     -0.002130     -0.004128
      7.81049      8.31701     15.98345        -0.060158     -0.084605     -0.188365
      7.88815      8.19833     20.95590         0.003774     -0.007948      0.000889
      7.72816      2.88012     21.04393        -0.002723     -0.008725     -0.005787
 -----------------------------------------------------------------------------------
    total drift:                               -0.017971      0.001627      0.154831
```

The whole job in r²SCAN+rVV10, with the crystal's run, took 158 minutes on a machine with 16 CPU cores. For each point the relaxation's driver returned the following. Its force is the largest on a free atom, after the crystal's are taken off.

| Point | Energy (eV) | Work added back (eV) | Largest force (eV/Å) | Surface energy (J/m²) | Expected further fall (J/m²) | Electronic cycles |
| --- | --- | --- | --- | --- | --- | --- |
| 1 | −737.6727 | 0.0001 | 0.104 | 0.2889 | 0.0008 | 6 |
| 2 | −737.6845 | 0.0001 | 0.010 | 0.2881 | 0.0000 | 5 |

At the lowest point, γ = (E_slab + W − N e_crystal)/2A = (−737.6845 + (0.0001) − 60 × (−12.36327))/(2 × 114.33) = 0.01798 eV/Å², or 0.288 J/m². PET-MAD gave 0.294. The largest force on a held atom is 0.22 eV/Å. The relaxation ends here, since the forces on free atoms are under 0.04 eV/Å.

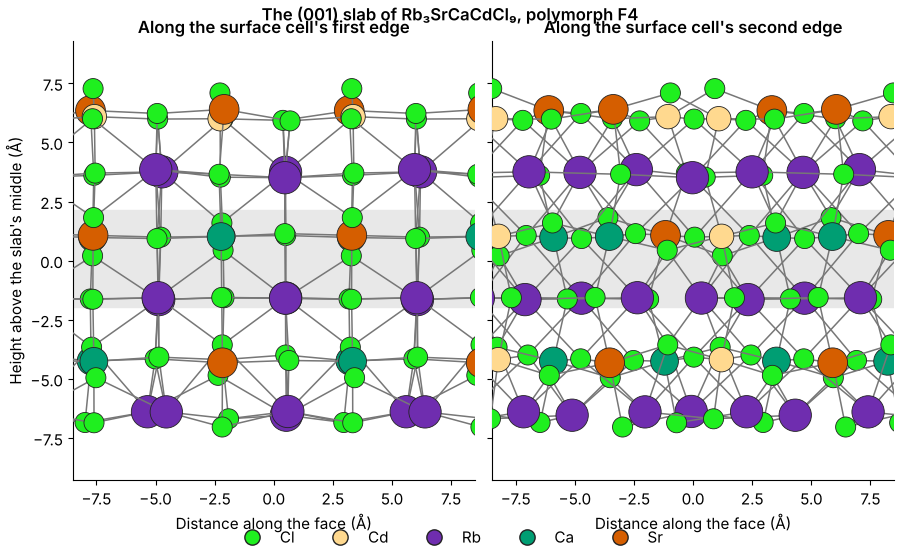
The (001) slab at its lowest point in DFT, seen edge on from two directions, with vacuum above and below. The grey band spans the atoms that were held where the crystal has them.

To test the thickness, the same cut is relaxed in PET-MAD with more repeats and a deeper skin of free atoms, in the cut's own symmetry. It returned:

| Atoms | Thickness (Å) | Energy (eV) | Crystal's energy per atom (eV) | γ (J/m²) |
| --- | --- | --- | --- | --- |
| 60 | 14.01 | −240.8884 | −4.084759 | 0.2941 |
| 120 | 29.71 | −486.0506 | −4.084759 | 0.2887 |
| 180 | 45.41 | −731.1518 | −4.084759 | 0.2876 |

To test the mesh, the first point is run again on 3×3×1, with the crystal on 3×3×2. The crystal's energy and then the slab's:

```
  FREE ENERGIE OF THE ION-ELECTRON SYSTEM (eV)
  ---------------------------------------------------
  free  energy   TOTEN  =      -741.79972030 eV

  energy  without entropy=     -741.79972030  energy(sigma->0) =     -741.79972030

  FREE ENERGIE OF THE ION-ELECTRON SYSTEM (eV)
  ---------------------------------------------------
  free  energy   TOTEN  =      -737.67345572 eV

  energy  without entropy=     -737.67345572  energy(sigma->0) =     -737.67345572
```

With −0.0007 eV of work added back, they give 0.2891 J/m² against 0.2889, a change of +0.0002.

Once relaxed it has Cl outermost on top and Cl and Rb below. The atom that moved most is Rb 41, by 0.64 Å. The atoms are numbered in the order of VASP's output. In the table x and y lie in the face and z is the height above the slab's middle, all in Å. The move is from the atom's place in the crystal, and a positive outward move is away from the middle. Neighbours are counted out to the bonds' cutoffs.

| Atom | x | y | z | Move | Outward | Neighbours in the crystal, as cut and relaxed |
| --- | --- | --- | --- | --- | --- | --- |
| Cl 1 | 12.435 | 8.286 | −7.035 | 0.133 | +0.029 | 4, 3, 3 |
| Cl 2 | 3.083 | 2.486 | −6.845 | 0.355 | −0.024 | 4, 3, 4 |
| Cl 3 | 7.319 | 2.866 | −6.856 | 0.236 | +0.096 | 4, 3, 3 |
| Cl 4 | 8.302 | 8.555 | −6.688 | 0.352 | +0.044 | 4, 3, 4 |
| Cl 5 | 10.465 | 2.944 | −4.951 | 0.117 | +0.046 | 4, 4, 4 |
| Cl 6 | 5.334 | 8.111 | −4.851 | 0.104 | −0.011 | 4, 4, 4 |
| Cl 7 | 8.053 | 0.165 | −4.222 | 0.172 | −0.109 | 5, 5, 5 |
| Cl 8 | 2.485 | 0.033 | −3.990 | 0.245 | −0.236 | 6, 6, 6 |
| Cl 9 | 2.595 | 5.449 | −4.152 | 0.065 | −0.062 | 6, 6, 6 |
| Cl 10 | 7.820 | 5.607 | −4.081 | 0.032 | −0.017 | 6, 6, 6 |
| Cl 11 | 5.230 | 2.764 | −3.660 | 0.107 | +0.103 | 4, 4, 6 |
| Cl 12 | 10.320 | 8.289 | −3.561 | 0.080 | +0.078 | 4, 4, 6 |
| Cl 13 | 8.606 | 2.816 | −1.634 | held |  | 4, 4, 4 |
| Cl 14 | 1.912 | 2.708 | −1.621 | held |  | 5, 5, 5 |
| Cl 15 | 7.229 | 8.363 | −1.569 | held |  | 5, 5, 5 |
| Cl 16 | 13.713 | 8.266 | −1.557 | held |  | 4, 4, 4 |
| Cl 17 | 5.150 | 2.805 | 0.201 | held |  | 4, 4, 4 |
| Cl 18 | 10.361 | 8.323 | 0.440 | held |  | 4, 4, 4 |
| Cl 19 | 13.042 | 5.529 | 0.934 | held |  | 6, 6, 6 |
| Cl 20 | 7.821 | 5.688 | 0.993 | held |  | 6, 6, 6 |
| Cl 21 | 2.561 | 0.031 | 1.063 | held |  | 6, 6, 6 |
| Cl 22 | 13.092 | 10.933 | 1.142 | held |  | 5, 5, 5 |
| Cl 23 | 5.261 | 8.273 | 1.593 | held |  | 4, 4, 4 |
| Cl 24 | 10.527 | 2.847 | 1.820 | held |  | 4, 4, 4 |
| Cl 25 | 3.280 | 2.856 | 3.606 | 0.159 | +0.079 | 4, 4, 4 |
| Cl 26 | 12.464 | 8.154 | 3.650 | 0.115 | +0.053 | 4, 4, 5 |
| Cl 27 | 8.525 | 8.207 | 3.529 | 0.157 | −0.080 | 4, 4, 4 |
| Cl 28 | 6.886 | 2.914 | 3.701 | 0.231 | −0.096 | 4, 4, 4 |
| Cl 29 | 5.338 | 8.320 | 5.983 | 0.470 | +0.463 | 4, 4, 4 |
| Cl 30 | 10.290 | 2.802 | 6.000 | 0.421 | +0.420 | 4, 4, 4 |
| Cl 31 | 7.883 | 10.852 | 5.931 | 0.279 | −0.260 | 6, 4, 4 |
| Cl 32 | 7.784 | 5.558 | 5.985 | 0.265 | −0.261 | 6, 4, 4 |
| Cl 33 | 7.785 | 0.216 | 5.909 | 0.374 | −0.371 | 6, 4, 4 |
| Cl 34 | 13.076 | 5.539 | 6.222 | 0.089 | −0.079 | 6, 4, 4 |
| Cl 35 | 10.150 | 8.191 | 7.090 | 0.252 | +0.189 | 4, 2, 2 |
| Cl 36 | 5.511 | 2.826 | 7.274 | 0.323 | +0.268 | 4, 2, 2 |
| Ca 37 | 2.583 | 2.744 | −4.243 | 0.014 | +0.008 | 6, 6, 6 |
| Ca 38 | 7.881 | 2.860 | −4.258 | 0.083 | +0.068 | 6, 6, 6 |
| Ca 39 | 2.601 | 2.805 | 0.978 | held |  | 6, 6, 6 |
| Ca 40 | 13.035 | 8.238 | 1.018 | held |  | 6, 6, 6 |
| Rb 41 | 5.118 | 5.127 | −6.390 | 0.639 | −0.497 | 8, 5, 6 |
| Rb 42 | 10.257 | 5.922 | −6.396 | 0.625 | −0.447 | 8, 5, 6 |
| Rb 43 | 5.324 | 0.123 | −6.378 | 0.416 | −0.404 | 8, 6, 8 |
| Rb 44 | 0.422 | 0.058 | −6.536 | 0.387 | −0.240 | 8, 4, 6 |
| Rb 45 | 5.274 | 5.602 | −1.648 | held |  | 8, 8, 8 |
| Rb 46 | 10.420 | 0.023 | −1.587 | held |  | 8, 8, 8 |
| Rb 47 | 4.804 | 0.034 | −1.582 | held |  | 8, 8, 8 |
| Rb 48 | 10.449 | 5.577 | −1.569 | held |  | 8, 8, 8 |
| Rb 49 | 5.150 | 5.734 | 3.754 | 0.227 | +0.156 | 8, 8, 9 |
| Rb 50 | 0.040 | 0.026 | 3.731 | 0.122 | +0.117 | 8, 8, 8 |
| Rb 51 | 10.424 | 10.937 | 3.506 | 0.114 | −0.113 | 8, 8, 8 |
| Rb 52 | 10.450 | 5.476 | 3.848 | 0.230 | +0.153 | 8, 8, 8 |
| Sr 53 | 13.046 | 8.296 | −4.320 | 0.037 | +0.035 | 6, 6, 6 |
| Sr 54 | 7.819 | 2.826 | 1.068 | held |  | 6, 6, 6 |
| Sr 55 | 2.785 | 2.717 | 6.347 | 0.216 | +0.121 | 6, 5, 5 |
| Sr 56 | 12.910 | 8.368 | 6.395 | 0.153 | +0.070 | 6, 5, 5 |
| Cd 57 | 7.812 | 8.298 | −4.188 | 0.071 | +0.055 | 6, 6, 6 |
| Cd 58 | 7.810 | 8.317 | 1.028 | held |  | 6, 6, 6 |
| Cd 59 | 7.888 | 8.198 | 6.000 | 0.205 | −0.179 | 6, 5, 5 |
| Cd 60 | 7.728 | 2.880 | 6.088 | 0.223 | −0.205 | 6, 5, 5 |

These are the cut slab's bonds that have an atom within 2 Å of the outermost ones, with the same pairs of atoms after relaxing.

| Bond | Count | Mean and range as cut (Å) | Relaxed (Å) |
| --- | --- | --- | --- |
| Cd–Cl | 11 | 2.621 (2.58 to 2.69) | 2.585 (2.51 to 2.68) |
| Ca–Cl | 2 | 2.694 (2.67 to 2.72) | 2.660 (2.66) |
| Sr–Cl | 11 | 2.819 (2.80 to 2.84) | 2.846 (2.78 to 2.97) |
| Rb–Cl | 32 | 3.521 (3.27 to 3.89) | 3.434 (3.19 to 3.71) |

The surface stress f is the face's pull on the crystal along it. VASP printed these stresses for the slab's lowest point and then for the crystal, where a negative one is tension. x and y are those of the coordinates above, in which the surface cell's edges are (10.451, 0.000) and (5.218, 10.939) Å.

```
  Direction    XX          YY          ZZ          XY          YZ          ZX
  in kB      -2.30772    -2.86126    -0.37376     0.08348    -0.00684     0.01864

  Direction    XX          YY          ZZ          XY          YZ          ZX
  in kB      -0.35584    -0.34106    -0.34729     0.00275    -0.01066    -0.00406
```

With the slab's cell of 3419.7 Å³, and the 1794.9 Å³ that its atoms fill in the crystal, f = −0.01 (σ_slab V_slab − σ_crystal V_crystal)/2A in N/m. So f_xx = −0.01 × (−2.308 × 3419.7 − (−0.356) × 1794.9)/(2 × 114.33) = 0.32 N/m, and likewise f_yy = 0.40 and f_xy = −0.01. Its principal values are 0.32 and 0.40 N/m. A positive value means that the face would shrink, and each is the mean of the slab's two sides.

At point 1, one step from the lowest, the slab's stress was:

```
  Direction    XX          YY          ZZ          XY          YZ          ZX
  in kB      -2.37636    -2.92062    -0.87070     0.05673    -0.00495     0.02945
```

That step changes a principal value by at most 0.01 N/m.

At the starting geometry the slab's stress and the crystal's on the finer mesh were:

```
  Direction    XX          YY          ZZ          XY          YZ          ZX
  in kB      -2.37259    -2.91211    -0.83274     0.05662    -0.00476     0.02927

  Direction    XX          YY          ZZ          XY          YZ          ZX
  in kB      -0.33389    -0.31135    -0.34663     0.00293    -0.01091    -0.01362
```

There f_xx, f_yy and f_xy are 0.33, 0.41 and −0.01 N/m on the usual mesh, and 0.33, 0.41 and −0.01 on the finer. The largest change of a principal value is 0.00 N/m.

The error bar of this face's principal stresses, in N/m, is 0.011 for the last step and 0.001 for the mesh, which combine as √(0.011² + 0.001²) = 0.011. It leaves out the thickness and the held atoms.

By Tersoff and Hamann's rule, an STM's current follows the density of the states between the Fermi level and the bias, at the tip. The tip is set to follow the density that those states have on average 2.5 Å above the outermost atom, or 8 times their largest near 5 Å if that is more. From VASP's partial densities the program returned:

| States | Window on the slab's zero (eV) | Levels in it | Density followed (e/Å³) | Lowest and highest tip (Å) | Corrugation (Å) |
| --- | --- | --- | --- | --- | --- |
| filled | −3.75 to −3.24 | 92 | 3.35e−05 | 0.36 and 3.30 | 2.94 |
| empty | 1.02 to 1.53 | 5 | 6.90e−05 | 0.94 and 3.03 | at least 2.09 |

The tip is kept between −2.0 and 5 Å. An image that rests on few levels depends on the k-mesh. A crystal with a gap would have to be doped, or be a thin film on a conductor, to be imaged.

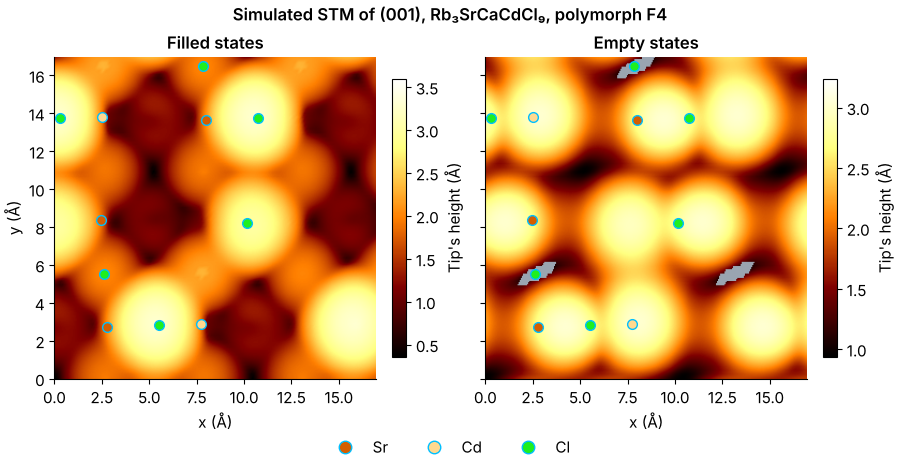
The (001) slab's upper side in a simulated constant-current STM, from its filled and empty states within 0.5 eV of the gap. Heights are from the outermost atom, and the atoms within 1.2 Å of that are marked up to x = 11 Å. In the grey areas the tip came within 1.5 Å of an atom, or within 0.15 Å of its lowest allowed height, before it reached that current, and gaps of under about 1 Å between such areas are grey too.

#### The (010) face

The slab has 60 atoms in 1 repeat of the crystal, and as cut is 8.4 Å thick between its outermost atoms, with 15.9 Å of vacuum. Its surface cell is 10.451 by 16.546 Å at 108.4°, with an area of 164.08 Å², and its k-mesh is 2×1×1. The cut breaks 13 Rb–Cl bonds, 3 Cd–Cl bonds, 2 Sr–Cl bonds and 1 Ca–Cl bond in each surface cell. For speed the projectors are applied in real space, here and in the crystal's run. Its two sides differ, so a dipole correction is applied, and the energy is the mean of the two. The 30 atoms nearest the middle are held.

The crystal itself is calculated first, in a cell with the same surface vectors and a 2×1×2 mesh, so that errors of the mesh cancel. VASP printed:

```
  FREE ENERGIE OF THE ION-ELECTRON SYSTEM (eV)
  ---------------------------------------------------
  free  energy   TOTEN  =      -741.79608271 eV

  energy  without entropy=     -741.79608271  energy(sigma->0) =     -741.79608271

 POSITION                                       TOTAL-FORCE (eV/Angst)
 -----------------------------------------------------------------------------------
      2.64381      2.47342      6.76007        -0.002240      0.003971      0.000373
      2.69045      7.94611      6.93430        -0.000918     -0.002139      0.002986
      2.56168     13.12450      6.68526         0.000886      0.001280      0.002667
      8.40892      0.01030      4.09481         0.002305      0.001643      0.003308
     10.36424      3.17896      4.15129         0.003370      0.003145     -0.000920
      0.07827     13.79937      4.07008         0.000386      0.000133      0.000099
      1.87051     10.62483      4.06741        -0.001351     -0.002123      0.001787
     -0.11707      7.10297      4.13947        -0.002118      0.001214      0.000579
      3.26498      5.17571      4.09697        -0.000861      0.000235     -0.001975
      2.60888     13.07689      1.37978         0.001942      0.000878     -0.002036
      2.59470      2.68945      1.35607        -0.000516     -0.000198     -0.002618
      2.61613      7.83774      1.28615        -0.003582     -0.000444     -0.002798
      5.21102      8.51554      9.61424        -0.003474     -0.002488     -0.000477
      5.29748      1.79148      9.61208         0.001786      0.001211      0.000857
      8.47312     10.48006      9.57520         0.000270     -0.004582     -0.000501
      7.08738     15.51378      9.62764        -0.002539      0.001948     -0.002375
      7.13337      5.23282      9.47828        -0.001152      0.000590      0.004593
      5.32764     12.30535      9.57358        -0.000235     -0.003313      0.000487
      7.78190      2.55229      6.79761         0.000763      0.003847      0.007173
      7.77000      7.84115      6.79043         0.002078      0.000057      0.002047
      7.82883     13.03481      6.98124        -0.000344     -0.001898      0.000741
      1.92478      0.02219      4.02120        -0.001385      0.002043      0.000082
      5.26411      2.02646      4.09895        -0.001246     -0.000018      0.000835
      5.05248     12.41802      4.12174         0.001748      0.000297     -0.001332
      8.53605     10.26272      4.13083        -0.000780     -0.002204     -0.000750
      5.36794      8.48123      4.04637        -0.001221     -0.000151      0.001180
      7.23190      5.18758      4.19375         0.001067      0.000432      0.001068
     -2.63405     13.02203      1.37066        -0.000210     -0.000755     -0.001561
      7.82416      2.63039      1.51552        -0.001230     -0.000605     -0.005353
      7.85000      7.72020      1.43450        -0.000138     -0.000961     -0.007501
     10.42638      7.16786      9.52271         0.000633     -0.002927      0.001383
     10.37143      3.40989      9.57292         0.000287      0.000697      0.000340
      1.87360     10.37090      9.65332         0.000250     -0.002292     -0.001166
      8.62745      0.08407      9.56387        -0.001557      0.001797      0.000749
      3.37566      5.24490      9.58665        -0.000555      0.000603      0.000378
     10.29653     13.73105      9.58634         0.002957      0.000767     -0.000333
      7.82152      2.63355      9.57163        -0.000579      0.001346      0.001771
      2.58709      2.60153      4.06538        -0.000355     -0.000749     -0.000068
      7.81260      7.84621      9.52552         0.000782     -0.001068      0.001349
      2.60423      7.80093      9.63934        -0.000948      0.000074     -0.001676
     -0.00320     10.39723      6.88635         0.000248     -0.001433      0.001923
      5.29441      0.00137      6.78860        -0.000641      0.001275      0.001785
     10.02499      5.19758      6.80387         0.007781     -0.000902      0.002713
      0.00115      5.19184      1.40734         0.001669     -0.000815     -0.002037
      5.25732      0.02461      1.42954        -0.002268      0.000484     -0.002005
     -0.02226     10.46559      1.35696        -0.000641     -0.002346     -0.002288
      5.33974     10.39151      6.84604        -0.000387      0.000413      0.001578
     10.44019     -0.00387      6.75659         0.000352      0.001497      0.001727
      5.18967      5.20214      6.79335        -0.002184     -0.000524      0.001590
      5.27756      5.27100      1.43319        -0.001144     -0.000265     -0.003489
      5.09960     15.62834      1.41226         0.003880      0.001330     -0.000215
      5.13413     10.51075      1.36567         0.001594     -0.002187     -0.001741
      2.59530      7.90382      4.11835        -0.001254     -0.003034     -0.000022
      7.82521     12.99322      4.17101        -0.000358      0.002675     -0.000426
     13.04029      2.54276      9.59224         0.000237      0.003109     -0.001570
      2.60635     13.08556      9.50378         0.000456     -0.001390      0.001025
      2.57048     13.14004      4.04338         0.000627      0.000318      0.000341
      7.81166     13.01706      9.63463        -0.001724      0.000765     -0.000518
      7.83947      7.75210      4.09332         0.000433      0.001512     -0.001048
      7.81364      2.59127      4.14402         0.001349      0.000229     -0.000714
 -----------------------------------------------------------------------------------
    total drift:                                0.001966      0.003025      0.002936
```

Its 60 atoms have −741.7961 eV, or −12.36327 eV each, and its largest force is 0.008 eV/Å. Those leftover forces are taken off the slab's, and the work that they do is added back to its energy, so that only the face moves the atoms.

The slab's point 1:

```
       N       E                     dE             d eps       ncg     rms          rms(c)
DAV:   1    -0.735202734274E+03   -0.73520E+03   -0.78913E-06   944   0.138E-02    0.111E-01
DAV:   2    -0.735202755404E+03   -0.21130E-04   -0.49884E-06   840   0.110E-02    0.828E-02
DAV:   3    -0.735202825656E+03   -0.70253E-04   -0.13755E-05   832   0.142E-02    0.944E-03
DAV:   4    -0.735202833879E+03   -0.82229E-05   -0.71556E-06  1048   0.133E-02    0.853E-03
DAV:   5    -0.735202850939E+03   -0.17060E-04   -0.60660E-06   920   0.817E-03
   1 F= -.73520285E+03 E0= -.73520285E+03  d E =-.718346E-33

  FREE ENERGIE OF THE ION-ELECTRON SYSTEM (eV)
  ---------------------------------------------------
  free  energy   TOTEN  =      -735.20285094 eV

  energy  without entropy=     -735.20285094  energy(sigma->0) =     -735.20285094

 dipolmoment           0.000000      0.000000      0.776744 electrons x Angstroem

 POSITION                                       TOTAL-FORCE (eV/Angst)
 -----------------------------------------------------------------------------------
      2.54830     13.04272      7.91473         0.013492      0.003628      0.077182
      2.64440      2.38027      7.99867        -0.006354     -0.000345      0.031593
      7.78488      7.88326      8.05137         0.008334     -0.007782      0.073937
      7.75319      2.67213      8.08001         0.011153      0.007786      0.089776
      2.65193      7.84695      8.16362         0.011737      0.009046      0.038097
     -2.63413     13.03578      8.21362        -0.004204      0.005778      0.054874
      7.13337      5.23282     10.74302         0.011491      0.072929      0.109520
     -0.02447      7.16786     10.78745        -0.004085      0.043706      0.124893
      8.62745      0.08407     10.82861         0.003342     -0.032723      0.053820
     -0.07942      3.40989     10.83766         0.042203     -0.017060      0.100599
      5.32764     12.30535     10.83832        -0.047542      0.039311      0.095784
     -1.97773     10.48006     10.83994        -0.023289     -0.011105      0.104017
     -0.15432     13.73105     10.85108         0.033267     -0.036168      0.101639
      3.37566      5.24490     10.85139        -0.040413     -0.031895      0.108312
      5.29748      1.79148     10.87682        -0.033677      0.006848      0.108068
      5.21102      8.51554     10.87898        -0.020415     -0.040016      0.094163
     -3.36347     15.51378     10.89238         0.049416      0.018088      0.138229
      1.87360     10.37090     10.91807         0.039086     -0.011589      0.092272
      7.83396      7.82177     13.49036        -0.008204      0.021627      0.176911
      7.81253      2.67347     13.56029         0.007424      0.001159      0.001041
      2.58378     13.00606     13.57487         0.010944     -0.026644      0.210774
     -2.62414     13.06091     13.58399        -0.006932      0.025673     -0.308308
      2.61698      7.70422     13.63871         0.010971     -0.018537     -0.330398
      2.59114      2.61441     13.71973        -0.003935     -0.001649     -0.367868
      7.29383      0.00185     16.22825        -0.010725      0.031677     -0.026334
      0.16653      8.35742     16.32554        -0.049726      0.003129     -0.010038
     -3.25350     10.66114     16.27779         0.000403     -0.021359     -0.011040
      5.33124     13.73212     16.43408        -0.023855      0.015087     -0.016203
      3.14480      0.02394     16.34506         0.005335      0.028593      0.008828
      8.35561      5.16904     16.31662         0.013670     -0.018897     -0.021578
      0.06382      2.07957     16.38059        -0.052961     -0.009875      0.000029
     -0.21911     12.54093     16.42160         0.021784     -0.005385     -0.026096
      3.22629     10.19275     16.37282         0.008257      0.020246     -0.024027
      5.08482      7.11210     16.44339         0.018160     -0.018566     -0.015543
      5.10187      3.09517     16.40943         0.049003      0.007801     -0.008849
      1.98165      5.15466     16.43682         0.003118     -0.017588      0.018744
      7.81260      7.84621     10.79026        -0.004300     -0.002285     -0.200171
      7.82152      2.63355     10.83637        -0.029203      0.014795     -0.327621
      2.60423      7.80093     10.90408        -0.004535     -0.005068     -0.350700
      7.80659      2.59216     16.22345         0.004142     -0.004883     -0.028277
     -5.12741     15.56596      8.21960        -0.006362     -0.013273      0.003382
     -0.10753     15.65279      8.23662        -0.005940     -0.011189     -0.000469
      5.14306      5.23483      8.21188         0.022094      0.008765     -0.008694
     -0.35966      5.24475      8.24481        -0.020866      0.010101     -0.003881
      5.31631     10.37862      8.27869         0.008049     -0.005007     -0.018730
      0.01591     10.42879      8.31255        -0.013319     -0.002904     -0.012162
      5.19557     10.44962     13.56117         0.007216     -0.012877      0.146619
     -0.09889     10.49477     13.56988        -0.005909     -0.008068      0.183447
      5.21898      5.17586     13.61155         0.020040      0.006430      0.157261
     -0.13342     15.61236     13.61647         0.024402      0.017030      0.173715
      0.02430      0.00864     13.63376        -0.019011     -0.010747      0.217131
      0.04454      5.25503     13.63740        -0.029483      0.000843      0.147736
      2.60635     13.08556     10.76852        -0.011881      0.014096     -0.295893
      2.58944      2.54276     10.85698         0.007125      0.005215     -0.250738
      7.80795      7.91370     16.33219         0.005723      0.019622      0.016168
      2.59627     12.94559     16.38541         0.008387     -0.024778      0.067763
     -2.63919     13.01706     10.89937         0.011108     -0.029064     -0.392808
     -2.66448     13.19801     16.16338         0.006256     -0.022093     -0.019227
      2.62317      7.66608     16.20647        -0.006513      0.020545     -0.028548
      2.58238      2.60546     16.26725        -0.003492     -0.000134     -0.022121
 -----------------------------------------------------------------------------------
    total drift:                               -0.010101      0.006331      0.004560
```

The slab's point 2, which is its lowest:

```
       N       E                     dE             d eps       ncg     rms          rms(c)
DAV:   1    -0.735212711318E+03   -0.73521E+03   -0.79296E-06   984   0.120E-02    0.752E-02
DAV:   2    -0.735212746230E+03   -0.34912E-04   -0.42905E-06   832   0.114E-02    0.576E-02
DAV:   3    -0.735212892852E+03   -0.14662E-03   -0.48124E-05  1080   0.159E-02    0.486E-02
DAV:   4    -0.735212881003E+03    0.11849E-04   -0.88224E-06  1032   0.102E-02    0.397E-02
DAV:   5    -0.735212880872E+03    0.13132E-06   -0.23781E-06  1000   0.762E-03
   1 F= -.73521288E+03 E0= -.73521288E+03  d E =-.371777E-33

  FREE ENERGIE OF THE ION-ELECTRON SYSTEM (eV)
  ---------------------------------------------------
  free  energy   TOTEN  =      -735.21288087 eV

  energy  without entropy=     -735.21288087  energy(sigma->0) =     -735.21288087

 dipolmoment           0.000000      0.000000      0.776420 electrons x Angstroem

 POSITION                                       TOTAL-FORCE (eV/Angst)
 -----------------------------------------------------------------------------------
      2.58457     13.03270      7.93188         0.005427     -0.001589      0.006826
      2.63422      2.35531      8.00830        -0.002822     -0.006913      0.003925
      7.78160      7.87302      8.06786         0.001068      0.001036      0.004140
      7.74558      2.68756      8.10257         0.001978      0.003456      0.013105
      2.68241      7.88201      8.17291         0.004926      0.007127      0.004483
     -2.63628     13.03818      8.22741         0.001910     -0.001475      0.001479
      7.13337      5.23282     10.74302         0.020254      0.085283      0.118586
     -0.02447      7.16786     10.78745         0.000045      0.043718      0.110803
      8.62745      0.08407     10.82861         0.002207     -0.033276      0.057571
     -0.07942      3.40989     10.83766         0.041162     -0.012044      0.108163
      5.32764     12.30535     10.83832        -0.042408      0.037404      0.094957
     -1.97773     10.48006     10.83994        -0.021778     -0.014583      0.101426
     -0.15432     13.73105     10.85108         0.035474     -0.041621      0.103887
      3.37566      5.24490     10.85139        -0.034781     -0.025497      0.098705
      5.29748      1.79148     10.87682        -0.038358      0.001750      0.114503
      5.21102      8.51554     10.87898        -0.010151     -0.039955      0.100671
     -3.36347     15.51378     10.89238         0.054049      0.012809      0.150801
      1.87360     10.37090     10.91807         0.031793     -0.010757      0.097758
      7.83396      7.82177     13.49036        -0.010463      0.025138      0.175229
      7.81253      2.67347     13.56029         0.009530      0.006716     -0.043814
      2.58378     13.00606     13.57487         0.017196     -0.032103      0.236778
     -2.62414     13.06091     13.58399        -0.009678      0.031291     -0.325835
      2.61698      7.70422     13.63871         0.005518     -0.029158     -0.347181
      2.59114      2.61441     13.71973        -0.008259      0.000022     -0.360117
      7.29198      0.00358     16.19264         0.000138      0.003074     -0.001882
      0.15587      8.35759     16.31233        -0.004081      0.000620      0.000904
     -3.24989     10.66016     16.27223        -0.000543     -0.003251      0.000332
      5.33300     13.74186     16.41935         0.001205      0.000336     -0.002340
      3.15106      0.03166     16.36379         0.000852      0.001525      0.002433
      8.37096      5.16867     16.29326         0.002489     -0.000762     -0.004922
      0.05358      2.06919     16.37648        -0.002414     -0.000440      0.001869
     -0.21063     12.54244     16.38891         0.004207      0.000353     -0.006413
      3.22848     10.19506     16.34906        -0.001302     -0.002950     -0.002328
      5.08194      7.10095     16.42438        -0.002020      0.001381     -0.001046
      5.11247      3.10075     16.39458         0.006456      0.002653     -0.002758
      1.97980      5.14867     16.46387        -0.001293     -0.000237      0.006378
      7.81260      7.84621     10.79026        -0.013348      0.008474     -0.129251
      7.82152      2.63355     10.83637        -0.031913     -0.001558     -0.273848
      2.60423      7.80093     10.90408         0.003256      0.004872     -0.340977
      7.80835      2.59295     16.21274        -0.000490     -0.003266     -0.003662
     -5.13282     15.52325      8.22894        -0.000720     -0.006316      0.000538
     -0.14352     15.64594      8.24503        -0.005893      0.001575      0.002098
      5.15790      5.26667      8.21503         0.001356      0.005023     -0.000967
     -0.43271      5.24050      8.25361        -0.002518     -0.002166      0.000514
      5.30746     10.37577      8.27457        -0.005686      0.002295      0.000090
      0.01431     10.42106      8.31371        -0.000129     -0.002290      0.001133
      5.19557     10.44962     13.56117         0.007603     -0.009101      0.133540
     -0.09889     10.49477     13.56988        -0.001577     -0.005490      0.176051
      5.21898      5.17586     13.61155         0.028051      0.000845      0.147140
     -0.13342     15.61236     13.61647         0.024588      0.015961      0.171329
      0.02430      0.00864     13.63376        -0.031738     -0.009012      0.206050
      0.04454      5.25503     13.63740        -0.026682     -0.001607      0.145339
      2.60635     13.08556     10.76852        -0.006630      0.012333     -0.229270
      2.58944      2.54276     10.85698        -0.000754      0.006721     -0.252563
      7.80243      7.91175     16.33252        -0.001242     -0.001971      0.000426
      2.60301     12.94702     16.39531        -0.001141      0.002205      0.003548
     -2.63919     13.01706     10.89937         0.003662     -0.029817     -0.359215
     -2.66065     13.19892     16.15566         0.000836     -0.000394     -0.003825
      2.61600      7.66572     16.19782         0.001567      0.005497     -0.005979
      2.58052      2.60615     16.26325         0.002012     -0.001893     -0.005319
 -----------------------------------------------------------------------------------
    total drift:                               -0.005818      0.002405      0.027422
```

The whole job in r²SCAN+rVV10, with the crystal's run, took 250 minutes on a machine with 16 CPU cores. For each point the relaxation's driver returned the following. Its force is the largest on a free atom, after the crystal's are taken off.

| Point | Energy (eV) | Work added back (eV) | Largest force (eV/Å) | Surface energy (J/m²) | Expected further fall (J/m²) | Electronic cycles |
| --- | --- | --- | --- | --- | --- | --- |
| 1 | −735.2029 | 0.0018 | 0.084 | 0.3220 | 0.0005 | 5 |
| 2 | −735.2129 | 0.0017 | 0.011 | 0.3215 | 0.0000 | 5 |

At the lowest point, γ = (E_slab + W − N e_crystal)/2A = (−735.2129 + (0.0017) − 60 × (−12.36327))/(2 × 164.08) = 0.02007 eV/Å², or 0.322 J/m². PET-MAD gave 0.327. The largest force on a held atom is 0.36 eV/Å. The relaxation ends here, since the forces on free atoms are under 0.04 eV/Å.

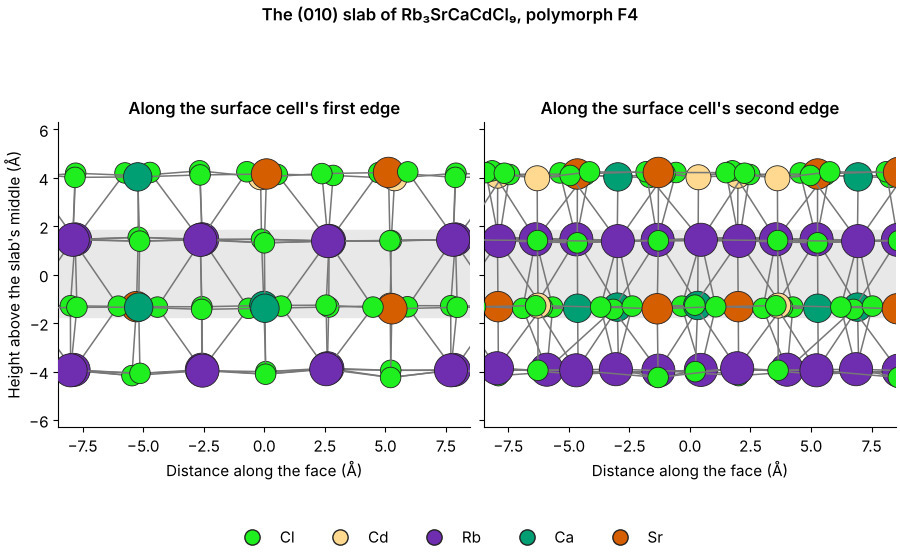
The (010) slab at its lowest point in DFT, seen edge on from two directions, with vacuum above and below. The grey band spans the atoms that were held where the crystal has them.

To test the thickness, the same cut is relaxed in PET-MAD with more repeats and a deeper skin of free atoms, in the cut's own symmetry. It returned:

| Atoms | Thickness (Å) | Energy (eV) | Crystal's energy per atom (eV) | γ (J/m²) |
| --- | --- | --- | --- | --- |
| 60 | 8.45 | −238.3894 | −4.084612 | 0.3265 |
| 120 | 19.39 | −483.6353 | −4.084612 | 0.3182 |
| 180 | 30.33 | −728.7785 | −4.084612 | 0.3150 |

Once relaxed it has Cl, Sr, Cd and Ca outermost on top and Cl and Rb below. The atom that moved most is Rb 42, by 0.29 Å. The atoms are numbered in the order of VASP's output. In the table x and y lie in the face and z is the height above the slab's middle, all in Å. The move is from the atom's place in the crystal, and a positive outward move is away from the middle. Neighbours are counted out to the bonds' cutoffs.

| Atom | x | y | z | Move | Outward | Neighbours in the crystal, as cut and relaxed |
| --- | --- | --- | --- | --- | --- | --- |
| Cl 1 | 2.585 | 13.033 | −4.242 | 0.096 | +0.018 | 6, 5, 5 |
| Cl 2 | 2.634 | 2.355 | −4.166 | 0.120 | +0.017 | 5, 4, 4 |
| Cl 3 | 7.782 | 7.873 | −4.106 | 0.036 | −0.013 | 6, 5, 5 |
| Cl 4 | 7.746 | 2.688 | −4.071 | 0.146 | −0.040 | 6, 5, 5 |
| Cl 5 | 2.682 | 7.882 | −4.001 | 0.070 | +0.026 | 5, 4, 4 |
| Cl 6 | −2.636 | 13.038 | −3.947 | 0.024 | +0.019 | 6, 5, 5 |
| Cl 7 | 7.133 | 5.233 | −1.431 | held |  | 5, 5, 5 |
| Cl 8 | −0.024 | 7.168 | −1.387 | held |  | 4, 4, 4 |
| Cl 9 | 8.627 | 0.084 | −1.345 | held |  | 4, 4, 4 |
| Cl 10 | −0.079 | 3.410 | −1.336 | held |  | 4, 4, 4 |
| Cl 11 | 5.328 | 12.305 | −1.336 | held |  | 4, 4, 4 |
| Cl 12 | −1.978 | 10.480 | −1.334 | held |  | 4, 4, 4 |
| Cl 13 | −0.154 | 13.731 | −1.323 | held |  | 4, 4, 4 |
| Cl 14 | 3.376 | 5.245 | −1.323 | held |  | 4, 4, 4 |
| Cl 15 | 5.297 | 1.791 | −1.297 | held |  | 4, 4, 4 |
| Cl 16 | 5.211 | 8.516 | −1.295 | held |  | 4, 4, 4 |
| Cl 17 | −3.363 | 15.514 | −1.282 | held |  | 4, 4, 4 |
| Cl 18 | 1.874 | 10.371 | −1.256 | held |  | 4, 4, 4 |
| Cl 19 | 7.834 | 7.822 | 1.316 | held |  | 6, 6, 6 |
| Cl 20 | 7.813 | 2.673 | 1.386 | held |  | 6, 6, 6 |
| Cl 21 | 2.584 | 13.006 | 1.401 | held |  | 6, 6, 6 |
| Cl 22 | −2.624 | 13.061 | 1.410 | held |  | 6, 6, 6 |
| Cl 23 | 2.617 | 7.704 | 1.465 | held |  | 6, 6, 6 |
| Cl 24 | 2.591 | 2.614 | 1.546 | held |  | 6, 6, 6 |
| Cl 25 | 7.292 | 0.004 | 4.019 | 0.153 | −0.033 | 4, 3, 3 |
| Cl 26 | 0.156 | 8.358 | 4.138 | 0.126 | +0.062 | 4, 3, 3 |
| Cl 27 | −3.250 | 10.660 | 4.098 | 0.124 | +0.001 | 4, 3, 3 |
| Cl 28 | 5.333 | 13.742 | 4.245 | 0.155 | +0.145 | 4, 3, 3 |
| Cl 29 | −2.073 | 15.731 | 4.190 | 0.079 | +0.065 | 4, 3, 3 |
| Cl 30 | 8.371 | 5.169 | 4.119 | 0.112 | −0.008 | 4, 3, 3 |
| Cl 31 | 0.054 | 2.069 | 4.202 | 0.097 | +0.073 | 4, 3, 3 |
| Cl 32 | −0.211 | 12.542 | 4.215 | 0.157 | +0.063 | 4, 3, 3 |
| Cl 33 | 3.228 | 10.195 | 4.175 | 0.092 | +0.014 | 4, 3, 3 |
| Cl 34 | 5.082 | 7.101 | 4.250 | 0.084 | +0.081 | 4, 3, 3 |
| Cl 35 | 5.112 | 3.101 | 4.221 | 0.076 | +0.039 | 4, 3, 3 |
| Cl 36 | 1.980 | 5.149 | 4.290 | 0.072 | +0.066 | 5, 3, 3 |
| Ca 37 | 7.813 | 7.846 | −1.384 | held |  | 6, 6, 6 |
| Ca 38 | 7.822 | 2.634 | −1.338 | held |  | 6, 6, 6 |
| Ca 39 | 2.604 | 7.801 | −1.270 | held |  | 6, 6, 6 |
| Ca 40 | 7.808 | 2.593 | 4.039 | 0.057 | −0.057 | 6, 5, 5 |
| Rb 41 | 5.318 | 15.523 | −3.945 | 0.289 | −0.208 | 8, 6, 6 |
| Rb 42 | 5.080 | −0.054 | −3.929 | 0.293 | −0.192 | 8, 6, 6 |
| Rb 43 | 5.158 | 5.267 | −3.959 | 0.173 | −0.157 | 8, 6, 6 |
| Rb 44 | −0.433 | 5.240 | −3.920 | 0.190 | −0.185 | 8, 5, 5 |
| Rb 45 | 5.307 | 10.376 | −3.899 | 0.168 | −0.164 | 8, 6, 6 |
| Rb 46 | 0.014 | 10.421 | −3.860 | 0.165 | −0.163 | 8, 6, 6 |
| Rb 47 | 5.196 | 10.450 | 1.387 | held |  | 8, 8, 8 |
| Rb 48 | −0.099 | 10.495 | 1.396 | held |  | 8, 8, 8 |
| Rb 49 | 5.219 | 5.176 | 1.438 | held |  | 8, 8, 8 |
| Rb 50 | −0.133 | 15.612 | 1.442 | held |  | 8, 8, 8 |
| Rb 51 | 0.024 | 0.009 | 1.460 | held |  | 8, 8, 8 |
| Rb 52 | 0.045 | 5.255 | 1.463 | held |  | 8, 8, 8 |
| Sr 53 | 2.606 | 13.086 | −1.405 | held |  | 6, 6, 6 |
| Sr 54 | 2.589 | 2.543 | −1.317 | held |  | 6, 6, 6 |
| Sr 55 | 7.802 | 7.912 | 4.159 | 0.028 | +0.010 | 6, 5, 5 |
| Sr 56 | 2.603 | 12.947 | 4.221 | 0.038 | +0.020 | 6, 5, 5 |
| Cd 57 | −2.639 | 13.017 | −1.275 | held |  | 6, 6, 6 |
| Cd 58 | −2.661 | 13.199 | 3.982 | 0.119 | −0.092 | 6, 5, 5 |
| Cd 59 | 2.616 | 7.666 | 4.024 | 0.122 | −0.100 | 6, 5, 5 |
| Cd 60 | 2.581 | 2.606 | 4.089 | 0.090 | −0.085 | 6, 5, 5 |

These are the cut slab's bonds that have an atom within 2 Å of the outermost ones, with the same pairs of atoms after relaxing.

| Bond | Count | Mean and range as cut (Å) | Relaxed (Å) |
| --- | --- | --- | --- |
| Cd–Cl | 16 | 2.623 (2.58 to 2.66) | 2.587 (2.53 to 2.67) |
| Ca–Cl | 8 | 2.717 (2.66 to 2.78) | 2.703 (2.64 to 2.75) |
| Sr–Cl | 12 | 2.822 (2.80 to 2.83) | 2.831 (2.80 to 2.86) |
| Rb–Cl | 47 | 3.507 (3.27 to 3.94) | 3.490 (3.18 to 4.00) |

The surface stress f is the face's pull on the crystal along it. VASP printed these stresses for the slab's lowest point and then for the crystal, where a negative one is tension. x and y are those of the coordinates above, in which the surface cell's edges are (10.451, 0.000) and (−5.224, 15.700) Å.

```
  Direction    XX          YY          ZZ          XY          YZ          ZX
  in kB      -3.50140    -2.94068     0.18494     0.01723    -0.01344     0.01221

  Direction    XX          YY          ZZ          XY          YZ          ZX
  in kB      -0.38025    -0.36030    -0.36163     0.00230     0.01426     0.00656
```

With the slab's cell of 3994.9 Å³, and the 1794.9 Å³ that its atoms fill in the crystal, f = −0.01 (σ_slab V_slab − σ_crystal V_crystal)/2A in N/m. So f_xx = −0.01 × (−3.501 × 3994.9 − (−0.380) × 1794.9)/(2 × 164.08) = 0.41 N/m, and likewise f_yy = 0.34 and f_xy = 0.00. Its principal values are 0.34 and 0.41 N/m. A positive value means that the face would shrink, and each is the mean of the slab's two sides.

At point 1, one step from the lowest, the slab's stress was:

```
  Direction    XX          YY          ZZ          XY          YZ          ZX
  in kB      -3.63700    -2.97850    -0.31127     0.00596    -0.02027    -0.01365
```

That step changes a principal value by at most 0.02 N/m.

The error bar of this face's principal stresses, in N/m, is 0.016 for the last step and 0.001 for the mesh, as tested on (001), which combine as √(0.016² + 0.001²) = 0.016. It leaves out the thickness and the held atoms.

By Tersoff and Hamann's rule, an STM's current follows the density of the states between the Fermi level and the bias, at the tip. The tip is set to follow the density that those states have on average 2.5 Å above the outermost atom, or 8 times their largest near 5 Å if that is more. From VASP's partial densities the program returned:

| States | Window on the slab's zero (eV) | Levels in it | Density followed (e/Å³) | Lowest and highest tip (Å) | Corrugation (Å) |
| --- | --- | --- | --- | --- | --- |
| filled | −4.04 to −3.53 | 40 | 8.55e−05 | 1.24 and 3.20 | at least 1.96 |

The tip is kept between −2.0 and 5 Å. An image that rests on few levels depends on the k-mesh. A crystal with a gap would have to be doped, or be a thin film on a conductor, to be imaged.

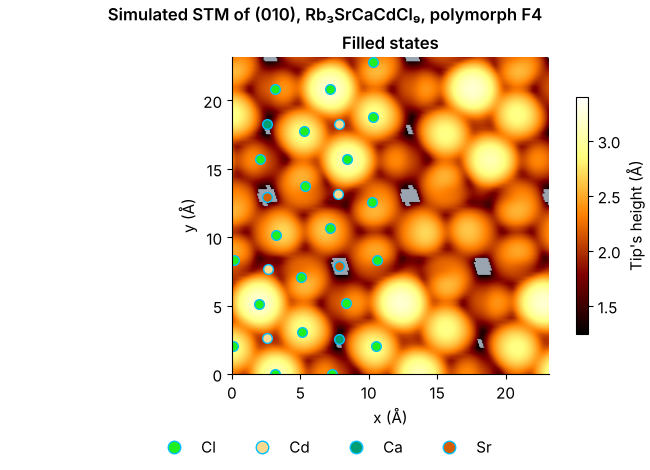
The (010) slab's upper side in a simulated constant-current STM, from its filled states within 0.5 eV of the gap. Heights are from the outermost atom, and the atoms within 1.2 Å of that are marked in the left half. In the grey areas the tip came within 1.5 Å of an atom, or within 0.15 Å of its lowest allowed height, before it reached that current, and gaps of under about 1 Å between such areas are grey too.

#### The (110) face

The slab has 60 atoms in 1 repeat of the crystal, and as cut is 8.9 Å thick between its outermost atoms, with 15.9 Å of vacuum. Its surface cell is 12.127 by 16.546 Å at 97.8°, with an area of 198.81 Å², and its k-mesh is 1×1×1. The cut breaks 19 Rb–Cl bonds, 5 Cd–Cl bonds, 3 Ca–Cl bonds and 3 Sr–Cl bonds in each surface cell. For speed the projectors are applied in real space, here and in the crystal's run. Its two sides differ, so a dipole correction is applied, and the energy is the mean of the two. The 23 atoms nearest the middle are held.

The crystal itself is calculated first, in a cell with the same surface vectors and a 1×1×2 mesh, so that errors of the mesh cancel. VASP printed:

```
  FREE ENERGIE OF THE ION-ELECTRON SYSTEM (eV)
  ---------------------------------------------------
  free  energy   TOTEN  =      -741.76746120 eV

  energy  without entropy=     -741.76746120  energy(sigma->0) =     -741.76746120

 POSITION                                       TOTAL-FORCE (eV/Angst)
 -----------------------------------------------------------------------------------
      4.17077      2.37200      7.66038         0.001995     -0.009688     -0.008773
      6.57688     10.84283      0.31766         0.000403      0.001220     -0.002782
      6.40097      5.81892      1.59186         0.004160     -0.006832     -0.000533
      3.79172      3.18607      1.80202         0.002612      0.000347      0.002832
      0.76116     17.06074      4.42531         0.001248     -0.002233      0.007160
      0.60276      6.92139      7.58685         0.000565      0.002231      0.000042
     -0.16887     10.42733      8.22152         0.002518      0.001036      0.000839
      0.75847     13.29297      5.52201         0.003208      0.002098      0.004626
     -0.73679     16.01247      7.87211        -0.000913     -0.001625     -0.002103
     -2.91524      7.94031      8.45243        -0.001171     -0.002618      0.003006
     -2.91682     17.88279      5.44463        -0.000409      0.008183      0.001068
     -2.99593     12.94873      6.91403         0.001399     -0.005488      0.002889
      7.90600     11.28175      3.76736         0.001770      0.001775     -0.004082
     10.10917      1.34964      1.90840         0.001893     -0.002854      0.002458
      6.46051     10.24296      7.13389        -0.001002      0.003337     -0.002522
      7.09917      5.06805      7.40538        -0.001035     -0.001636     -0.001319
      6.95813     14.90873      4.42819         0.003516     -0.000537      0.003412
      7.81401      7.67718      4.94061        -0.001103      0.002888     -0.005088
      4.26357     17.31520      3.10906        -0.002910     -0.001992     -0.000406
      4.25527     12.24557      4.61603         0.001906     -0.001103      0.001567
      4.39516      7.30982      6.23864        -0.001375      0.000010      0.003811
      2.01355      4.19634      5.20169         0.002233      0.000720     -0.000155
      0.64003      3.15392      8.69469        -0.003772      0.002148     -0.004602
      3.01450      6.82774      2.48009         0.001591      0.003383      0.002602
      1.52228      9.79838      4.87367         0.000429      0.000320     -0.001208
      2.81557     10.67110      1.58985        -0.001029     -0.002632     -0.004258
      2.14851     14.32820      2.31430         0.001234      0.000207      0.000786
     -0.66092      6.62939      3.90369        -0.001078     -0.006865      0.001886
     -0.51973     16.60222      0.98302        -0.001360     -0.000991      0.002114
     -0.61067     11.72396      2.43484        -0.003357      0.003592      0.000923
      5.57463     13.91647      7.84749        -0.000011      0.002128     -0.001007
      5.64859     17.50775      6.74061        -0.001185      0.000153      0.000154
      9.37901      8.64229      1.43374        -0.001494      0.002121      0.001135
      8.63095      3.84433      4.27434         0.000999     -0.002573     -0.000683
      8.67743     13.93406      1.23033        -0.000335     -0.001838     -0.002122
     10.18927      4.88878      0.62001        -0.002464      0.000734     -0.000139
      6.74881     17.58859      4.31414        -0.003103      0.001196     -0.003902
     -0.46936     18.29799      6.53351         0.000298      0.001408      0.000791
      6.70420     12.58792      5.78568         0.006588      0.002682      0.001718
      9.05450     11.29194      1.32041         0.001688     -0.002988      0.001079
      3.18294     10.50491      7.70355        -0.002597     -0.003246     -0.001019
      7.56580      2.71640      0.22324        -0.001507      0.001214     -0.000832
      3.29778     15.36516      5.80974        -0.005071      0.002503      0.005091
     -1.75468     14.81839      3.94463         0.003241      0.000533     -0.001160
     -1.76247      4.74145      7.00920         0.001608      0.000771     -0.001726
     -1.79697      9.75492      5.41945        -0.000309      0.000879      0.001744
      5.35080      9.17818      3.27268        -0.002343     -0.004216      0.000575
      5.31637      4.05458      4.65376        -0.001548      0.000778     -0.001407
      5.37486     14.10309      1.62963        -0.001130     -0.000362     -0.002160
     -4.00839     16.11677      8.53620         0.000444      0.000783      0.002145
      0.54572      3.43215      2.32275         0.000519      0.001367      0.003665
      0.49553      8.33702      0.86233         0.002177     -0.000315      0.000231
     -0.43211     13.22811      8.08660         0.000196      0.003188     -0.003147
      1.86168      7.00334      5.06107        -0.006761     -0.000289     -0.006208
      4.51547     19.03414      8.80489        -0.003089      0.000493     -0.000429
      8.92433      6.21421      2.78517         0.005071      0.006420      0.004391
      4.01392      5.48163      0.51109        -0.000904      0.000861      0.001506
      6.79622      7.64846      7.31630         0.003435      0.000738     -0.000662
      1.79234     12.01744      3.53475        -0.001150      0.000113     -0.001364
      1.85603     16.95999      2.05000        -0.003428     -0.001636     -0.000446
 -----------------------------------------------------------------------------------
    total drift:                                0.004464      0.005517      0.004562
```

Its 60 atoms have −741.7675 eV, or −12.36279 eV each, and its largest force is 0.013 eV/Å. Those leftover forces are taken off the slab's, and the work that they do is added back to its energy, so that only the face moves the atoms.

The slab's point 1:

```
       N       E                     dE             d eps       ncg     rms          rms(c)
DAV:   1    -0.731219505347E+03   -0.73122E+03   -0.57736E-05   552   0.204E-02    0.275E-01
DAV:   2    -0.731219569966E+03   -0.64619E-04   -0.14402E-05   536   0.160E-02    0.207E-01
DAV:   3    -0.731219830266E+03   -0.26030E-03   -0.71444E-05   592   0.217E-02    0.108E-01
DAV:   4    -0.731219823322E+03    0.69433E-05   -0.13822E-05   520   0.128E-02    0.117E-01
DAV:   5    -0.731219797969E+03    0.25353E-04   -0.41840E-06   456   0.108E-02    0.114E-01
DAV:   6    -0.731219961828E+03   -0.16386E-03   -0.27901E-05   464   0.173E-02    0.112E-01
DAV:   7    -0.731220008174E+03   -0.46345E-04   -0.27116E-05   560   0.153E-02    0.603E-02
DAV:   8    -0.731220123846E+03   -0.11567E-03   -0.29048E-05   520   0.177E-02    0.780E-02
DAV:   9    -0.731220146031E+03   -0.22185E-04   -0.91753E-06   512   0.141E-02    0.726E-02
DAV:  10    -0.731220157119E+03   -0.11088E-04   -0.71741E-06   464   0.120E-02
   1 F= -.73122016E+03 E0= -.73122016E+03  d E =-.286294E-38

  FREE ENERGIE OF THE ION-ELECTRON SYSTEM (eV)
  ---------------------------------------------------
  free  energy   TOTEN  =      -731.22015712 eV

  energy  without entropy=     -731.22015712  energy(sigma->0) =     -731.22015712

 dipolmoment           0.000000      0.000000      0.775935 electrons x Angstroem

 POSITION                                       TOTAL-FORCE (eV/Angst)
 -----------------------------------------------------------------------------------
      0.71411     12.64459      7.23641         0.018387     -0.016694      0.051669
      4.09086      6.49833      8.25643         0.005454      0.056610      0.093328
      6.73133      1.23462      8.59922         0.071220     -0.086201      0.125139
      7.87764     11.19604      9.30821        -0.017723      0.026151      0.066655
     -0.60309      7.13057      8.88421         0.003682      0.049689      0.088357
      9.18098      3.83228      9.45943        -0.036371     -0.064203      0.088688
      3.03125      0.69277     10.04852        -0.036467     -0.018483      0.091353
      7.13290     14.88513      9.87473         0.000158     -0.014222      0.026863
      4.18867     12.33542     10.13684         0.048478      0.022049      0.004199
      1.71172      9.72134     10.18556         0.016597      0.029755      0.026447
      7.85798      7.58155     10.38373        -0.048746      0.102619      0.129812
      2.01355      4.19634     10.71685        -0.213735     -0.071806      0.074958
     11.44344      1.48818     10.95979        -0.118976     -0.075156      0.113225
      0.75847     13.29297     11.03717        -0.024290     -0.006550      0.009564
      4.39516      7.30982     11.75380        -0.042175      0.111156      0.213699
      7.88215      1.11314     12.25577        -0.089217      0.144913      0.291499
      9.13077     12.94873     12.42919        -0.096518     -0.071459     -0.264204
      6.46051     10.24296     12.64905        -0.068850      0.193302     -0.283696
      7.09917      5.06805     12.92054         0.009009     -0.178229      0.075363
      0.60276      6.92139     13.10201         0.127637     -0.254704     -0.795854
      4.17077      2.37200     13.17554         0.086011     -0.034207      0.009418
      5.57463     13.91647     13.36265         0.062913      0.039883      0.068732
     -0.73679     16.01247     13.38727         0.017723      0.280422      0.081206
     -0.16887     10.42733     13.73668        -0.206345     -0.043441     -0.103388
      9.21146      7.94031     13.96759         0.281777      0.093843      0.009949
      0.83795      3.40328     14.27246         0.008777      0.002886     -0.039461
      2.19643     13.26615     14.66953         0.002496      0.015875     -0.026079
      5.73984      8.00133     15.12918         0.022907     -0.017409     -0.047437
      9.41915      3.03386     15.35795        -0.032918      0.022816     -0.024292
      6.26362      0.23853     16.02849         0.002246     -0.012060     -0.050585
      5.79980     12.48710     17.15055         0.001847      0.005967     -0.100839
     10.01910     13.66940     15.82395        -0.008526      0.019571     -0.059491
      1.79675      8.56295     16.15081         0.010429     -0.003550     -0.029919
     10.95464      6.32223     16.68721         0.059004     -0.023794     -0.050348
      5.26719      3.94038     16.45710        -0.012218     -0.009835     -0.055711
      0.58037      2.70326     18.03580        -0.012385      0.010398     -0.069904
      8.97533      1.10347      9.87209        -0.094914      0.096989     -0.085284
      6.70420     12.58792     11.30084         0.515988     -0.013804     -0.469090
      1.76419      1.90339     12.04867         0.116757     -0.075114     -0.298635
      4.41496     14.05054     15.74475         0.024787     -0.012479      0.115177
      5.26827      9.35156      9.30101         0.001617     -0.072550     -0.005813
     -1.64271     14.91420      9.65338        -0.013909      0.022901     -0.005512
      5.08694      3.56510     10.09769         0.019551     -0.016056     -0.050924
     10.32973      9.75492     10.93461        -0.011753      0.097982      0.125034
      3.29778     15.36516     11.32490        -0.079655      0.257038     -0.110810
     10.36423      4.74145     12.52436         0.058913     -0.047773     -0.069106
      3.18294     10.50491     13.21871        -0.043803     -0.274307      0.186191
      8.11831     16.11677     14.05136         0.217321     -0.165374     -0.014014
      3.29510      5.90995     14.70980         0.019853      0.009795      0.007221
      8.07839     11.16438     15.33848         0.007634      0.010558      0.034530
      2.93283      1.38539     16.19038         0.032367     -0.017119      0.000937
      7.76225      5.97301     16.37899        -0.048422      0.041181      0.045868
      9.02571      6.25564      8.39063         0.062206     -0.054944     -0.261642
      2.05058      6.87147     10.20298        -0.045330     -0.000117     -0.099724
     -0.43211     13.22811     13.60176        -0.332058      0.121636      0.769070
      6.66477      2.59658     14.44456         0.013075     -0.008567      0.001318
      1.87795     12.02527      9.18107        -0.043616     -0.029394     -0.066544
      6.79622      7.64846     12.83146        -0.222863      0.002187      0.400246
     -0.33837      8.20672     15.02009         0.033157     -0.023767      0.010871
     -0.52973      3.94466     16.33377         0.021806     -0.074804      0.101720
 -----------------------------------------------------------------------------------
    total drift:                               -0.003752     -0.007684     -0.018510
```

The slab's point 2:

```
       N       E                     dE             d eps       ncg     rms          rms(c)
DAV:   1    -0.724477219158E+03   -0.72448E+03   -0.87720E+02   736   0.514E+01    0.235E+01
DAV:   2    -0.731193432971E+03   -0.67162E+01   -0.65613E+01   944   0.190E+01    0.335E+00
DAV:   3    -0.731355187921E+03   -0.16175E+00   -0.22218E+00  1008   0.379E+00    0.428E+00
DAV:   4    -0.731333914076E+03    0.21274E-01   -0.15035E-01  1032   0.949E-01    0.437E+00
DAV:   5    -0.731318640337E+03    0.15274E-01   -0.24198E-02  1080   0.332E-01    0.375E+00
DAV:   6    -0.731295410898E+03    0.23229E-01   -0.29020E-02   896   0.282E-01    0.255E+00
DAV:   7    -0.731284856718E+03    0.10554E-01   -0.78497E-02   928   0.416E-01    0.900E-01
DAV:   8    -0.731288505869E+03   -0.36492E-02   -0.14667E-02  1104   0.263E-01    0.723E-01
DAV:   9    -0.731288573052E+03   -0.67183E-04   -0.14298E-03   992   0.775E-02    0.590E-01
DAV:  10    -0.731289183536E+03   -0.61048E-03   -0.97381E-04   832   0.924E-02    0.396E-01
DAV:  11    -0.731287837094E+03    0.13464E-02   -0.34066E-03   824   0.115E-01    0.104E-01
DAV:  12    -0.731287906778E+03   -0.69684E-04   -0.14612E-03   968   0.665E-02    0.165E-01
DAV:  13    -0.731288071354E+03   -0.16458E-03   -0.91559E-05   736   0.286E-02    0.157E-01
DAV:  14    -0.731289256368E+03   -0.11850E-02   -0.73782E-04   744   0.710E-02    0.115E-01
DAV:  15    -0.731289373809E+03   -0.11744E-03   -0.40855E-04   808   0.324E-02    0.637E-02
DAV:  16    -0.731289557211E+03   -0.18340E-03   -0.40615E-05   616   0.182E-02    0.596E-02
DAV:  17    -0.731289957821E+03   -0.40061E-03   -0.34851E-05   552   0.163E-02    0.515E-02
DAV:  18    -0.731291786744E+03   -0.18289E-02   -0.30657E-04   736   0.398E-02    0.725E-02
DAV:  19    -0.731292061018E+03   -0.27427E-03   -0.12467E-04   704   0.194E-02    0.650E-02
DAV:  20    -0.731292141720E+03   -0.80702E-04   -0.99562E-06   496   0.137E-02    0.637E-02
DAV:  21    -0.731292706555E+03   -0.56484E-03   -0.27016E-05   544   0.161E-02    0.388E-02
DAV:  22    -0.731293672744E+03   -0.96619E-03   -0.20496E-04   712   0.277E-02    0.283E-02
DAV:  23    -0.731293722081E+03   -0.49337E-04   -0.40964E-05   616   0.175E-02    0.214E-02
DAV:  24    -0.731293733265E+03   -0.11184E-04   -0.64336E-06   520   0.113E-02
   1 F= -.73129373E+03 E0= -.73129373E+03  d E =-.146857E-33

  FREE ENERGIE OF THE ION-ELECTRON SYSTEM (eV)
  ---------------------------------------------------
  free  energy   TOTEN  =      -731.29373326 eV

  energy  without entropy=     -731.29373326  energy(sigma->0) =     -731.29373326

 dipolmoment           0.000000      0.000000      0.802290 electrons x Angstroem
```

The slab's point 3, which is its lowest:

```
       N       E                     dE             d eps       ncg     rms          rms(c)
DAV:   1    -0.729752922799E+03   -0.72975E+03   -0.22883E+02   736   0.274E+01    0.646E+00
DAV:   2    -0.731249440267E+03   -0.14965E+01   -0.14519E+01   880   0.867E+00    0.129E+00
DAV:   3    -0.731310885209E+03   -0.61445E-01   -0.67312E-01  1000   0.217E+00    0.118E+00
DAV:   4    -0.731307488418E+03    0.33968E-02   -0.47597E-02  1056   0.508E-01    0.111E+00
DAV:   5    -0.731301179460E+03    0.63090E-02   -0.94564E-03   944   0.206E-01    0.867E-01
DAV:   6    -0.731298960613E+03    0.22188E-02   -0.10343E-02   920   0.156E-01    0.571E-01
DAV:   7    -0.731299425221E+03   -0.46461E-03   -0.13074E-02   928   0.184E-01    0.206E-01
DAV:   8    -0.731300627951E+03   -0.12027E-02   -0.44126E-03  1032   0.133E-01    0.175E-01
DAV:   9    -0.731300657859E+03   -0.29908E-04   -0.65678E-04   888   0.539E-02    0.161E-01
DAV:  10    -0.731300722789E+03   -0.64930E-04   -0.13200E-04   736   0.244E-02    0.130E-01
DAV:  11    -0.731300849318E+03   -0.12653E-03   -0.10739E-04   648   0.236E-02    0.712E-02
DAV:  12    -0.731301017126E+03   -0.16781E-03   -0.92124E-05   712   0.255E-02    0.295E-02
DAV:  13    -0.731301064692E+03   -0.47566E-04   -0.20808E-05   504   0.155E-02    0.248E-02
DAV:  14    -0.731301161592E+03   -0.96901E-04   -0.17769E-05   488   0.168E-02    0.178E-02
DAV:  15    -0.731301355890E+03   -0.19430E-03   -0.53381E-05   608   0.205E-02    0.117E-02
DAV:  16    -0.731301444642E+03   -0.88752E-04   -0.33946E-05   576   0.167E-02    0.171E-02
DAV:  17    -0.731301470159E+03   -0.25517E-04   -0.10634E-05   472   0.147E-02    0.131E-02
DAV:  18    -0.731301535534E+03   -0.65375E-04   -0.11603E-05   512   0.122E-02    0.866E-03
DAV:  19    -0.731301687217E+03   -0.15168E-03   -0.35571E-05   528   0.167E-02    0.640E-03
DAV:  20    -0.731301722139E+03   -0.34922E-04   -0.10304E-05   520   0.142E-02    0.477E-03
DAV:  21    -0.731301774833E+03   -0.52694E-04   -0.10100E-05   496   0.119E-02    0.389E-03
DAV:  22    -0.731301824443E+03   -0.49610E-04   -0.98685E-06   512   0.134E-02    0.383E-03
DAV:  23    -0.731301885589E+03   -0.61146E-04   -0.16408E-05   528   0.121E-02    0.295E-03
DAV:  24    -0.731301902327E+03   -0.16738E-04   -0.68988E-06   520   0.118E-02
   1 F= -.73130190E+03 E0= -.73130190E+03  d E =-.140287E-34

  FREE ENERGIE OF THE ION-ELECTRON SYSTEM (eV)
  ---------------------------------------------------
  free  energy   TOTEN  =      -731.30190233 eV

  energy  without entropy=     -731.30190233  energy(sigma->0) =     -731.30190233

 dipolmoment           0.000000      0.000000      0.820897 electrons x Angstroem

 POSITION                                       TOTAL-FORCE (eV/Angst)
 -----------------------------------------------------------------------------------
      0.60950     12.48168      7.27380         0.002103      0.003021     -0.002857
      4.10843      6.55443      8.27729        -0.001067     -0.025296     -0.000985
      6.67223      0.92358      8.73821        -0.029725     -0.000786     -0.012231
      7.88314     11.20103      9.33041         0.002455      0.010423      0.001257
     -0.67503      7.06242      9.04658        -0.003762     -0.000798      0.008860
      8.86704      3.81492      9.50490        -0.011328     -0.019496      0.011203
      3.00030      0.66063     10.07086         0.002094     -0.004646      0.004781
      7.18207     14.87668      9.90629         0.004438     -0.001497      0.002045
      4.20980     12.37360     10.06258         0.000824     -0.000938      0.000428
      1.73529      9.72055     10.25031        -0.001751      0.005613      0.000334
      7.86802      7.61072     10.38973        -0.006385      0.011494      0.005564
      2.01355      4.19634     10.71685        -0.158268     -0.080517      0.032881
     11.44344      1.48818     10.95979        -0.198483     -0.003466      0.051397
      0.75847     13.29297     11.03717        -0.002023     -0.021388     -0.006101
      4.39516      7.30982     11.75380        -0.052775      0.108092      0.239161
      7.88215      1.11314     12.25577        -0.071642      0.131994      0.330338
      9.13077     12.94873     12.42919        -0.068853     -0.087904     -0.257948
      6.46051     10.24296     12.64905        -0.081614      0.202267     -0.281279
      7.09917      5.06805     12.92054         0.014893     -0.140955      0.057903
      0.60276      6.92139     13.10201         0.162989     -0.288474     -0.872586
      4.17077      2.37200     13.17554         0.097306     -0.048660     -0.039872
      5.57463     13.91647     13.36265         0.077615      0.042334      0.032015
     -0.73679     16.01247     13.38727         0.019026      0.279155      0.068683
     -0.16887     10.42733     13.73668        -0.217185     -0.044279     -0.062883
      9.21146      7.94031     13.96759         0.323935      0.095437      0.058654
      0.84568      3.39923     14.24248        -0.003580     -0.001887      0.000774
      2.20831     13.33193     14.63301         0.003810      0.006339     -0.002784
      5.74472      7.99109     15.11970        -0.000106      0.000918      0.001425
      9.40752      3.03752     15.33886         0.003296     -0.005491      0.004754
      6.32246      0.22422     15.98711         0.001763      0.001006     -0.000732
      5.78297     12.32074     17.01257        -0.003792     -0.004470     -0.005236
      9.99469     13.71431     15.79329        -0.002188      0.001402      0.001272
      1.80779      8.55544     16.12996         0.013403      0.017880      0.007917
     11.01255      6.22669     16.62389        -0.002621     -0.005859      0.001088
      5.26228      3.93824     16.42272         0.003233     -0.007677      0.004063
      0.58459      2.48584     17.96061        -0.002878     -0.005522      0.002238
      8.96342      1.07984      9.88312         0.006751      0.014037     -0.003695
      6.70420     12.58792     11.30084         0.478121     -0.006357     -0.407571
      1.76419      1.90339     12.04867         0.083173     -0.070363     -0.238416
      4.44112     14.02947     15.75249        -0.015180     -0.030105      0.005639
      5.28121      9.34759      9.34226        -0.001736     -0.003771     -0.003959
     -1.66514     14.89577      9.68302         0.004526     -0.001454     -0.001899
      5.08748      3.43463     10.04143         0.001099      0.005545     -0.004728
     10.32973      9.75492     10.93461        -0.000854      0.111099      0.139332
      3.29778     15.36516     11.32490        -0.077022      0.215281     -0.070807
     10.36423      4.74145     12.52436         0.049362     -0.026418     -0.070567
      3.18294     10.50491     13.21871        -0.025698     -0.245372      0.232310
      8.11831     16.11677     14.05136         0.205771     -0.161187     -0.019104
      3.30858      5.90025     14.68373        -0.001970     -0.000915     -0.002433
      8.15874     11.13510     15.29759         0.005846     -0.001560     -0.000636
      2.99770      1.28034     16.12591        -0.003520      0.001080      0.000975
      7.75006      6.00675     16.43687        -0.000609     -0.007038      0.004697
      8.97448      6.23134      8.37062         0.020063      0.011349     -0.006172
      2.04921      6.87344     10.20436        -0.006440     -0.001407     -0.009773
     -0.43211     13.22811     13.60176        -0.314879      0.131829      0.720947
      6.67714      2.60483     14.42353        -0.004794      0.004343     -0.001282
      1.87659     12.00396      9.19095        -0.001902     -0.008209     -0.000007
      6.79622      7.64846     12.83146        -0.214888     -0.038055      0.361779
     -0.33021      8.18884     15.01579         0.003851     -0.005431     -0.000387
     -0.51001      3.82831     16.34143        -0.002233     -0.004287     -0.007785
 -----------------------------------------------------------------------------------
    total drift:                                0.002599     -0.004874      0.039371
```

The whole job in r²SCAN+rVV10, with the crystal's run, took 87 minutes on a machine with 16 CPU cores. For each point the relaxation's driver returned the following. Its force is the largest on a free atom, after the crystal's are taken off.

| Point | Energy (eV) | Work added back (eV) | Largest force (eV/Å) | Surface energy (J/m²) | Expected further fall (J/m²) | Electronic cycles |
| --- | --- | --- | --- | --- | --- | --- |
| 1 | −731.2202 | −0.0027 | 0.278 | 0.4249 | 0.0026 | 10 |
| 2 | −731.2937 | −0.0027 | 0.050 | 0.4219 | 0.0004 | 24 |
| 3 | −731.3019 | −0.0025 | 0.032 | 0.4216 | 0.0001 | 24 |

At the lowest point, γ = (E_slab + W − N e_crystal)/2A = (−731.3019 + (−0.0025) − 60 × (−12.36279))/(2 × 198.81) = 0.02631 eV/Å², or 0.422 J/m². PET-MAD gave 0.430. The largest force on a held atom is 0.93 eV/Å. The relaxation ends here, since the forces on free atoms are under 0.04 eV/Å.

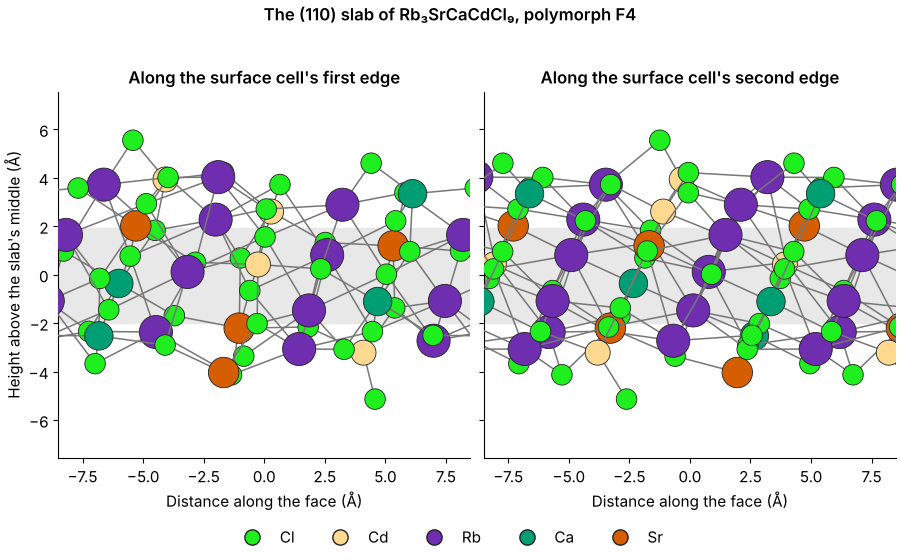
The (110) slab at its lowest point in DFT, seen edge on from two directions, with vacuum above and below. The grey band spans the atoms that were held where the crystal has them.

To test the thickness, the same cut is relaxed in PET-MAD with more repeats and a deeper skin of free atoms, in the cut's own symmetry. It returned:

| Atoms | Thickness (Å) | Energy (eV) | Crystal's energy per atom (eV) | γ (J/m²) |
| --- | --- | --- | --- | --- |
| 60 | 8.92 | −234.4275 | −4.084973 | 0.4300 |
| 120 | 17.94 | −481.2869 | −4.084973 | 0.3590 |
| 180 | 26.97 | −726.7669 | −4.084973 | 0.3436 |

Once relaxed it has Cl outermost. The atom that moved most is Cl 36, by 2.26 Å. The atoms are numbered in the order of VASP's output. In the table x and y lie in the face and z is the height above the slab's middle, all in Å. The move is from the atom's place in the crystal, and a positive outward move is away from the middle. Neighbours are counted out to the bonds' cutoffs.

| Atom | x | y | z | Move | Outward | Neighbours in the crystal, as cut and relaxed |
| --- | --- | --- | --- | --- | --- | --- |
| Cl 1 | 0.610 | 12.482 | −5.134 | 1.588 | +0.676 | 6, 3, 1 |
| Cl 2 | 4.108 | 6.554 | −4.131 | 1.162 | −0.282 | 4, 2, 3 |
| Cl 3 | 6.672 | 0.924 | −3.670 | 0.209 | −0.114 | 6, 3, 3 |
| Cl 4 | 7.883 | 11.201 | −3.078 | 0.097 | −0.048 | 4, 3, 3 |
| Cl 5 | −0.675 | 7.062 | −3.361 | 0.571 | +0.372 | 6, 4, 3 |
| Cl 6 | 8.867 | 3.815 | −2.903 | 0.371 | +0.285 | 4, 4, 4 |
| Cl 7 | 3.000 | 0.661 | −2.337 | 0.131 | −0.130 | 4, 3, 4 |
| Cl 8 | 7.182 | 14.877 | −2.502 | 0.229 | +0.037 | 5, 4, 3 |
| Cl 9 | 4.210 | 12.374 | −2.345 | 0.152 | +0.069 | 6, 5, 5 |
| Cl 10 | 1.735 | 9.721 | −2.158 | 0.266 | +0.139 | 4, 4, 5 |
| Cl 11 | 7.868 | 7.611 | −2.018 | 0.108 | +0.066 | 4, 4, 4 |
| Cl 12 | 2.014 | 4.196 | −1.691 | held |  | 4, 3, 3 |
| Cl 13 | 11.443 | 1.488 | −1.448 | held |  | 6, 5, 5 |
| Cl 14 | 0.758 | 13.293 | −1.371 | held |  | 4, 4, 4 |
| Cl 15 | 4.395 | 7.310 | −0.654 | held |  | 6, 6, 5 |
| Cl 16 | 7.882 | 1.113 | −0.152 | held |  | 4, 4, 4 |
| Cl 17 | 9.131 | 12.949 | 0.021 | held |  | 6, 6, 6 |
| Cl 18 | 6.461 | 10.243 | 0.241 | held |  | 4, 4, 5 |
| Cl 19 | 7.099 | 5.068 | 0.513 | held |  | 4, 4, 5 |
| Cl 20 | 0.603 | 6.921 | 0.694 | held |  | 4, 4, 4 |
| Cl 21 | 4.171 | 2.372 | 0.768 | held |  | 5, 5, 5 |
| Cl 22 | 5.575 | 13.916 | 0.955 | held |  | 4, 4, 4 |
| Cl 23 | −0.737 | 16.012 | 0.979 | held |  | 4, 4, 5 |
| Cl 24 | −0.169 | 10.427 | 1.329 | held |  | 4, 4, 4 |
| Cl 25 | 9.211 | 7.940 | 1.560 | held |  | 6, 6, 6 |
| Cl 26 | 0.846 | 3.399 | 1.834 | 0.322 | +0.033 | 4, 4, 5 |
| Cl 27 | 2.208 | 13.332 | 2.225 | 0.351 | −0.228 | 5, 4, 3 |
| Cl 28 | 5.745 | 7.991 | 2.712 | 0.395 | −0.044 | 4, 3, 4 |
| Cl 29 | 9.408 | 3.038 | 2.931 | 0.233 | −0.187 | 6, 5, 5 |
| Cl 30 | 6.322 | 0.224 | 3.579 | 0.230 | +0.213 | 4, 3, 3 |
| Cl 31 | 5.783 | 12.321 | 4.605 | 1.684 | +1.036 | 4, 3, 2 |
| Cl 32 | −2.132 | 13.714 | 3.385 | 0.644 | −0.340 | 4, 2, 3 |
| Cl 33 | 1.808 | 8.555 | 3.722 | 0.086 | −0.005 | 6, 3, 3 |
| Cl 34 | −1.114 | 6.227 | 4.216 | 0.583 | +0.279 | 4, 3, 3 |
| Cl 35 | 5.262 | 3.938 | 4.015 | 0.361 | −0.029 | 4, 3, 4 |
| Cl 36 | 12.711 | 2.486 | 5.553 | 2.258 | +1.103 | 5, 3, 2 |
| Ca 37 | 8.963 | 1.080 | −2.525 | 0.128 | −0.054 | 6, 5, 5 |
| Ca 38 | 6.704 | 12.588 | −1.107 | held |  | 6, 6, 6 |
| Ca 39 | 1.764 | 1.903 | −0.359 | held |  | 6, 6, 6 |
| Ca 40 | 4.441 | 14.029 | 3.344 | 0.154 | −0.111 | 6, 4, 4 |
| Rb 41 | 5.281 | 9.348 | −3.066 | 0.584 | −0.554 | 8, 5, 7 |
| Rb 42 | −1.665 | 14.896 | −2.725 | 0.253 | −0.223 | 8, 6, 6 |
| Rb 43 | 5.087 | 3.435 | −2.367 | 0.673 | +0.127 | 8, 6, 7 |
| Rb 44 | 10.330 | 9.755 | −1.473 | held |  | 8, 8, 7 |
| Rb 45 | 3.298 | 15.365 | −1.083 | held |  | 8, 7, 6 |
| Rb 46 | 10.364 | 4.741 | 0.116 | held |  | 8, 8, 7 |
| Rb 47 | 3.183 | 10.505 | 0.811 | held |  | 8, 8, 7 |
| Rb 48 | 8.118 | 16.117 | 1.643 | held |  | 8, 7, 7 |
| Rb 49 | 3.309 | 5.900 | 2.276 | 0.538 | −0.083 | 8, 7, 7 |
| Rb 50 | 8.159 | 11.135 | 2.890 | 0.144 | −0.108 | 8, 5, 6 |
| Rb 51 | 2.998 | 1.280 | 3.718 | 0.863 | −0.047 | 8, 5, 6 |
| Rb 52 | 7.750 | 6.007 | 4.029 | 0.612 | −0.429 | 8, 5, 6 |
| Sr 53 | 8.974 | 6.231 | −4.037 | 0.088 | −0.070 | 6, 3, 3 |
| Sr 54 | 2.049 | 6.873 | −2.204 | 0.436 | +0.372 | 6, 6, 6 |
| Sr 55 | −0.432 | 13.228 | 1.194 | held |  | 6, 6, 6 |
| Sr 56 | 6.677 | 2.605 | 2.016 | 0.131 | +0.103 | 6, 6, 6 |
| Cd 57 | 1.877 | 12.004 | −3.217 | 0.165 | −0.141 | 6, 4, 4 |
| Cd 58 | 6.796 | 7.648 | 0.423 | held |  | 6, 6, 6 |
| Cd 59 | −0.330 | 8.189 | 2.608 | 0.170 | −0.039 | 6, 5, 5 |
| Cd 60 | −0.510 | 3.828 | 3.933 | 0.609 | −0.252 | 6, 4, 4 |

These are the cut slab's bonds that have an atom within 2 Å of the outermost ones, with the same pairs of atoms after relaxing.

| Bond | Count | Mean and range as cut (Å) | Relaxed (Å) |
| --- | --- | --- | --- |
| Cd–Cl | 10 | 2.638 (2.58 to 2.70) | 2.494 (2.35 to 2.66) |
| Ca–Cl | 3 | 2.706 (2.67 to 2.78) | 2.567 (2.51 to 2.62) |
| Sr–Cl | 7 | 2.816 (2.80 to 2.83) | 2.788 (2.67 to 2.97) |
| Rb–Cl | 23 | 3.510 (3.30 to 3.80) | 3.736 (3.11 to 5.34) |

No surface stress is taken from this slab, since a held atom is under more than 0.5 eV/Å or has lost a neighbour.

By Tersoff and Hamann's rule, an STM's current follows the density of the states between the Fermi level and the bias, at the tip. The tip is set to follow the density that those states have on average 2.5 Å above the outermost atom, or 8 times their largest near 5 Å if that is more. From VASP's partial densities the program returned:

| States | Window on the slab's zero (eV) | Levels in it | Density followed (e/Å³) | Lowest and highest tip (Å) | Corrugation (Å) |
| --- | --- | --- | --- | --- | --- |
| filled | −4.39 to −3.88 | 9 | 1.08e−05 | −1.84 and 2.15 | at least 3.99 |
| empty | −0.22 to 0.29 | 2 | 9.27e−06 | −0.69 and 3.57 | at least 4.26 |

The tip is kept between −2.0 and 5 Å. An image that rests on few levels depends on the k-mesh. A crystal with a gap would have to be doped, or be a thin film on a conductor, to be imaged.

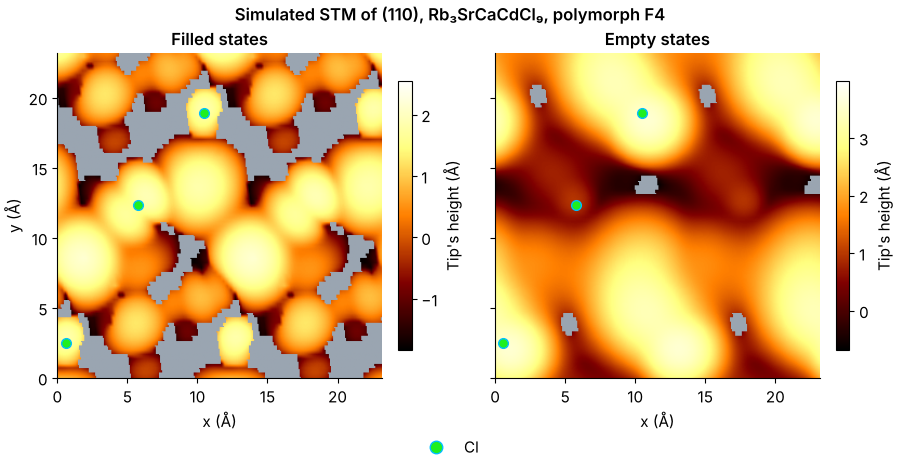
The (110) slab's upper side in a simulated constant-current STM, from its filled and empty states within 0.5 eV of the gap. Heights are from the outermost atom, and the atoms within 1.2 Å of that are marked in the left half. In the grey areas the tip came within 1.5 Å of an atom, or within 0.15 Å of its lowest allowed height, before it reached that current, and gaps of under about 1 Å between such areas are grey too.

### What the slabs give

| Face | DFT (J/m²) | PET-MAD (J/m²) | Ratio | 2γ in DFT (meV/Å²) |
| --- | --- | --- | --- | --- |
| (001) | 0.288 | 0.294 | 0.98 | 36.0 |
| (010) | 0.322 | 0.327 | 0.98 | 40.1 |
| (110) | 0.422 | 0.430 | 0.98 | 52.6 |

The errors of (001) in J/m² are 0.000 for further relaxation, 0.006 for the thickness and 0.000 for the mesh, which combine as √(0.000² + 0.006² + 0.000²) = 0.006. The errors of (010) in J/m² are 0.000 for further relaxation, 0.012 for the thickness and 0.000 for the mesh, which combine as √(0.000² + 0.012² + 0.000²) = 0.012. The errors of (110) in J/m² are 0.000 for further relaxation, 0.086 for the thickness and 0.000 for the mesh, which combine as √(0.000² + 0.086² + 0.000²) = 0.086. The mesh's was found on (001), and is taken for every face. The error bars cover further relaxation, the thickness and the mesh. They don't cover the functional's own error.

The least work that parts the crystal along (001) is that of making two faces, 2γ = 0.576 J/m². A real crack takes more.

### Other orderings of this polymorph

Each of these is ranked in the same way, and the faces below are calculated in DFT. Its indices refer to its own conventional cell, so they needn't name the same plane.

#### F4-1518

It stands for 21% of the weight, and its P1 cell has a = 10.495, b = 12.033 and c = 16.583 Å, α = 82.0°, β = 72.1° and γ = 64.3°. In PET-MAD its faces have (001) 0.294, (010) 0.318, (211) 0.321, (111) 0.418, (1 0 −1) 0.423, (0 2 −3) 0.432, (101) 0.437, (1 1 −1) 0.441, (110) 0.441, (011) 0.447, (100) 0.466, (2 −1 1) 0.474 and (0 1 −1) 0.526 J/m².

##### The (001) face of F4-1518

The slab has 60 atoms in 1 repeat of the crystal, and as cut is 14.0 Å thick between its outermost atoms, with 15.9 Å of vacuum. Its surface cell is 10.495 by 12.033 Å at 64.3°, with an area of 113.83 Å², and its k-mesh is 2×2×1. The cut breaks 11 Rb–Cl bonds, 1 Ca–Cl bond, 2 Sr–Cl bonds and 1 Cd–Cl bond in each surface cell. For speed the projectors are applied in real space, here and in the crystal's run. Its two sides differ, so a dipole correction is applied, and the energy is the mean of the two. The 20 atoms nearest the middle are held.

The crystal itself is calculated first, in a cell with the same surface vectors and a 2×2×1 mesh, so that errors of the mesh cancel. VASP printed:

```
  FREE ENERGIE OF THE ION-ELECTRON SYSTEM (eV)
  ---------------------------------------------------
  free  energy   TOTEN  =      -741.75173826 eV

  energy  without entropy=     -741.75173826  energy(sigma->0) =     -741.75173826

 POSITION                                       TOTAL-FORCE (eV/Angst)
 -----------------------------------------------------------------------------------
     13.14100     10.82237      1.65884         0.000995     -0.001801     -0.003970
     12.89321     10.76997      6.53803         0.002970     -0.000987      0.001732
     12.99907     10.78593     12.27255         0.000074      0.003418     -0.001943
      8.49757      2.79888     14.76016        -0.000699      0.002617     -0.000919
      5.19759      2.61122      2.20635         0.000143      0.000518      0.001484
     15.53436      2.70259     13.01088         0.000690      0.001352      0.000945
      7.02381      2.43887      9.33272         0.001086      0.003147      0.002002
      5.28835      2.85494      5.85842        -0.003814      0.002772     -0.000776
      8.55076      2.78283      4.15788        -0.002363     -0.001558      0.000136
      7.61727      5.61989     12.28231        -0.002799     -0.000947      0.002169
      7.84727      5.45970      1.53394        -0.001399     -0.003386      0.002894
      7.80939      5.31460      6.95225        -0.004226      0.000898     -0.001706
     15.56285      8.41795      7.36741        -0.000394     -0.001280     -0.003124
      5.21494      8.01649      1.03616         0.001857     -0.001549     -0.000903
      8.21175      7.96688      9.60321         0.002709     -0.000067     -0.001365
     17.70011      8.34146     14.69130         0.000229      0.002101     -0.001711
      7.27226      8.17188      4.02528         0.000486      0.001620     -0.000212
     15.48821      8.08033     11.64136         0.001403      0.000639      0.000499
      7.71834     10.76562      1.46629         0.001912      0.003646     -0.003161
      8.28489     10.85431      6.87943        -0.003724      0.000321     -0.000060
     17.93107     10.78486     11.91707         0.004421      0.001825     -0.002570
     12.13358      2.74473     14.80162        -0.000478     -0.000285     -0.000880
     10.44428      2.75091      0.88022        -0.000008      0.000578     -0.001650
     10.28698      2.91541     11.09154         0.001874     -0.000763      0.001935
     13.95609      2.88569      9.50635        -0.000212      0.000367      0.001848
     10.38786      2.52301      7.46018         0.000787      0.000081     -0.001134
     12.34711      2.68910      4.09250        -0.002085     -0.000631      0.000355
     12.76560      5.64439     12.05511         0.001586     -0.003805      0.004223
     13.03379      5.41286      1.48934         0.000404     -0.000251      0.003599
     13.23965      5.61713      7.01777        -0.001402     -0.002656      0.002562
     10.56687      7.86939      6.18759        -0.000131     -0.003618      0.001336
     10.38061      8.19470      1.95829         0.000752      0.002358      0.002682
     12.48318      8.39141      9.44337         0.001680     -0.001211     -0.002101
     13.34589      8.13165     14.70583        -0.000794     -0.002469      0.000380
     13.62011      8.01029      4.20132        -0.001317      0.001706      0.000179
     10.27010      8.37015     12.55651         0.001524     -0.000137     -0.001782
      7.78831      2.63231      6.75392        -0.002035     -0.000191      0.000335
      7.83002      2.70857      1.57362        -0.001791      0.000247     -0.001741
     13.06912      8.12004      1.57314        -0.002079     -0.000967     -0.001494
      2.57880      2.66977      1.51582         0.000560     -0.001892      0.001894
     10.16848     10.72315      9.77717         0.001919     -0.000094     -0.003653
     10.30179     10.79553     14.84602        -0.001057     -0.001120     -0.002476
     10.42504     10.75825      4.19198        -0.000294     -0.001153     -0.000391
      5.25716      5.47885      3.91106        -0.000611      0.001297      0.004218
     15.57053      5.64828     14.70290        -0.000111      0.002391      0.001133
     15.79184      5.63508      9.38649        -0.002272      0.004100      0.002176
     15.12347     10.79273      9.59125         0.004099     -0.000450     -0.003146
     15.43973     10.78606     14.89974         0.002249     -0.001047     -0.000633
     15.57365     10.79963      4.18906         0.000510     -0.003671     -0.000468
     10.47111      5.44350      3.91171        -0.000983      0.001490      0.001089
     10.33797      5.64003     14.61431        -0.001346      0.000468      0.002423
     10.56476      5.60481      9.21876        -0.001115      0.000019      0.001783
      7.67137      2.79086     12.06753         0.000690      0.001613     -0.000395
      7.81612      8.11488      6.80162        -0.002917      0.001577     -0.000690
     12.88889      2.78240     12.09463         0.000897      0.000455     -0.000803
     13.13500      2.78382      6.81429        -0.000170     -0.002125      0.000293
      7.79150      8.11613      1.48281         0.000511     -0.000175      0.002523
     18.11810      8.21124     12.12030         0.001915     -0.001806      0.000967
     12.88097      8.20871     12.06782         0.002005     -0.001074     -0.001999
     13.04801      8.19320      6.79938        -0.000309     -0.000456     -0.001940
 -----------------------------------------------------------------------------------
    total drift:                               -0.002573      0.000504      0.000180
```

Its 60 atoms have −741.7517 eV, or −12.36253 eV each, and its largest force is 0.006 eV/Å. Those leftover forces are taken off the slab's, and the work that they do is added back to its energy, so that only the face moves the atoms.

The slab's point 1:

```
       N       E                     dE             d eps       ncg     rms          rms(c)
DAV:   1    -0.737670066711E+03   -0.73767E+03   -0.85959E-05  2696   0.523E-02    0.196E-01
DAV:   2    -0.737670170583E+03   -0.10387E-03   -0.11486E-04  2792   0.230E-02    0.147E-01
DAV:   3    -0.737670659740E+03   -0.48916E-03   -0.92407E-05  2632   0.471E-02    0.531E-02
DAV:   4    -0.737670636284E+03    0.23456E-04   -0.11137E-04  2680   0.185E-02    0.314E-02
DAV:   5    -0.737670655424E+03   -0.19140E-04   -0.75929E-06  1880   0.114E-02    0.268E-02
DAV:   6    -0.737670907235E+03   -0.25181E-03   -0.25964E-05  1960   0.203E-02    0.134E-02
DAV:   7    -0.737671734377E+03   -0.82714E-03   -0.32667E-04  2768   0.673E-02    0.613E-02
DAV:   8    -0.737671748170E+03   -0.13793E-04   -0.22241E-04  2984   0.222E-02    0.529E-02
DAV:   9    -0.737671744684E+03    0.34855E-05   -0.86536E-06  2096   0.103E-02
   1 F= -.73767174E+03 E0= -.73767174E+03  d E =-.761370E-13

  FREE ENERGIE OF THE ION-ELECTRON SYSTEM (eV)
  ---------------------------------------------------
  free  energy   TOTEN  =      -737.67174468 eV

  energy  without entropy=     -737.67174468  energy(sigma->0) =     -737.67174468

 dipolmoment           0.000000      0.000000      0.053792 electrons x Angstroem

 POSITION                                       TOTAL-FORCE (eV/Angst)
 -----------------------------------------------------------------------------------
      6.95819      2.63712      8.05256        -0.016101     -0.006695      0.035128
     12.63943      8.38181      8.25135        -0.003745      0.006067      0.104413
      3.10966      2.64087      8.06538         0.026553     -0.001283      0.020862
      7.87485      8.33667      8.27351        -0.003532     -0.000560      0.071714
     10.28108      2.85981      9.56277        -0.003555      0.015279      0.016641
      5.00763      7.85157     10.54136        -0.005956      0.012755      0.021878
      7.36963     10.80703     10.96258         0.007751      0.009511     -0.004637
     12.71411      5.61856     10.87187        -0.002493     -0.024747     -0.001091
     13.12209     10.79130     11.05176        -0.003927      0.017259      0.000990
      7.82724      5.62188     10.94059        -0.005407     -0.012778      0.004626
     10.26615      8.40325     11.22360         0.011094     -0.009475      0.009791
      5.03800      2.78585     11.56192         0.000536      0.003329     -0.007896
      7.20501      8.34146     13.42254         0.058478     -0.131392      0.008736
     13.34589      8.13165     13.43707        -0.058547      0.011432     -0.000159
      8.49757      2.79888     13.49140        -0.051294      0.015724     -0.100004
      1.63848      2.74473     13.53285         0.038641      0.037937     -0.118653
      5.04624      2.84698     15.39142         0.040344     -0.066254     -0.048695
     10.31200      8.11257     15.54736         0.091705      0.066716     -0.054695
      7.60355      0.01589     15.97749        -0.011344      0.007081      0.040013
      7.63574      5.50893     16.00054        -0.014826     -0.010292      0.011007
     12.94433      5.55577     16.04513        -0.001109     -0.035313      0.023811
      2.53111      0.07265     16.17003        -0.002785      0.024613     -0.028530
      4.98257      8.29077     16.46949         0.000658      0.044100      0.073906
     10.29465      2.70729     16.71755         0.016811     -0.010790      0.172052
     12.41488      8.17988     18.56262        -0.010420      0.007740     -0.009355
      7.01605      2.85656     18.63758        -0.016721     -0.010893     -0.007744
      3.22457      2.82063     18.65544        -0.007744      0.002244      0.022029
      8.42033      8.14597     18.63236        -0.007972     -0.000579     -0.005109
     10.34638      2.76000     20.95351         0.018185     -0.003684      0.007897
      5.14642      8.32543     20.97590        -0.021279     -0.008536     -0.001955
      2.51102      0.00870     20.93278         0.002638      0.037431      0.011845
      7.57315      0.09840     21.06351        -0.013045     -0.009899     -0.013759
     12.93667      5.38688     21.04627        -0.003507     -0.005820     -0.000254
      7.50930      5.68296     21.04193         0.029079     -0.013905      0.008077
     10.02205      8.10057     22.15595        -0.011225      0.030351     -0.012472
      4.89245      2.80285     22.45638        -0.036074     -0.017227     -0.045373
      7.67586      2.76584     16.02702        -0.025550      0.143555     -0.016487
      7.67108      8.21612     16.08433        -0.027307     -0.037858     -0.162940
      2.43198      2.80464     16.08482         0.001302      0.030885     -0.112069
      2.54753      2.70476     21.20893         0.020314     -0.016229     -0.008082
     10.25771      6.06079      8.64653         0.005014      0.002792     -0.029449
      5.03477      5.18388      8.57818        -0.003214      0.013340     -0.003773
     15.50163     10.51417      8.59250        -0.008062     -0.010648     -0.044668
      5.02375      0.05438      8.71850        -0.000665     -0.030536     -0.014771
     10.33797      5.64003     13.34555         0.004860      0.009152      0.148180
      5.07543      5.64828     13.43414         0.010537     -0.003306      0.051477
     10.30179     10.79553     13.57726        -0.046061      0.060715     -0.020963
     15.43973     10.78606     13.63097         0.060121     -0.001156      0.062127
     10.31184      5.41737     18.68416        -0.002665     -0.005902      0.005504
      5.00336      5.66653     18.62683         0.007740      0.005038     -0.000331
      5.12187      0.04565     18.53198        -0.017712     -0.007542     -0.011582
     10.21310      0.06205     18.80358         0.009496     -0.003046     -0.003840
      7.73804      2.76543     10.72535         0.000966      0.010184      0.009768
      2.32796      2.76675     10.74042         0.005471      0.013683      0.018994
     12.75981      8.16041     21.34414         0.016289      0.015456      0.051150
      7.50708      2.89693     21.39581        -0.012375     -0.008190      0.014665
     12.89774      8.22198     10.80002         0.014001     -0.007269     -0.067457
      7.61743      8.22879     10.82380        -0.009933     -0.005208     -0.063324
     12.88856      8.21221     15.99401        -0.033423     -0.122207      0.033970
      7.73135      8.26598     21.09375         0.000994     -0.015149     -0.041135
 -----------------------------------------------------------------------------------
    total drift:                                0.001510      0.006278      0.019650
```

The slab's point 2, which is its lowest:

```
       N       E                     dE             d eps       ncg     rms          rms(c)
DAV:   1    -0.735427740802E+03   -0.73543E+03   -0.23930E+02  2664   0.239E+01    0.105E+01
DAV:   2    -0.737618869176E+03   -0.21911E+01   -0.21265E+01  3792   0.111E+01    0.159E+00
DAV:   3    -0.737698325091E+03   -0.79456E-01   -0.88820E-01  4072   0.221E+00    0.199E+00
DAV:   4    -0.737693207919E+03    0.51172E-02   -0.56854E-02  4112   0.569E-01    0.182E+00
DAV:   5    -0.737687590123E+03    0.56178E-02   -0.91517E-03  4056   0.191E-01    0.154E+00
DAV:   6    -0.737682003093E+03    0.55870E-02   -0.10100E-02  3488   0.165E-01    0.999E-01
DAV:   7    -0.737681133519E+03    0.86957E-03   -0.27187E-02  3552   0.246E-01    0.316E-01
DAV:   8    -0.737682316701E+03   -0.11832E-02   -0.56512E-03  4000   0.161E-01    0.216E-01
DAV:   9    -0.737682690539E+03   -0.37384E-03   -0.48442E-04  3520   0.529E-02    0.200E-01
DAV:  10    -0.737682862090E+03   -0.17155E-03   -0.24302E-04  3520   0.363E-02    0.137E-01
DAV:  11    -0.737682890095E+03   -0.28004E-04   -0.89199E-05  2840   0.205E-02    0.759E-02
DAV:  12    -0.737682934986E+03   -0.44891E-04   -0.20577E-05  2096   0.161E-02    0.523E-02
DAV:  13    -0.737682995012E+03   -0.60026E-04   -0.33369E-05  2248   0.164E-02    0.416E-02
DAV:  14    -0.737683018882E+03   -0.23870E-04   -0.90967E-06  2000   0.147E-02    0.275E-02
DAV:  15    -0.737683073748E+03   -0.54866E-04   -0.23504E-05  2000   0.125E-02    0.203E-02
DAV:  16    -0.737683110018E+03   -0.36270E-04   -0.92950E-06  2048   0.137E-02    0.205E-02
DAV:  17    -0.737683157204E+03   -0.47186E-04   -0.17853E-05  1984   0.117E-02    0.572E-03
DAV:  18    -0.737683166610E+03   -0.94055E-05   -0.64874E-06  2096   0.122E-02
   1 F= -.73768317E+03 E0= -.73768317E+03  d E =-.141574E-39

  FREE ENERGIE OF THE ION-ELECTRON SYSTEM (eV)
  ---------------------------------------------------
  free  energy   TOTEN  =      -737.68316661 eV

  energy  without entropy=     -737.68316661  energy(sigma->0) =     -737.68316661

 dipolmoment           0.000000      0.000000      0.068098 electrons x Angstroem

 POSITION                                       TOTAL-FORCE (eV/Angst)
 -----------------------------------------------------------------------------------
      6.94608      2.59702      8.07233        -0.003000     -0.000778      0.010805
     12.61530      8.40450      8.28173        -0.001246      0.003851      0.006458
      3.13365      2.65291      8.07975        -0.001714     -0.000002      0.006711
      7.86065      8.31519      8.28313         0.001258      0.001073      0.006203
     10.27681      2.87279      9.57494         0.003023      0.000543      0.008382
      4.99620      7.87112     10.55215        -0.000276      0.000036      0.004203
      7.36106     10.80740     10.94213         0.001986      0.002634     -0.001082
     12.71195      5.61648     10.86407         0.002636     -0.005830      0.004901
     13.10527     10.79481     11.07330        -0.003152      0.004285      0.004381
      7.81061      5.61764     10.93795        -0.003537     -0.002696      0.005319
     10.25613      8.38698     11.23858         0.000918     -0.003503      0.005212
      5.03429      2.79548     11.57211         0.001276      0.001790      0.005700
      7.20501      8.34146     13.42254         0.055050     -0.123625      0.003416
     13.34589      8.13165     13.43707        -0.059136      0.001738      0.021043
      8.49757      2.79888     13.49140        -0.041083      0.020306     -0.068791
      1.63848      2.74473     13.53285         0.033276      0.033553     -0.102714
      5.04624      2.84698     15.39142         0.035136     -0.066827     -0.054705
     10.31200      8.11257     15.54736         0.086754      0.069269     -0.057307
      7.60355      0.01589     15.97749        -0.010402      0.003478      0.039663
      7.63574      5.50893     16.00054        -0.016566     -0.014839      0.005438
     12.94433      5.55577     16.04513         0.001125     -0.031298      0.018317
      2.53111      0.07265     16.17003        -0.004737      0.021361     -0.023851
      4.98257      8.29077     16.46949        -0.000886      0.038565      0.070913
     10.29465      2.70729     16.71755         0.008621     -0.020266      0.171113
     12.40394      8.17880     18.56436         0.000616     -0.003630     -0.002479
      6.98464      2.85605     18.62860        -0.001983      0.000400     -0.003350
      3.22010      2.83880     18.65404        -0.008524      0.001005     -0.001563
      8.41158      8.12262     18.62664        -0.002027      0.001851     -0.005344
     10.33302      2.74548     20.94948        -0.001962     -0.004415     -0.008323
      5.14339      8.25040     20.96614         0.000151      0.005763     -0.004057
      2.44190      0.01175     20.89180        -0.008159      0.005367     -0.004739
      7.60000      0.08838     21.02566         0.002217     -0.001943     -0.010396
     12.89761      5.38390     21.07018        -0.003592     -0.002062      0.001102
      7.64301      5.67040     21.08396        -0.006415      0.009653      0.003393
     10.01703      8.30057     22.15274        -0.008690     -0.027300     -0.003389
      4.87527      2.75159     22.40302        -0.003440      0.000290     -0.006685
      7.67586      2.76584     16.02702        -0.031732      0.137712     -0.021727
      7.67108      8.21612     16.08433        -0.029007     -0.043551     -0.199945
      2.43198      2.80464     16.08482         0.006960      0.038102     -0.116097
      2.52267      2.69544     21.19462        -0.012371     -0.004458     -0.011420
     10.26073      6.05733      8.63274        -0.001953     -0.001450      0.005622
      5.05587      5.18874      8.59757         0.002877     -0.001046      0.007752
     15.45553     10.52078      8.57175        -0.001721      0.002559      0.003135
      5.00018      0.02571      8.72439         0.004032     -0.001026     -0.000857
     10.33797      5.64003     13.34555         0.001492      0.004462      0.146878
      5.07543      5.64828     13.43414         0.010360     -0.002275      0.057037
     10.30179     10.79553     13.57726        -0.042439      0.061081     -0.020847
     15.43973     10.78606     13.63097         0.057800     -0.001935      0.057150
     10.32303      5.40361     18.68336         0.000449     -0.003363     -0.002865
      5.02092      5.66627     18.62881        -0.000519      0.001067     -0.001898
      5.09510      0.03494     18.53779        -0.001134     -0.003265      0.001185
     10.20987      0.04222     18.78948         0.001286     -0.001556     -0.002006
      7.73228      2.76307     10.73686         0.000703      0.001408     -0.001515
      2.32899      2.76880     10.74672        -0.001956      0.000725     -0.001470
     12.75116      8.16215     21.35548         0.013599     -0.004061      0.000259
      7.49617      2.87586     21.37966         0.020570      0.020253      0.012887
     12.88911      8.22214     10.81004         0.000893      0.000030     -0.001945
      7.60627      8.22675     10.82106         0.001348     -0.003980     -0.001814
     12.88856      8.21221     15.99401        -0.044602     -0.123053      0.054748
      7.72702      8.26184     21.08095         0.001548      0.009822     -0.006145
 -----------------------------------------------------------------------------------
    total drift:                               -0.007657      0.011164      0.044566
```

The whole job in r²SCAN+rVV10, with the crystal's run, took 127 minutes on a machine with 16 CPU cores. For each point the relaxation's driver returned the following. Its force is the largest on a free atom, after the crystal's are taken off.

| Point | Energy (eV) | Work added back (eV) | Largest force (eV/Å) | Surface energy (J/m²) | Expected further fall (J/m²) | Electronic cycles |
| --- | --- | --- | --- | --- | --- | --- |
| 1 | −737.6717 | −0.0007 | 0.107 | 0.2871 | 0.0009 | 9 |
| 2 | −737.6832 | −0.0014 | 0.033 | 0.2862 | 0.0003 | 18 |

At the lowest point, γ = (E_slab + W − N e_crystal)/2A = (−737.6832 + (−0.0014) − 60 × (−12.36253))/(2 × 113.83) = 0.01787 eV/Å², or 0.286 J/m². PET-MAD gave 0.294. The largest force on a held atom is 0.21 eV/Å. The relaxation ends here, since the forces on free atoms are under 0.04 eV/Å.

To test the thickness, the same cut is relaxed in PET-MAD with more repeats and a deeper skin of free atoms, in the cut's own symmetry. It returned:

| Atoms | Thickness (Å) | Energy (eV) | Crystal's energy per atom (eV) | γ (J/m²) |
| --- | --- | --- | --- | --- |
| 60 | 14.02 | −240.8716 | −4.084147 | 0.2940 |
| 120 | 29.80 | −486.0011 | −4.084147 | 0.2883 |
| 180 | 45.58 | −731.0605 | −4.084147 | 0.2876 |

Once relaxed it has Cl outermost on top and Cl and Rb below. The atom that moved most is Rb 41, by 0.87 Å. The atoms are numbered in the order of VASP's output. In the table x and y lie in the face and z is the height above the slab's middle, all in Å. The move is from the atom's place in the crystal, and a positive outward move is away from the middle. Neighbours are counted out to the bonds' cutoffs.

| Atom | x | y | z | Move | Outward | Neighbours in the crystal, as cut and relaxed |
| --- | --- | --- | --- | --- | --- | --- |
| Cl 1 | 6.946 | 2.597 | −6.888 | 0.176 | −0.008 | 5, 4, 3 |
| Cl 2 | 12.615 | 8.405 | −6.679 | 0.171 | −0.107 | 5, 4, 4 |
| Cl 3 | 3.134 | 2.653 | −6.881 | 0.432 | +0.158 | 4, 3, 3 |
| Cl 4 | 7.861 | 8.315 | −6.678 | 0.497 | +0.051 | 5, 4, 4 |
| Cl 5 | 10.277 | 2.873 | −5.386 | 0.252 | +0.248 | 4, 4, 4 |
| Cl 6 | 4.996 | 7.871 | −4.409 | 0.276 | −0.180 | 5, 5, 5 |
| Cl 7 | 7.361 | 10.807 | −4.019 | 0.304 | −0.294 | 5, 5, 5 |
| Cl 8 | 12.712 | 5.616 | −4.097 | 0.098 | −0.078 | 5, 5, 6 |
| Cl 9 | 13.105 | 10.795 | −3.887 | 0.127 | −0.070 | 6, 6, 6 |
| Cl 10 | 7.811 | 5.618 | −4.023 | 0.208 | +0.076 | 5, 5, 6 |
| Cl 11 | 10.256 | 8.387 | −3.722 | 0.054 | +0.049 | 5, 5, 6 |
| Cl 12 | 5.034 | 2.795 | −3.389 | 0.194 | +0.170 | 4, 4, 5 |
| Cl 13 | 7.205 | 8.341 | −1.538 | held |  | 4, 4, 4 |
| Cl 14 | 13.346 | 8.132 | −1.524 | held |  | 5, 5, 5 |
| Cl 15 | 8.498 | 2.799 | −1.469 | held |  | 4, 4, 4 |
| Cl 16 | 1.638 | 2.745 | −1.428 | held |  | 4, 4, 4 |
| Cl 17 | 5.046 | 2.847 | 0.431 | held |  | 4, 4, 4 |
| Cl 18 | 10.312 | 8.113 | 0.587 | held |  | 5, 5, 4 |
| Cl 19 | 7.604 | 0.016 | 1.017 | held |  | 6, 6, 6 |
| Cl 20 | 7.636 | 5.509 | 1.040 | held |  | 6, 6, 6 |
| Cl 21 | 12.944 | 5.556 | 1.084 | held |  | 6, 6, 6 |
| Cl 22 | 2.531 | 0.073 | 1.209 | held |  | 6, 6, 6 |
| Cl 23 | 4.983 | 8.291 | 1.509 | held |  | 5, 5, 5 |
| Cl 24 | 10.295 | 2.707 | 1.757 | held |  | 4, 4, 4 |
| Cl 25 | 12.404 | 8.179 | 3.604 | 0.100 | +0.028 | 4, 4, 4 |
| Cl 26 | 6.985 | 2.856 | 3.668 | 0.083 | +0.025 | 4, 4, 4 |
| Cl 27 | 3.220 | 2.839 | 3.693 | 0.080 | −0.015 | 4, 4, 4 |
| Cl 28 | 8.412 | 8.123 | 3.666 | 0.209 | −0.086 | 4, 4, 4 |
| Cl 29 | 10.333 | 2.745 | 5.989 | 0.617 | +0.580 | 4, 4, 4 |
| Cl 30 | 5.143 | 8.250 | 6.005 | 0.392 | +0.267 | 5, 4, 4 |
| Cl 31 | 2.442 | 0.012 | 5.931 | 0.224 | −0.157 | 5, 4, 4 |
| Cl 32 | 7.600 | 0.088 | 6.065 | 0.677 | −0.365 | 4, 3, 4 |
| Cl 33 | 12.898 | 5.384 | 6.109 | 0.394 | −0.393 | 4, 2, 4 |
| Cl 34 | 7.643 | 5.670 | 6.123 | 0.489 | −0.445 | 4, 2, 4 |
| Cl 35 | 10.017 | 8.301 | 7.192 | 0.378 | +0.274 | 4, 2, 2 |
| Cl 36 | 4.875 | 2.752 | 7.442 | 0.466 | +0.432 | 4, 2, 2 |
| Ca 37 | 7.676 | 2.766 | 1.066 | held |  | 6, 6, 6 |
| Ca 38 | 7.671 | 8.216 | 1.124 | held |  | 6, 6, 6 |
| Ca 39 | 2.432 | 2.805 | 1.124 | held |  | 6, 6, 6 |
| Ca 40 | 2.523 | 2.695 | 6.234 | 0.154 | −0.070 | 6, 5, 5 |
| Rb 41 | 10.261 | 6.057 | −6.328 | 0.874 | −0.683 | 8, 4, 6 |
| Rb 42 | 5.056 | 5.189 | −6.363 | 0.698 | −0.480 | 8, 5, 6 |
| Rb 43 | 15.456 | 10.521 | −6.389 | 0.496 | −0.249 | 9, 6, 6 |
| Rb 44 | 10.212 | 10.872 | −6.236 | 0.266 | −0.216 | 8, 7, 7 |
| Rb 45 | 10.338 | 5.640 | −1.615 | held |  | 9, 9, 9 |
| Rb 46 | 5.075 | 5.648 | −1.527 | held |  | 9, 9, 9 |
| Rb 47 | 10.302 | 10.796 | −1.383 | held |  | 7, 7, 7 |
| Rb 48 | 15.440 | 10.786 | −1.330 | held |  | 9, 9, 9 |
| Rb 49 | 10.323 | 5.404 | 3.723 | 0.314 | +0.261 | 7, 7, 8 |
| Rb 50 | 5.021 | 5.666 | 3.668 | 0.247 | +0.206 | 6, 6, 8 |
| Rb 51 | 5.095 | 0.035 | 3.577 | 0.209 | −0.162 | 7, 7, 8 |
| Rb 52 | 10.210 | 0.042 | 3.829 | 0.137 | +0.086 | 8, 8, 8 |
| Sr 53 | 7.732 | 2.763 | −4.224 | 0.091 | +0.062 | 6, 6, 6 |
| Sr 54 | 2.329 | 2.769 | −4.214 | 0.103 | +0.079 | 6, 6, 6 |
| Sr 55 | 12.751 | 8.162 | 6.395 | 0.175 | +0.043 | 6, 5, 5 |
| Sr 56 | 7.496 | 2.876 | 6.419 | 0.247 | +0.054 | 6, 5, 5 |
| Cd 57 | 12.889 | 8.222 | −4.151 | 0.019 | −0.011 | 6, 6, 6 |
| Cd 58 | 7.606 | 8.227 | −4.140 | 0.038 | +0.030 | 6, 6, 6 |
| Cd 59 | 12.889 | 8.212 | 1.033 | held |  | 6, 6, 6 |
| Cd 60 | 7.727 | 8.262 | 6.120 | 0.244 | −0.230 | 6, 5, 5 |

These are the cut slab's bonds that have an atom within 2 Å of the outermost ones, with the same pairs of atoms after relaxing.

| Bond | Count | Mean and range as cut (Å) | Relaxed (Å) |
| --- | --- | --- | --- |
| Cd–Cl | 7 | 2.611 (2.58 to 2.67) | 2.566 (2.53 to 2.60) |
| Ca–Cl | 5 | 2.696 (2.66 to 2.72) | 2.675 (2.64 to 2.70) |
| Sr–Cl | 14 | 2.816 (2.78 to 2.84) | 2.818 (2.78 to 2.91) |
| Rb–Cl | 29 | 3.474 (3.27 to 3.82) | 3.488 (3.22 to 4.43) |

#### F4-916

It stands for 17% of the weight, and its P1 cell has a = 10.531, b = 12.037 and c = 16.603 Å, α = 81.9°, β = 71.6° and γ = 64.2°. In PET-MAD its faces have (001) 0.296, (010) 0.312, (211) 0.320, (100) 0.417, (110) 0.420, (111) 0.421, (112) 0.423, (011) 0.439, (101) 0.446, (1 0 −1) 0.456, (0 1 −1) 0.464, (231) 0.473 and (2 −1 1) 0.483 J/m².

##### The (001) face of F4-916

The slab has 60 atoms in 1 repeat of the crystal, and as cut is 14.0 Å thick between its outermost atoms, with 15.9 Å of vacuum. Its surface cell is 10.531 by 12.037 Å at 64.2°, with an area of 114.16 Å², and its k-mesh is 2×2×1. The cut breaks 2 Sr–Cl bonds, 9 Rb–Cl bonds, 1 Cd–Cl bond and 1 Ca–Cl bond in each surface cell. For speed the projectors are applied in real space, here and in the crystal's run. Its two sides differ, so a dipole correction is applied, and the energy is the mean of the two. The 20 atoms nearest the middle are held.

The crystal itself is calculated first, in a cell with the same surface vectors and a 2×2×1 mesh, so that errors of the mesh cancel. VASP printed:

```
  FREE ENERGIE OF THE ION-ELECTRON SYSTEM (eV)
  ---------------------------------------------------
  free  energy   TOTEN  =      -741.75166785 eV

  energy  without entropy=     -741.75166785  energy(sigma->0) =     -741.75166785

 POSITION                                       TOTAL-FORCE (eV/Angst)
 -----------------------------------------------------------------------------------
     13.19516     10.76225      8.63926         0.000784     -0.001432     -0.000233
      7.89809      0.07711     14.21531         0.001923     -0.004194      0.002025
      7.85036     10.78246      3.88953        -0.002315      0.001824     -0.009048
      7.37203      7.84793      6.21896         0.001021      0.000624      0.003988
     15.73873      8.28075      9.35053        -0.004887      0.003233      0.009500
     10.50535      8.15097      4.02193        -0.000234      0.000685     -0.020733
      8.33065      8.19933      0.92199         0.003941     -0.000712     -0.006876
     15.74863      8.22366     13.69424        -0.002389     -0.000359     -0.007782
     12.73705      8.45062     11.52638         0.000130      0.000067     -0.001150
      7.84383      5.41208      3.46178         0.004091     -0.001342     -0.004263
     13.17754      5.66419      9.25608        -0.001795      0.003419     -0.001510
     13.10207      5.70036     14.05307        -0.002421      0.000256      0.001256
     15.86319      2.83317     14.88537        -0.000550      0.001303      0.003251
      5.28841      2.83093      7.87552        -0.001481      0.001894      0.002030
      7.19984      2.67086      1.08803        -0.001822      0.001514      0.000051
      8.71051      2.78848      6.06327        -0.002284     -0.000274     -0.000260
     14.11706      2.71899     11.48120        -0.002561      0.004238      0.000524
     10.40557      2.75960      2.80515         0.000449     -0.003939      0.000164
     13.14960      0.02929      8.32509        -0.002208      0.000271      0.006434
     18.33077     10.84527     14.12412         0.000918     -0.004389     -0.000911
      7.96022      0.05616      3.68074        -0.002945     -0.000845      0.000194
     13.55491      8.00214      6.25354         0.002758      0.004238      0.004572
     10.55616      8.20820      8.45528         0.004023      0.002284      0.020567
      5.24193      8.22814      3.08591         0.000891      0.001298     -0.010148
     12.69381      8.29506      0.90186        -0.002464     -0.002286     -0.005916
     10.47994      8.27960     14.49556         0.001021      0.000795      0.006422
      8.27141      8.35302     11.52715         0.002519      0.000806      0.003940
     13.28089      5.56531      3.23451        -0.001998     -0.000802      0.002223
      7.96054      5.57684      9.09149         0.002244      0.000825      0.002038
      7.85990      5.60888     14.06806        -0.000875      0.003601     -0.000246
     10.44433      2.89098     13.33446         0.000311     -0.000001     -0.001477
     10.54823      2.74636      9.76386         0.002059     -0.001661      0.002743
      3.48171      2.73977      0.86635        -0.001054     -0.002746     -0.000224
     12.43755      3.38378      6.18336        -0.006255     -0.009383      0.000906
      7.15459      2.63740     11.53730        -0.002347     -0.000131      0.001228
      5.40545      2.65715      4.22646        -0.002471     -0.000046     -0.001847
      7.85726      8.11421      3.58239        -0.000673      0.002665     -0.003540
     13.14457      8.20521      3.57913        -0.000665     -0.000572      0.000125
      7.85759      8.24884      8.84665        -0.001446      0.001502      0.000199
      7.88654      2.84447     14.09631         0.001060      0.002196     -0.001954
     10.49696     10.79070      0.89048         0.000931     -0.000843      0.002665
     10.65918     10.77260      6.19382         0.002390      0.003686      0.005115
     15.42255     10.79907     11.56593         0.005062     -0.006206     -0.000102
     15.85030      5.64814     11.51049        -0.002622      0.003712      0.000456
     10.23698      5.72757      6.24821         0.005058     -0.003319      0.002091
     10.54013      5.63033      0.94061        -0.001192      0.001124     -0.002499
     15.48026     10.81018      0.95480         0.006730     -0.002711      0.000101
     15.72899     10.68511      6.16331        -0.000552      0.007844      0.001279
     10.49832     10.78544     11.91027         0.000476     -0.006266     -0.003543
     10.51996      5.78163     11.50626         0.007220     -0.001952      0.000857
      5.10701      5.45768      5.95481        -0.000881      0.000226      0.001559
      5.32207      5.56573      0.90781         0.000856      0.003056     -0.004253
     13.18073      2.82596      8.83306        -0.001582     -0.000146     -0.001195
     13.14344      2.85340     14.10565        -0.000202     -0.000845     -0.000854
      7.91653      2.76152      8.81066        -0.000045      0.001170      0.000543
      2.62032      2.75026      3.54742        -0.002816      0.001103      0.002320
     13.12334      8.30130     14.10683        -0.000163     -0.001508      0.002848
      7.92353      2.74720      3.58869         0.000593     -0.000296      0.000339
     13.15594      8.19041      8.87284         0.001644     -0.000361     -0.002895
     18.36647      8.22435     14.09087        -0.002906     -0.001893     -0.001094
 -----------------------------------------------------------------------------------
    total drift:                               -0.003885     -0.003506      0.000909
```

Its 60 atoms have −741.7517 eV, or −12.36253 eV each, and its largest force is 0.021 eV/Å. Those leftover forces are taken off the slab's, and the work that they do is added back to its energy, so that only the face moves the atoms.

The slab's point 1:

```
       N       E                     dE             d eps       ncg     rms          rms(c)
DAV:   1    -0.737640207819E+03   -0.73764E+03   -0.96316E-06  1872   0.148E-02    0.829E-02
DAV:   2    -0.737640211597E+03   -0.37782E-05   -0.59875E-06  1792   0.136E-02    0.580E-02
DAV:   3    -0.737640221556E+03   -0.99588E-05   -0.88318E-06  1792   0.204E-02    0.105E-02
DAV:   4    -0.737640226759E+03   -0.52029E-05   -0.95084E-06  2088   0.133E-02    0.931E-03
DAV:   5    -0.737640232134E+03   -0.53750E-05   -0.64318E-06  1816   0.130E-02
   1 F= -.73764023E+03 E0= -.73764023E+03  d E =-.678630E-15

  FREE ENERGIE OF THE ION-ELECTRON SYSTEM (eV)
  ---------------------------------------------------
  free  energy   TOTEN  =      -737.64023213 eV

  energy  without entropy=     -737.64023213  energy(sigma->0) =     -737.64023213

 dipolmoment           0.000000      0.000000      0.174653 electrons x Angstroem

 POSITION                                       TOTAL-FORCE (eV/Angst)
 -----------------------------------------------------------------------------------
      3.30207      2.80934      7.81060         0.008094     -0.012314      0.021386
     12.81317      8.43807      8.02739        -0.008272      0.011211      0.081291
      8.08356      8.22152      8.00541         0.009326      0.010442      0.061990
      7.29684      2.62511      7.93430        -0.014730      0.002465      0.027362
     10.44466      2.87985      9.61283         0.000377      0.011851      0.027028
      5.19106      8.01168     10.26250         0.000200      0.005899      0.014056
     12.99997      5.66914     10.67562         0.011004     -0.018863     -0.010403
      7.95645      5.55637     10.68893        -0.007609     -0.018828     -0.001377
      7.65194     10.83447     10.59490         0.022787      0.012400      0.001173
      7.97325      0.07184     10.75598        -0.021564      0.025777      0.005385
     10.45212      8.35093     10.97329         0.009338     -0.000690      0.015970
      5.32255      2.84688     11.21433         0.006634     -0.006707      0.004699
      8.73044      2.78821     13.08687        -0.021619     -0.039015     -0.093504
      7.41142      8.34349     13.12238         0.026287      0.014880     -0.054590
     13.57939      8.24777     13.14251        -0.037740      0.019585      0.012116
      1.91744      2.71930     13.30855         0.041442     -0.022870     -0.111658
      5.12318      2.80804     15.02567        -0.002320     -0.008576      0.020642
     10.49067      8.27657     15.30643         0.022724      0.066230     -0.062096
      7.99849      5.61375     15.45504        -0.080098     -0.129078      0.008089
     13.09257      5.46052     15.68230         0.023734     -0.061082      0.041914
      2.67782      0.10460     15.90127         0.010085      0.055073      0.065046
     13.09909     10.83090     16.11006         0.001898      0.044712     -0.028203
      5.22295      8.19941     16.24245         0.010451      0.025951      0.057947
     10.65418      2.70559     16.44698         0.006458      0.021691      0.177243
      3.40104      2.87561     18.32887         0.004902      0.002714     -0.019853
      7.21308      3.20060     18.51538        -0.022467     -0.007529     -0.014275
     12.59463      7.97101     18.41252        -0.011207     -0.004582      0.009187
      8.38065      7.79065     18.38323         0.010415      0.015202      0.000896
     10.53449      2.76407     20.73230        -0.002634      0.003177     -0.000218
      7.82565      0.05595     20.66156        -0.020449     -0.002132     -0.025592
      5.25636      8.34337     20.70547        -0.025170     -0.007206      0.008963
      7.90683     10.72138     20.60609         0.005259      0.033465      0.000474
      2.72888      5.55004     21.01104         0.000159      0.003195     -0.001203
      7.64574      5.72049     21.42893         0.003964     -0.028474     -0.006538
     10.41204      8.23088     21.54929         0.014484     -0.019455      0.011729
      5.23958      2.51003     22.47249        -0.017344      0.028631     -0.068242
      7.92212      2.80096     10.50178         0.012323     -0.001234      0.007896
      7.86218      8.25364     15.79965         0.018277     -0.047325     -0.146987
     13.10599      8.16265     15.80291         0.001734     -0.046585     -0.152579
     13.04294      8.23037     20.98724         0.031312     -0.002232      0.002107
     10.50598      6.01936      8.46066        -0.003628     -0.006587     -0.020710
      5.37200      5.24685      8.38262        -0.001988      0.015142      0.006513
     15.53044     10.67166      8.34275         0.007092     -0.010589     -0.033139
      5.20585      0.12323      8.46737         0.009528     -0.034850     -0.005896
     15.74569     10.83914     13.11101         0.001611     -0.023037      0.097888
     10.57081      5.61416     13.12833        -0.022052      0.018090      0.113819
      5.25774      5.67876     13.16113        -0.001406      0.008703      0.025380
      4.96494      0.01849     13.17532        -0.012574      0.015971      0.036792
     10.60578      5.31923     18.53190         0.000505      0.014885     -0.003350
     10.47268     10.69497     18.35432        -0.007244     -0.007457     -0.007814
     10.51160      0.06186     18.50534         0.003261     -0.014686     -0.008630
      5.14862      5.78436     18.52672         0.012071      0.016636     -0.006802
      2.57573      2.82956     10.50026        -0.011867      0.013449      0.018758
      7.86906      2.79870     15.76794         0.018607      0.103207      0.015167
      2.82085      2.71412     21.07936        -0.003130     -0.036236      0.064389
      7.72852      2.86727     21.23107         0.005848     -0.012991      0.057407
      7.81498      8.19848     10.53538        -0.007174      0.002384     -0.071203
     13.09748      8.29707     10.56324         0.001468     -0.014175     -0.047490
      2.64114      2.79564     15.80921         0.000556      0.014715     -0.061513
      7.91748      8.16834     20.87423        -0.009928      0.007652     -0.056839
 -----------------------------------------------------------------------------------
    total drift:                                0.003297     -0.004030      0.104859
```

The slab's point 2, which is its lowest:

```
       N       E                     dE             d eps       ncg     rms          rms(c)
DAV:   1    -0.735481371683E+03   -0.73548E+03   -0.21712E+02  2704   0.242E+01    0.831E+00
DAV:   2    -0.737591323720E+03   -0.21100E+01   -0.20616E+01  3752   0.108E+01    0.140E+00
DAV:   3    -0.737668943539E+03   -0.77620E-01   -0.88545E-01  4072   0.239E+00    0.151E+00
DAV:   4    -0.737663477414E+03    0.54661E-02   -0.60281E-02  4080   0.556E-01    0.143E+00
DAV:   5    -0.737653247377E+03    0.10230E-01   -0.14518E-02  3744   0.247E-01    0.107E+00
DAV:   6    -0.737649072214E+03    0.41752E-02   -0.15485E-02  3728   0.193E-01    0.626E-01
DAV:   7    -0.737648934974E+03    0.13724E-03   -0.13757E-02  4016   0.196E-01    0.189E-01
DAV:   8    -0.737649599063E+03   -0.66409E-03   -0.25881E-03  4064   0.120E-01    0.167E-01
DAV:   9    -0.737649654054E+03   -0.54991E-04   -0.29436E-04  3536   0.382E-02    0.170E-01
DAV:  10    -0.737649672932E+03   -0.18878E-04   -0.35183E-05  2456   0.169E-02    0.156E-01
DAV:  11    -0.737649797550E+03   -0.12462E-03   -0.36477E-04  2864   0.377E-02    0.603E-02
DAV:  12    -0.737649758278E+03    0.39272E-04   -0.11409E-04  2992   0.236E-02    0.587E-02
DAV:  13    -0.737649768053E+03   -0.97755E-05   -0.19228E-05  2048   0.143E-02
   1 F= -.73764977E+03 E0= -.73764977E+03  d E =-.875726E-12

  FREE ENERGIE OF THE ION-ELECTRON SYSTEM (eV)
  ---------------------------------------------------
  free  energy   TOTEN  =      -737.64976805 eV

  energy  without entropy=     -737.64976805  energy(sigma->0) =     -737.64976805

 dipolmoment           0.000000      0.000000      0.176971 electrons x Angstroem

 POSITION                                       TOTAL-FORCE (eV/Angst)
 -----------------------------------------------------------------------------------
      3.30998      2.78063      7.82549         0.000207     -0.001234      0.009632
     12.80212      8.44904      8.05018        -0.000815     -0.000138      0.003186
      8.10860      8.24380      8.01818         0.002415      0.001023      0.007483
      7.28997      2.63413      7.94942        -0.006834     -0.002505      0.008988
     10.44592      2.88371      9.64618         0.000444      0.010058      0.005077
      5.19650      8.04749     10.27025        -0.000562     -0.002159     -0.002767
     13.02811      5.66710     10.65353         0.001873     -0.003196      0.004299
      7.94209      5.55740     10.68400        -0.003891      0.002085      0.002436
      7.68076     10.84004     10.61072         0.008278     -0.003473      0.002137
      7.95081      0.08051     10.76468        -0.005661     -0.001179      0.004190
     10.45760      8.32836     10.99565         0.002172     -0.001308      0.006305
      5.32423      2.85224     11.23372        -0.001843     -0.000120      0.008526
      8.73044      2.78821     13.08687        -0.012245     -0.034032     -0.060629
      7.41142      8.34349     13.12238         0.026236      0.010548     -0.054772
     13.57939      8.24777     13.14251        -0.032588      0.012688      0.013034
      1.91744      2.71930     13.30855         0.034301     -0.019646     -0.084809
      5.12318      2.80804     15.02567        -0.004366     -0.011847      0.024100
     10.49067      8.27657     15.30643         0.025953      0.073083     -0.078668
      7.99849      5.61375     15.45504        -0.085979     -0.129726      0.018519
     13.09257      5.46052     15.68230         0.028612     -0.062955      0.034327
      2.67782      0.10460     15.90127         0.002000      0.052191      0.050737
     13.09909     10.83090     16.11006         0.011375      0.037938     -0.044753
      5.22295      8.19941     16.24245         0.014974      0.022842      0.059474
     10.65418      2.70559     16.44698        -0.003300      0.028657      0.177927
      3.38879      2.86500     18.32925        -0.002346     -0.001547     -0.005820
      7.18573      3.15566     18.51179        -0.008624     -0.007236     -0.005873
     12.57830      7.96843     18.40377        -0.001561     -0.002870     -0.001136
      8.41569      7.82639     18.36715         0.000635      0.001704     -0.002384
     10.52175      2.73315     20.73484         0.000201      0.007384     -0.003085
      7.76061      0.03533     20.65136        -0.003546     -0.004581     -0.000313
      5.25084      8.35493     20.67128         0.002217     -0.008299      0.018857
      7.95127     10.70937     20.63698         0.001341     -0.006740     -0.006843
      2.73606      5.53324     20.98601         0.007288     -0.003144     -0.004036
      7.60389      5.69640     21.34022        -0.004347      0.003096     -0.008558
     10.41266      8.05877     21.54440         0.003296      0.036066      0.009640
      5.22123      2.62822     22.47052         0.006719     -0.021022     -0.010513
      7.91718      2.80350     10.51289        -0.000115      0.003246     -0.002056
      7.86218      8.25364     15.79965         0.015212     -0.040904     -0.205153
     13.10599      8.16265     15.80291        -0.005948     -0.056602     -0.157671
     13.04461      8.20533     20.97259        -0.013380      0.023055      0.011363
     10.49863      6.00878      8.45584         0.004008     -0.002604      0.004812
      5.35407      5.25119      8.41186        -0.004251     -0.001363      0.008535
     15.53184     10.68950      8.33388         0.003774     -0.001440     -0.000435
      5.21565      0.09926      8.48088         0.001302     -0.005114      0.001026
     15.74569     10.83914     13.11101         0.002775     -0.023479      0.087975
     10.57081      5.61416     13.12833        -0.017397      0.011761      0.114145
      5.25774      5.67876     13.16113         0.001343      0.011437      0.030581
      4.96494      0.01849     13.17532        -0.009656      0.012623      0.033550
     10.60322      5.32633     18.55642        -0.000740      0.003093      0.004741
     10.46509     10.70143     18.30465         0.001419      0.009737     -0.001537
     10.51091      0.05209     18.48755         0.002612      0.002492      0.000412
      5.15908      5.77133     18.51833         0.005077     -0.008622      0.005790
      2.58214      2.82999     10.51274         0.000289     -0.001210      0.000351
      7.86906      2.79870     15.76794         0.022944      0.102794      0.020433
      2.80544      2.70087     21.08748         0.001539     -0.001370      0.005203
      7.72036      2.84873     21.23470        -0.013318     -0.022679     -0.006135
      7.82114      8.20427     10.53315        -0.002571     -0.001075      0.001554
     13.09885      8.29895     10.56881        -0.000007     -0.000075      0.005591
      2.64114      2.79564     15.80921        -0.002288      0.024440     -0.051622
      7.91887      8.15654     20.84756         0.005347     -0.008550     -0.005364
 -----------------------------------------------------------------------------------
    total drift:                               -0.000424      0.009333      0.016979
```

The whole job in r²SCAN+rVV10, with the crystal's run, took 94 minutes on a machine with 16 CPU cores. For each point the relaxation's driver returned the following. Its force is the largest on a free atom, after the crystal's are taken off.

| Point | Energy (eV) | Work added back (eV) | Largest force (eV/Å) | Surface energy (J/m²) | Expected further fall (J/m²) | Electronic cycles |
| --- | --- | --- | --- | --- | --- | --- |
| 1 | −737.6402 | 0.0039 | 0.084 | 0.2888 | 0.0009 | 5 |
| 2 | −737.6498 | 0.0033 | 0.035 | 0.2881 | 0.0005 | 13 |

At the lowest point, γ = (E_slab + W − N e_crystal)/2A = (−737.6498 + (0.0033) − 60 × (−12.36253))/(2 × 114.16) = 0.01798 eV/Å², or 0.288 J/m². PET-MAD gave 0.296. The largest force on a held atom is 0.21 eV/Å. The relaxation ends here, since the forces on free atoms are under 0.04 eV/Å.

To test the thickness, the same cut is relaxed in PET-MAD with more repeats and a deeper skin of free atoms, in the cut's own symmetry. It returned:

| Atoms | Thickness (Å) | Energy (eV) | Crystal's energy per atom (eV) | γ (J/m²) |
| --- | --- | --- | --- | --- |
| 60 | 14.03 | −240.8189 | −4.083881 | 0.2957 |
| 120 | 29.79 | −485.9760 | −4.083881 | 0.2870 |
| 180 | 45.54 | −731.0670 | −4.083881 | 0.2829 |

Once relaxed it has Cl outermost on top and Cl and Rb below. The atom that moved most is Cl 29, by 0.66 Å. The atoms are numbered in the order of VASP's output. In the table x and y lie in the face and z is the height above the slab's middle, all in Å. The move is from the atom's place in the crystal, and a positive outward move is away from the middle. Neighbours are counted out to the bonds' cutoffs.

| Atom | x | y | z | Move | Outward | Neighbours in the crystal, as cut and relaxed |
| --- | --- | --- | --- | --- | --- | --- |
| Cl 1 | 3.310 | 2.781 | −7.142 | 0.309 | +0.125 | 4, 3, 3 |
| Cl 2 | 12.802 | 8.449 | −6.917 | 0.085 | −0.055 | 5, 4, 4 |
| Cl 3 | 8.109 | 8.244 | −6.949 | 0.197 | −0.022 | 4, 3, 3 |
| Cl 4 | 7.290 | 2.634 | −7.018 | 0.147 | +0.057 | 4, 3, 3 |
| Cl 5 | 10.446 | 2.884 | −5.321 | 0.157 | +0.157 | 4, 4, 4 |
| Cl 6 | 5.197 | 8.047 | −4.697 | 0.207 | −0.107 | 4, 4, 5 |
| Cl 7 | 13.028 | 5.667 | −4.314 | 0.155 | −0.132 | 6, 6, 6 |
| Cl 8 | 7.942 | 5.557 | −4.283 | 0.176 | −0.147 | 6, 6, 6 |
| Cl 9 | 2.448 | 0.000 | −4.356 | 0.120 | −0.018 | 5, 5, 6 |
| Cl 10 | 7.951 | 0.081 | −4.203 | 0.096 | −0.081 | 5, 5, 5 |
| Cl 11 | 10.458 | 8.328 | −3.972 | 0.062 | −0.031 | 5, 5, 6 |
| Cl 12 | 5.324 | 2.852 | −3.733 | 0.122 | +0.120 | 4, 4, 5 |
| Cl 13 | 8.730 | 2.788 | −1.880 | held |  | 4, 4, 4 |
| Cl 14 | 7.411 | 8.343 | −1.845 | held |  | 5, 5, 5 |
| Cl 15 | 13.579 | 8.248 | −1.825 | held |  | 4, 4, 4 |
| Cl 16 | 1.917 | 2.719 | −1.659 | held |  | 4, 4, 4 |
| Cl 17 | 5.123 | 2.808 | 0.058 | held |  | 4, 4, 4 |
| Cl 18 | 10.491 | 8.277 | 0.339 | held |  | 4, 4, 4 |
| Cl 19 | 7.998 | 5.614 | 0.488 | held |  | 5, 5, 4 |
| Cl 20 | 13.093 | 5.461 | 0.715 | held |  | 6, 6, 4 |
| Cl 21 | 2.678 | 0.105 | 0.934 | held |  | 5, 5, 5 |
| Cl 22 | 13.099 | 10.831 | 1.143 | held |  | 4, 4, 4 |
| Cl 23 | 5.223 | 8.199 | 1.275 | held |  | 4, 4, 4 |
| Cl 24 | 10.654 | 2.706 | 1.480 | held |  | 4, 4, 4 |
| Cl 25 | 3.389 | 2.865 | 3.362 | 0.066 | +0.045 | 4, 4, 4 |
| Cl 26 | 7.186 | 3.156 | 3.545 | 0.298 | +0.108 | 3, 3, 3 |
| Cl 27 | 12.578 | 7.968 | 3.437 | 0.091 | −0.036 | 5, 5, 4 |
| Cl 28 | 8.416 | 7.826 | 3.400 | 0.287 | −0.107 | 4, 4, 4 |
| Cl 29 | 10.522 | 2.733 | 5.768 | 0.655 | +0.639 | 4, 4, 4 |
| Cl 30 | 7.761 | 0.035 | 5.684 | 0.156 | +0.106 | 4, 4, 4 |
| Cl 31 | 5.251 | 8.355 | 5.704 | 0.101 | −0.005 | 4, 4, 4 |
| Cl 32 | 7.951 | 10.709 | 5.670 | 0.248 | −0.223 | 5, 4, 4 |
| Cl 33 | 13.267 | 5.533 | 6.019 | 0.344 | −0.326 | 5, 3, 4 |
| Cl 34 | 7.604 | 5.696 | 6.373 | 0.322 | −0.136 | 4, 2, 3 |
| Cl 35 | 10.413 | 8.059 | 6.577 | 0.275 | −0.027 | 4, 2, 2 |
| Cl 36 | 5.221 | 2.628 | 7.503 | 0.516 | +0.486 | 4, 2, 2 |
| Ca 37 | 7.917 | 2.804 | −4.454 | 0.073 | +0.052 | 6, 6, 6 |
| Ca 38 | 7.862 | 8.254 | 0.832 | held |  | 6, 6, 6 |
| Ca 39 | 13.106 | 8.163 | 0.836 | held |  | 6, 6, 6 |
| Ca 40 | 13.045 | 8.205 | 6.005 | 0.146 | −0.095 | 6, 5, 5 |
| Rb 41 | 10.499 | 6.009 | −6.511 | 0.532 | −0.481 | 8, 5, 6 |
| Rb 42 | 5.354 | 5.251 | −6.555 | 0.588 | −0.433 | 8, 5, 6 |
| Rb 43 | 15.532 | 10.690 | −6.633 | 0.337 | −0.299 | 7, 4, 5 |
| Rb 44 | 10.449 | 10.939 | −6.486 | 0.191 | −0.102 | 7, 7, 7 |
| Rb 45 | 15.746 | 10.839 | −1.856 | held |  | 6, 6, 6 |
| Rb 46 | 10.571 | 5.614 | −1.839 | held |  | 8, 8, 8 |
| Rb 47 | 5.258 | 5.679 | −1.806 | held |  | 8, 8, 9 |
| Rb 48 | 4.965 | 0.018 | −1.792 | held |  | 7, 7, 7 |
| Rb 49 | 10.603 | 5.326 | 3.589 | 0.489 | +0.381 | 6, 6, 5 |
| Rb 50 | 10.465 | 10.701 | 3.337 | 0.087 | −0.079 | 7, 7, 7 |
| Rb 51 | 5.213 | 10.892 | 3.520 | 0.193 | +0.073 | 8, 8, 8 |
| Rb 52 | 5.159 | 5.771 | 3.551 | 0.210 | +0.050 | 7, 7, 6 |
| Sr 53 | 2.582 | 2.830 | −4.454 | 0.073 | +0.062 | 6, 6, 6 |
| Sr 54 | 7.869 | 2.799 | 0.801 | held |  | 6, 6, 6 |
| Sr 55 | 2.805 | 2.701 | 6.120 | 0.211 | +0.056 | 6, 5, 5 |
| Sr 56 | 7.720 | 2.849 | 6.268 | 0.255 | +0.181 | 6, 5, 5 |
| Cd 57 | 7.821 | 8.204 | −4.434 | 0.036 | +0.027 | 6, 6, 6 |
| Cd 58 | 13.099 | 8.299 | −4.398 | 0.026 | +0.007 | 6, 6, 6 |
| Cd 59 | 2.641 | 2.796 | 0.842 | held |  | 6, 6, 6 |
| Cd 60 | 7.919 | 8.157 | 5.880 | 0.263 | −0.246 | 6, 5, 5 |

These are the cut slab's bonds that have an atom within 2 Å of the outermost ones, with the same pairs of atoms after relaxing.

| Bond | Count | Mean and range as cut (Å) | Relaxed (Å) |
| --- | --- | --- | --- |
| Cd–Cl | 7 | 2.610 (2.56 to 2.66) | 2.569 (2.53 to 2.68) |
| Ca–Cl | 7 | 2.689 (2.67 to 2.73) | 2.681 (2.62 to 2.76) |
| Sr–Cl | 12 | 2.821 (2.79 to 2.87) | 2.825 (2.78 to 2.87) |
| Rb–Cl | 30 | 3.465 (3.26 to 3.74) | 3.423 (3.26 to 3.66) |

Over the orderings F4-294, F4-1518 and F4-916, which stand for 84% of the weight at 300 K, the lowest face in DFT averages 0.29 J/m², with a spread of 0.00. The weighted mean is (0.456 × 0.288 + 0.210 × 0.286 + 0.172 × 0.288)/0.838 = 0.287 J/m².

### Result

Of the 3 faces calculated in r²SCAN+rVV10, the lowest is (001) at 0.29 ± 0.01 J/m², with Cl outermost on top and Cl and Rb below. Its cut breaks 12 Rb–Cl bonds, 2 Sr–Cl bonds and 2 Cd–Cl bonds in each surface cell. Making two such faces takes 2γ = 0.58 J/m², or 36 meV/Å². Next come (010) at 0.32 ± 0.01 and (110) at 0.42 ± 0.09 J/m². PET-MAD gives 0.29, 0.33 and 0.43 for these. The error bars cover further relaxation, the thickness and the mesh. They don't cover the functional's own error. In PET-MAD the 13 faces run from 0.29 to 0.51 J/m².

By PET-MAD's energies the equilibrium crystal has the most area on (001) (35% of its area), (010) (30%) and (211) (28%), with a mean of 0.32 J/m².

### Limits

The faces are clean, in vacuum and at 0 K, and have the crystal's own composition. A rearrangement that one shake missed, a reconstruction in a larger cell, another termination or adsorbed molecules could lower them. The two sides of (001) differ, so its energy is their mean. The two sides of (010) differ, so its energy is their mean. The two sides of (110) differ, so its energy is their mean. F4-1, which stands for 16% of the weight at 300 K, has no slab in DFT. In PET-MAD an atom moves over 2 Å on (111), (100), (101), (112) and (231), which may be a reaction. DFT didn't check that, and the ranking depends on it.

Further known sources of error: the slab's atoms that were held still.

## Band edges against the vacuum of Rb₃SrCaCdCl₉, polymorph F4

### Set-up

The slabs are cut from F4-294, the ordering of polymorph F4 that stands for the most weight at 300 K, 46%. The slabs are those of the surface energies, with the same indices.

A crystal's levels have no zero of their own, so a slab ties them to the vacuum. A thin slab's own levels are moved by its faces and by confinement, so the crystal's edges are carried into it instead, by the potential at the cores of the atoms in its middle. The ionisation energy runs from the valence top to the vacuum, and the electron affinity from the conduction bottom. Both depend on the face, through its dipole.

### The crystal

In r²SCAN+rVV10 on a 3×2×2 mesh, VASP printed the potential at each atom's core, and the levels at the k-points of the two edges:

```
 average (electrostatic) potential at core
       1-151.2124       2-151.2024       3-151.2809       4-151.3107       5-151.2633
       6-151.2973       7-151.2381       8-151.3411       9-151.1936      10-151.2961
      11-151.2110      12-151.2565      13-151.0825      14-151.1623      15-151.2317
      16-151.1878      17-151.1555      18-151.2242      19-151.3520      20-151.3026
      21-151.2684      22-151.1872      23-151.2487      24-151.3322      25-151.2627
      26-151.3497      27-151.3397      28-151.2183      29-151.3457      30-151.2503
      31-151.1087      32-151.1574      33-151.1146      34-151.1264      35-151.1145
      36-151.2294      37-101.4109      38-101.4751      39-101.4807      40-101.3848
      41 -58.7913      42 -58.7259      43 -58.7121      44 -58.7514      45 -58.7175
      46 -58.7052      47 -58.7696      48 -58.7775      49 -58.7135      50 -58.7423
      51 -58.7136      52 -58.7394      53 -63.1267      54 -63.0918      55 -63.0686
      56 -63.0472      57 -74.9694      58 -74.9145      59 -75.0045      60 -75.0577

 k-point     4 :       0.3333    0.5000    0.0000
  band No.  band energies     occupation 
    242      -0.3506      2.00000
    243      -0.3436      2.00000
    244      -0.2966      2.00000
    245       4.6921      0.00000
    246       5.0224      0.00000
    247       5.5016      0.00000

 k-point     1 :       0.0000    0.0000    0.0000
  band No.  band energies     occupation 
    242      -0.3694      2.00000
    243      -0.3628      2.00000
    244      -0.3422      2.00000
    245       4.4278      0.00000
    246       4.8667      0.00000
    247       5.2960      0.00000
```

The highest filled level is −0.297 eV and the lowest empty one 4.428, on the crystal's own zero. The band structure of this state, which has more k-points and is given with its DFT results, found its top 0.000 eV above the mesh's, so at −0.297 eV, and a gap of 4.725.

### The (001) face

The slab has 60 atoms in 1 repeat of the crystal, and as cut is 14.0 Å thick. No thicker one was run in DFT.

This is VASP's electrostatic energy of an electron, averaged over planes, on the slab's own zero. Each pair is a height above the slab's middle in Å and the energy in eV.

```
−14.46 3.456; −13.96 3.456; −13.46 3.456; −12.96 3.456; −12.46 3.456; −11.96 3.456; −11.46 3.456; −10.96 3.455; −10.46 3.454; −9.96 3.451; −9.46 3.444; −8.96 3.421; −8.46 3.321; −7.96 2.833; −7.46 0.369; −6.96 −5.751; −6.46 −5.094; −5.96 −1.064; −5.46 −0.047; −4.96 −3.586; −4.46 −8.577; −3.96 −10.047; −3.46 −3.338; −2.96 1.271; −2.46 0.864; −1.96 −4.749; −1.46 −7.325; −0.96 −0.844; −0.46 1.503; 0.04 −1.017; 0.54 −6.093; 1.04 −10.192; 1.54 −5.691; 2.04 −0.597; 2.54 1.578; 3.04 −1.224; 3.54 −7.431; 4.04 −4.184; 4.54 0.782; 5.04 1.204; 5.54 −4.347; 6.04 −10.913; 6.54 −5.040; 7.04 −1.906; 7.54 0.811; 8.04 3.054; 8.54 3.534; 9.04 3.627; 9.54 3.644; 10.04 3.647; 10.54 3.646; 11.04 3.645; 11.54 3.644; 12.04 3.644; 12.54 3.643; 13.04 3.643; 13.54 3.642; 14.04 3.642; 14.54 3.642
```

The vacuum level, read 1.5 Å from the cell's edge, is 3.456 eV below the slab and 3.642 above it. It changes by 0.001 eV over the next 0.7 Å inward.

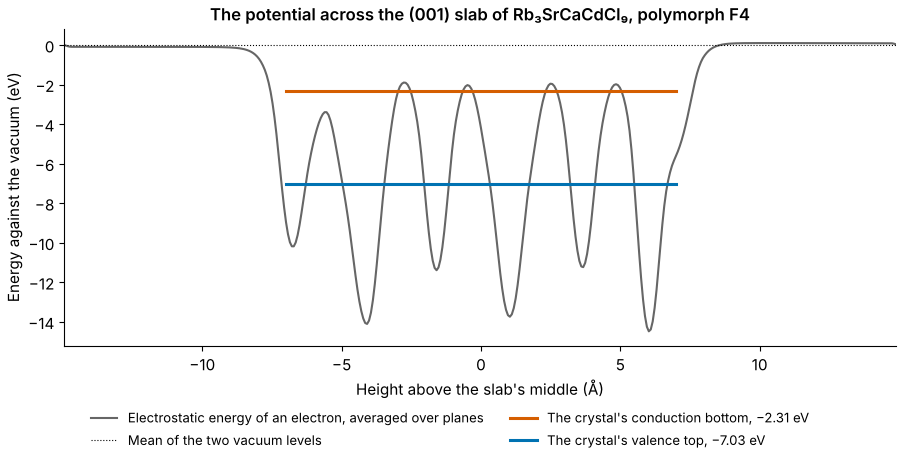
The potential across the (001) slab in r²SCAN+rVV10, with the crystal's band edges placed on it.

VASP printed the potential at each atom's core, and the levels at the k-points of the slab's highest filled one and its lowest empty one:

```
 average (electrostatic) potential at core
       1-153.6047       2-153.7451       3-153.5991       4-153.9891       5-154.3729
       6-154.6154       7-154.5011       8-154.6275       9-154.6057      10-154.6067
      11-154.5248      12-154.7238      13-154.2395      14-154.3328      15-154.4494
      16-154.3316      17-154.3843      18-154.4556      19-154.3863      20-154.3784
      21-154.5532      22-154.4159      23-154.4644      24-154.3989      25-154.3889
      26-154.5067      27-154.6825      28-154.5559      29-154.6141      30-154.5372
      31-154.3338      32-154.2521      33-154.2807      34-154.2800      35-154.3936
      36-154.3005      37-104.5688      38-104.5334      39-104.6894      40-104.7258
      41 -62.2248      42 -62.2111      43 -61.9390      44 -62.4233      45 -61.9683
      46 -61.8241      47 -62.0040      48 -61.9827      49 -61.8698      50 -61.9435
      51 -61.9056      52 -61.8780      53 -66.2135      54 -66.2311      55 -67.0900
      56 -67.0855      57 -78.1914      58 -78.2193      59 -78.3628      60 -78.3112

 k-point     4 :       0.5000    0.5000    0.0000
  band No.  band energies     occupation 
    242      -3.3887      2.00000
    243      -3.3050      2.00000
    244      -3.2454      2.00000
    245       1.3248      0.00000
    246       1.7485      0.00000
    247       2.0856      0.00000

 k-point     1 :       0.0000    0.0000    0.0000
  band No.  band energies     occupation 
    242      -3.4182      2.00000
    243      -3.3074      2.00000
    244      -3.2592      2.00000
    245       1.0261      0.00000
    246       1.5109      0.00000
    247       1.9271      0.00000
```

The potential at each atom's core, in eV, is compared with that at the same site of the crystal. The atoms marked as inner give the shift between the two zeros, and the others show how far the face's influence reaches.

| Atom | Height (Å) | In the slab | In the crystal | Shift | Inner |
| --- | --- | --- | --- | --- | --- |
| Cl 1 | −7.03 | −153.605 | −151.238 | −2.367 |  |
| Cl 3 | −6.86 | −153.599 | −151.115 | −2.484 |  |
| Cl 2 | −6.84 | −153.745 | −151.232 | −2.513 |  |
| Cl 4 | −6.69 | −153.989 | −151.263 | −2.726 |  |
| Rb 44 | −6.54 | −62.423 | −58.770 | −3.654 |  |
| Rb 42 | −6.40 | −62.211 | −58.705 | −3.506 |  |
| Rb 41 | −6.39 | −62.225 | −58.739 | −3.485 |  |
| Rb 43 | −6.38 | −61.939 | −58.791 | −3.148 |  |
| Cl 5 | −4.95 | −154.373 | −151.083 | −3.290 |  |
| Cl 6 | −4.85 | −154.615 | −151.350 | −3.266 |  |
| Sr 53 | −4.32 | −66.213 | −63.127 | −3.087 |  |
| Ca 38 | −4.26 | −104.533 | −101.385 | −3.149 |  |
| Ca 37 | −4.24 | −104.569 | −101.481 | −3.088 |  |
| Cl 7 | −4.22 | −154.501 | −151.202 | −3.299 |  |
| Cd 57 | −4.19 | −78.191 | −75.004 | −3.187 |  |
| Cl 9 | −4.15 | −154.606 | −151.256 | −3.349 |  |
| Cl 10 | −4.08 | −154.607 | −151.250 | −3.356 |  |
| Cl 8 | −3.99 | −154.627 | −151.303 | −3.325 |  |
| Cl 11 | −3.66 | −154.525 | −151.109 | −3.416 |  |
| Cl 12 | −3.56 | −154.724 | −151.341 | −3.383 |  |
| Rb 45 | −1.65 | −61.968 | −58.742 | −3.226 | yes |
| Cl 13 | −1.63 | −154.239 | −151.114 | −3.125 | yes |
| Cl 14 | −1.62 | −154.333 | −151.155 | −3.177 | yes |
| Rb 46 | −1.59 | −61.824 | −58.714 | −3.111 | yes |
| Rb 47 | −1.58 | −62.004 | −58.712 | −3.292 | yes |
| Rb 48 | −1.57 | −61.983 | −58.751 | −3.231 | yes |
| Cl 15 | −1.57 | −154.449 | −151.340 | −3.110 | yes |
| Cl 16 | −1.56 | −154.332 | −151.194 | −3.138 | yes |
| Cl 17 | 0.20 | −154.384 | −151.157 | −3.227 | yes |
| Cl 18 | 0.44 | −154.456 | −151.263 | −3.192 | yes |
| Cl 19 | 0.93 | −154.386 | −151.211 | −3.175 | yes |
| Ca 39 | 0.98 | −104.689 | −101.411 | −3.279 | yes |
| Cl 20 | 0.99 | −154.378 | −151.346 | −3.033 | yes |
| Ca 40 | 1.02 | −104.726 | −101.475 | −3.251 | yes |
| Cd 58 | 1.03 | −78.219 | −75.058 | −3.162 | yes |
| Cl 21 | 1.06 | −154.553 | −151.352 | −3.201 | yes |
| Sr 54 | 1.07 | −66.231 | −63.069 | −3.162 | yes |
| Cl 22 | 1.14 | −154.416 | −151.212 | −3.203 | yes |
| Cl 23 | 1.59 | −154.464 | −151.249 | −3.216 | yes |
| Cl 24 | 1.82 | −154.399 | −151.162 | −3.237 | yes |
| Rb 51 | 3.51 | −61.906 | −58.778 | −3.128 |  |
| Cl 27 | 3.53 | −154.683 | −151.311 | −3.372 |  |
| Cl 25 | 3.61 | −154.389 | −151.126 | −3.263 |  |
| Cl 26 | 3.65 | −154.507 | −151.187 | −3.320 |  |
| Cl 28 | 3.70 | −154.556 | −151.188 | −3.368 |  |
| Rb 50 | 3.73 | −61.944 | −58.726 | −3.218 |  |
| Rb 49 | 3.75 | −61.870 | −58.718 | −3.152 |  |
| Rb 52 | 3.85 | −61.878 | −58.714 | −3.164 |  |
| Cl 33 | 5.91 | −154.281 | −151.268 | −3.012 |  |
| Cl 31 | 5.93 | −154.334 | −151.281 | −3.053 |  |
| Cl 29 | 5.98 | −154.614 | −151.297 | −3.317 |  |
| Cl 32 | 5.99 | −154.252 | −151.296 | −2.956 |  |
| Cl 30 | 6.00 | −154.537 | −151.229 | −3.308 |  |
| Cd 59 | 6.00 | −78.363 | −74.969 | −3.393 |  |
| Cd 60 | 6.09 | −78.311 | −74.915 | −3.397 |  |
| Cl 34 | 6.22 | −154.280 | −151.218 | −3.062 |  |
| Sr 55 | 6.35 | −67.090 | −63.047 | −4.043 |  |
| Sr 56 | 6.40 | −67.085 | −63.092 | −3.994 |  |
| Cl 35 | 7.09 | −154.394 | −151.332 | −3.061 |  |
| Cl 36 | 7.27 | −154.300 | −151.224 | −3.076 |  |

The 20 inner atoms' mean shift is −3.187 eV, with a scatter of 0.061 about a slope that, if it went on, would drop 0.05 eV from the middle to a side.

So the crystal's valence top lies at −0.297 + (−3.187) = −3.484 eV on the slab's zero. The ionisation energy is 3.549 − (−3.484) = 7.033 eV, as the mean of 6.94 below and 7.13 above. The electron affinity is that less the gap, 7.033 − 4.725 = 2.308 eV.

To test the mesh, the slab's starting geometry is run on 2×2×1 and on 3×3×1. The cores' potentials and the planar averages, on each in turn:

```
 average (electrostatic) potential at core
       1-153.5544       2-153.6763       3-153.5581       4-153.9285       5-154.3452
       6-154.5996       7-154.4967       8-154.6201       9-154.5929      10-154.6145
      11-154.5269      12-154.7380      13-154.2372      14-154.3309      15-154.4671
      16-154.3341      17-154.3868      18-154.4593      19-154.3963      20-154.3866
      21-154.5413      22-154.4108      23-154.4665      24-154.4011      25-154.4143
      26-154.5460      27-154.6812      28-154.5680      29-154.6481      30-154.5969
      31-154.3669      32-154.3107      33-154.3252      34-154.3463      35-154.4563
      36-154.3892      37-104.5789      38-104.5490      39-104.6962      40-104.7338
      41 -62.2010      42 -62.1829      43 -61.8976      44 -62.3545      45 -61.9757
      46 -61.8171      47 -62.0063      48 -61.9946      49 -61.9007      50 -61.9452
      51 -61.9167      52 -61.9132      53 -66.2264      54 -66.2385      55 -67.1456
      56 -67.1127      57 -78.1940      58 -78.2233      59 -78.4066      60 -78.3739

−13.46 3.518; −11.96 3.518; −10.46 3.520; −8.96 3.498; −7.46 0.281; −5.96 −1.037; −4.46 −8.490; −2.96 1.322; −1.46 −7.329; 0.04 −1.020; 1.54 −5.688; 3.04 −1.136; 4.54 0.685; 6.04 −10.913; 7.54 0.708; 9.04 3.572; 10.54 3.596; 12.04 3.597; 13.54 3.597

 average (electrostatic) potential at core
       1-153.5534       2-153.6760       3-153.5578       4-153.9299       5-154.3505
       6-154.6054       7-154.5037       8-154.6274       9-154.5999      10-154.6217
      11-154.5347      12-154.7461      13-154.2476      14-154.3411      15-154.4775
      16-154.3447      17-154.3968      18-154.4690      19-154.4055      20-154.3958
      21-154.5504      22-154.4198      23-154.4751      24-154.4093      25-154.4188
      26-154.5508      27-154.6864      28-154.5722      29-154.6504      30-154.5990
      31-154.3688      32-154.3125      33-154.3270      34-154.3480      35-154.4582
      36-154.3909      37-104.5851      38-104.5552      39-104.7050      40-104.7429
      41 -62.2013      42 -62.1833      43 -61.8976      44 -62.3544      45 -61.9869
      46 -61.8282      47 -62.0174      48 -62.0058      49 -61.9051      50 -61.9497
      51 -61.9215      52 -61.9175      53 -66.2331      54 -66.2473      55 -67.1476
      56 -67.1149      57 -78.2010      58 -78.2323      59 -78.4088      60 -78.3757

−13.46 3.534; −11.96 3.535; −10.46 3.534; −8.96 3.506; −7.46 0.283; −5.96 −1.039; −4.46 −8.495; −2.96 1.316; −1.46 −7.337; 0.04 −1.027; 1.54 −5.695; 3.04 −1.140; 4.54 0.682; 6.04 −10.915; 7.54 0.706; 9.04 3.569; 10.54 3.592; 12.04 3.591; 13.54 3.591
```

The vacuum level less the inner cores' mean is 3.558 − (−122.725) = 126.283 eV on the first, and 3.562 − (−122.735) = 126.297 on the second.

At each point of the relaxation the driver returned the mean vacuum level and the held cores' mean potential, in eV.

| Point | Vacuum | Cores | Difference |
| --- | --- | --- | --- |
| 1 | 3.557 | −122.725 | 126.282 |
| 2 | 3.549 | −122.722 | 126.271 |

For both energies the error in eV is 0.061 for the inner cores' scatter, 0.051 for the field inside, 0.011 for the last step of the relaxation and 0.014 for the mesh, which combine as √(0.061² + 0.051² + 0.011² + 0.014²) = 0.081. The slab's highest filled level lies 0.24 eV above the crystal's valence top. Within the atoms' spheres it is 97% Cl p, with 96% on the 37% of the atoms that lie within 2.5 Å of the outermost. The slab's lowest empty level lies 0.21 eV below the crystal's conduction bottom. Within the atoms' spheres it is 63% Cd s, 14% Cl p and 11% Cl s, with 81% on the 37% of the atoms that lie within 2.5 Å of the outermost.

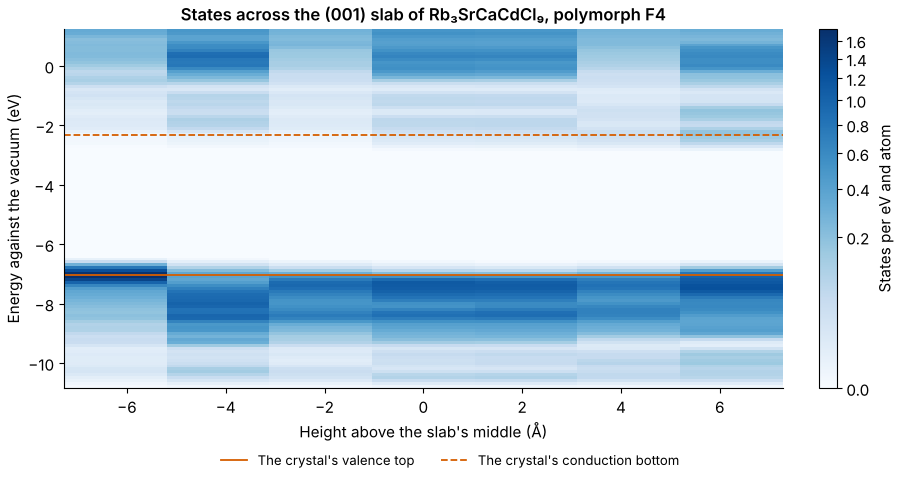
The density of states in slices across the (001) slab in r²SCAN+rVV10, counting only what lies within the atoms' spheres, with each atom shared between its two nearest slices. It comes from a 2×2×1 mesh with each level broadened by a Gaussian of 0.1 eV, so edges are blurred and a wide band can show false dips. The colour scale is stretched at its low end, so that faint states show.

These are the states per eV and atom near the edges, by slices of height in Å. Energies are in eV from the crystal's valence top.

| Energy | −7.3 to −5.2 | −5.2 to −3.1 | −3.1 to −1.0 | −1.0 to 1.0 | 1.0 to 3.1 | 3.1 to 5.2 | 5.2 to 7.3 |
| --- | --- | --- | --- | --- | --- | --- | --- |
| −2.36 | 0.022 | 0.148 | 0.045 | 0.053 | 0.049 | 0.012 | 0.005 |
| −2.16 | 0.049 | 0.347 | 0.122 | 0.209 | 0.204 | 0.065 | 0.055 |
| −1.96 | 0.062 | 0.332 | 0.178 | 0.280 | 0.299 | 0.219 | 0.354 |
| −1.76 | 0.102 | 0.511 | 0.261 | 0.381 | 0.388 | 0.306 | 0.405 |
| −1.56 | 0.131 | 0.670 | 0.482 | 0.538 | 0.541 | 0.426 | 0.374 |
| −1.36 | 0.198 | 0.973 | 0.743 | 0.851 | 0.893 | 0.668 | 0.446 |
| −1.16 | 0.189 | 0.835 | 0.596 | 0.663 | 0.733 | 0.684 | 0.595 |
| −0.96 | 0.239 | 1.011 | 0.506 | 0.546 | 0.590 | 0.530 | 0.609 |
| −0.76 | 0.300 | 0.924 | 0.585 | 0.826 | 0.813 | 0.508 | 0.757 |
| −0.56 | 0.355 | 0.817 | 0.760 | 1.019 | 0.989 | 0.678 | 1.115 |
| −0.36 | 0.640 | 0.565 | 0.948 | 1.108 | 1.088 | 0.838 | 1.222 |
| −0.16 | 1.427 | 0.363 | 0.751 | 0.915 | 0.861 | 0.706 | 1.093 |
| 0.04 | 1.680 | 0.355 | 0.301 | 0.225 | 0.209 | 0.275 | 0.791 |
| 0.24 | 0.775 | 0.099 | 0.043 | 0.020 | 0.015 | 0.031 | 0.139 |
| 0.44 | 0.050 | 0.005 | 0.001 | 0.000 | 0.000 | 0.000 | 0.002 |
| 0.64 | 0.000 | 0.000 | 0.000 | 0.000 | 0.000 | 0.000 | 0.000 |
| 0.84 | 0.000 | 0.000 | 0.000 | 0.000 | 0.000 | 0.000 | 0.000 |
| 3.24 | 0.000 | 0.000 | 0.000 | 0.000 | 0.000 | 0.000 | 0.000 |
| 3.44 | 0.000 | 0.000 | 0.000 | 0.000 | 0.000 | 0.000 | 0.000 |
| 3.64 | 0.000 | 0.000 | 0.000 | 0.000 | 0.000 | 0.000 | 0.000 |
| 3.84 | 0.000 | 0.000 | 0.000 | 0.000 | 0.000 | 0.000 | 0.000 |
| 4.04 | 0.000 | 0.000 | 0.000 | 0.000 | 0.000 | 0.000 | 0.000 |
| 4.24 | 0.000 | 0.000 | 0.000 | 0.000 | 0.000 | 0.000 | 0.002 |
| 4.44 | 0.000 | 0.001 | 0.000 | 0.008 | 0.009 | 0.015 | 0.067 |
| 4.64 | 0.000 | 0.003 | 0.001 | 0.017 | 0.019 | 0.031 | 0.144 |
| 4.84 | 0.003 | 0.022 | 0.004 | 0.035 | 0.037 | 0.040 | 0.177 |
| 5.04 | 0.011 | 0.090 | 0.011 | 0.070 | 0.071 | 0.015 | 0.056 |
| 5.24 | 0.013 | 0.107 | 0.013 | 0.071 | 0.073 | 0.026 | 0.115 |
| 5.44 | 0.006 | 0.044 | 0.005 | 0.014 | 0.015 | 0.032 | 0.167 |
| 5.64 | 0.012 | 0.063 | 0.012 | 0.040 | 0.040 | 0.029 | 0.131 |
| 5.84 | 0.014 | 0.070 | 0.016 | 0.064 | 0.062 | 0.011 | 0.024 |
| 6.04 | 0.029 | 0.088 | 0.023 | 0.065 | 0.062 | 0.013 | 0.023 |
| 6.24 | 0.016 | 0.016 | 0.007 | 0.010 | 0.010 | 0.010 | 0.026 |
| 6.44 | 0.089 | 0.083 | 0.028 | 0.044 | 0.043 | 0.032 | 0.114 |
| 6.64 | 0.107 | 0.244 | 0.047 | 0.253 | 0.241 | 0.041 | 0.190 |
| 6.84 | 0.069 | 0.416 | 0.064 | 0.474 | 0.448 | 0.052 | 0.307 |
| 7.04 | 0.145 | 0.776 | 0.121 | 0.532 | 0.505 | 0.104 | 0.607 |

### The (010) face

The slab has 60 atoms in 1 repeat of the crystal, and as cut is 8.4 Å thick. No thicker one was run in DFT.

This is VASP's electrostatic energy of an electron, averaged over planes, on the slab's own zero. Each pair is a height above the slab's middle in Å and the energy in eV.

```
−11.67 2.516; −11.17 2.516; −10.67 2.516; −10.17 2.516; −9.67 2.516; −9.17 2.516; −8.67 2.516; −8.17 2.515; −7.67 2.514; −7.17 2.512; −6.67 2.505; −6.17 2.477; −5.67 2.350; −5.17 1.711; −4.67 −1.547; −4.17 −8.177; −3.67 −5.488; −3.17 −0.077; −2.67 1.424; −2.17 −0.587; −1.67 −10.988; −1.17 −15.324; −0.67 −2.872; −0.17 1.312; 0.33 1.383; 0.83 −2.140; 1.33 −8.609; 1.83 −5.028; 2.33 0.605; 2.83 1.702; 3.33 −0.616; 3.83 −10.573; 4.33 −14.203; 4.83 −2.133; 5.33 2.257; 5.83 3.146; 6.33 3.323; 6.83 3.360; 7.33 3.369; 7.83 3.371; 8.33 3.373; 8.83 3.373; 9.33 3.374; 9.83 3.374; 10.33 3.374; 10.83 3.374; 11.33 3.374; 11.83 3.374
```

The vacuum level, read 1.5 Å from the cell's edge, is 2.516 eV below the slab and 3.374 above it. It changes by 0.000 eV over the next 0.7 Å inward.

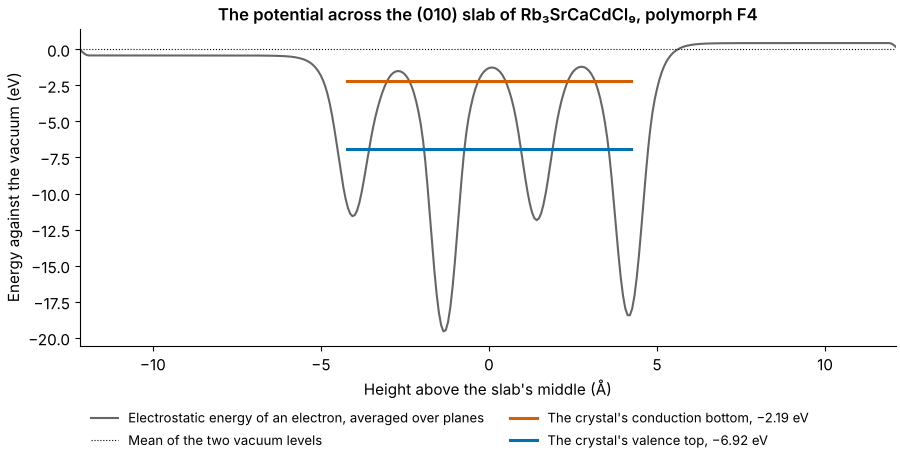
The potential across the (010) slab in r²SCAN+rVV10, with the crystal's band edges placed on it. The step at the cell's edge is the dipole correction.

VASP printed the potential at each atom's core, and the levels at the k-points of the slab's highest filled one and its lowest empty one:

```
 average (electrostatic) potential at core
       1-154.2969       2-154.2271       3-154.4682       4-154.1919       5-154.1580
       6-154.3667       7-154.8309       8-154.8383       9-154.8224      10-154.8379
      11-154.9539      12-154.9382      13-154.9709      14-154.8405      15-154.8243
      16-154.8088      17-154.9370      18-154.8445      19-154.9306      20-154.9040
      21-154.9121      22-155.0422      23-154.9850      24-155.0319      25-154.5301
      26-154.6922      27-154.5980      28-154.7159      29-154.6435      30-154.5151
      31-154.5790      32-154.7379      33-154.5732      34-154.6660      35-154.5802
      36-154.6333      37-105.0581      38-104.8917      39-104.9895      40-105.4201
      41 -62.8189      42 -62.7540      43 -62.8111      44 -62.8134      45 -62.7444
      46 -62.8104      47 -62.3734      48 -62.4271      49 -62.3866      50 -62.3480
      51 -62.4019      52 -62.3564      53 -66.6407      54 -66.6594      55 -67.2229
      56 -67.2550      57 -78.5424      58 -78.6399      59 -78.5962      60 -78.6646

 k-point     2 :       0.5000    0.0000    0.0000
  band No.  band energies     occupation 
    242      -3.6404      2.00000
    243      -3.6264      2.00000
    244      -3.5397      2.00000
    245       0.8767      0.00000
    246       1.3590      0.00000
    247       1.7606      0.00000

 k-point     1 :       0.0000    0.0000    0.0000
  band No.  band energies     occupation 
    242      -3.7207      2.00000
    243      -3.7185      2.00000
    244      -3.6304      2.00000
    245       0.6245      0.00000
    246       1.1351      0.00000
    247       1.4946      0.00000
```

The potential at each atom's core, in eV, is compared with that at the same site of the crystal. The atoms marked as inner give the shift between the two zeros, and the others show how far the face's influence reaches.

| Atom | Height (Å) | In the slab | In the crystal | Shift | Inner |
| --- | --- | --- | --- | --- | --- |
| Cl 1 | −4.24 | −154.297 | −151.281 | −3.016 |  |
| Cl 2 | −4.17 | −154.227 | −151.212 | −3.015 |  |
| Cl 3 | −4.11 | −154.468 | −151.303 | −3.166 |  |
| Cl 4 | −4.07 | −154.192 | −151.352 | −2.840 |  |
| Cl 5 | −4.00 | −154.158 | −151.202 | −2.956 |  |
| Rb 43 | −3.96 | −62.811 | −58.714 | −4.098 |  |
| Cl 6 | −3.95 | −154.367 | −151.268 | −3.098 |  |
| Rb 41 | −3.95 | −62.819 | −58.778 | −4.041 |  |
| Rb 42 | −3.93 | −62.754 | −58.726 | −4.028 |  |
| Rb 44 | −3.92 | −62.813 | −58.712 | −4.101 |  |
| Rb 45 | −3.90 | −62.744 | −58.770 | −3.975 |  |
| Rb 46 | −3.86 | −62.810 | −58.791 | −4.019 |  |
| Cl 7 | −1.43 | −154.831 | −151.155 | −3.675 | yes |
| Sr 53 | −1.41 | −66.641 | −63.047 | −3.593 | yes |
| Cl 8 | −1.39 | −154.838 | −151.109 | −3.730 | yes |
| Ca 37 | −1.38 | −105.058 | −101.481 | −3.577 | yes |
| Cl 9 | −1.35 | −154.822 | −151.126 | −3.696 | yes |
| Ca 38 | −1.34 | −104.892 | −101.411 | −3.481 | yes |
| Cl 10 | −1.34 | −154.838 | −151.157 | −3.680 | yes |
| Cl 11 | −1.34 | −154.954 | −151.224 | −3.730 | yes |
| Cl 12 | −1.33 | −154.938 | −151.232 | −3.707 | yes |
| Cl 13 | −1.32 | −154.971 | −151.229 | −3.742 | yes |
| Cl 14 | −1.32 | −154.840 | −151.114 | −3.726 | yes |
| Sr 54 | −1.32 | −66.659 | −63.069 | −3.591 | yes |
| Cl 15 | −1.30 | −154.824 | −151.162 | −3.662 | yes |
| Cl 16 | −1.30 | −154.809 | −151.083 | −3.726 | yes |
| Cl 17 | −1.28 | −154.937 | −151.188 | −3.749 | yes |
| Cd 57 | −1.27 | −78.542 | −74.915 | −3.628 | yes |
| Ca 39 | −1.27 | −104.990 | −101.385 | −3.605 | yes |
| Cl 18 | −1.26 | −154.845 | −151.115 | −3.730 | yes |
| Cl 19 | 1.32 | −154.931 | −151.256 | −3.674 | yes |
| Cl 20 | 1.39 | −154.904 | −151.211 | −3.693 | yes |
| Rb 47 | 1.39 | −62.373 | −58.705 | −3.668 | yes |
| Rb 48 | 1.40 | −62.427 | −58.739 | −3.688 | yes |
| Cl 21 | 1.40 | −154.912 | −151.218 | −3.694 | yes |
| Cl 22 | 1.41 | −155.042 | −151.296 | −3.746 | yes |
| Rb 49 | 1.44 | −62.387 | −58.751 | −3.635 | yes |
| Rb 50 | 1.44 | −62.348 | −58.714 | −3.634 | yes |
| Rb 51 | 1.46 | −62.402 | −58.718 | −3.684 | yes |
| Rb 52 | 1.46 | −62.356 | −58.742 | −3.614 | yes |
| Cl 23 | 1.46 | −154.985 | −151.250 | −3.735 | yes |
| Cl 24 | 1.55 | −155.032 | −151.346 | −3.686 | yes |
| Cd 58 | 3.98 | −78.640 | −74.969 | −3.671 |  |
| Cl 25 | 4.02 | −154.530 | −151.187 | −3.343 |  |
| Cd 59 | 4.02 | −78.596 | −75.004 | −3.592 |  |
| Ca 40 | 4.04 | −105.420 | −101.475 | −3.945 |  |
| Cd 60 | 4.09 | −78.665 | −75.058 | −3.607 |  |
| Cl 27 | 4.10 | −154.598 | −151.238 | −3.360 |  |
| Cl 30 | 4.12 | −154.515 | −151.194 | −3.321 |  |
| Cl 26 | 4.14 | −154.692 | −151.350 | −3.343 |  |
| Sr 55 | 4.16 | −67.223 | −63.127 | −4.096 |  |
| Cl 33 | 4.18 | −154.573 | −151.263 | −3.311 |  |
| Cl 29 | 4.19 | −154.643 | −151.311 | −3.333 |  |
| Cl 31 | 4.20 | −154.579 | −151.249 | −3.330 |  |
| Cl 32 | 4.21 | −154.738 | −151.332 | −3.406 |  |
| Cl 35 | 4.22 | −154.580 | −151.263 | −3.317 |  |
| Sr 56 | 4.22 | −67.255 | −63.092 | −4.163 |  |
| Cl 28 | 4.25 | −154.716 | −151.297 | −3.419 |  |
| Cl 34 | 4.25 | −154.666 | −151.341 | −3.325 |  |
| Cl 36 | 4.29 | −154.633 | −151.340 | −3.294 |  |

The 30 inner atoms' mean shift is −3.673 eV, with a scatter of 0.060 about a slope that, if it went on, would drop 0.02 eV from the middle to a side.

So the crystal's valence top lies at −0.297 + (−3.673) = −3.970 eV on the slab's zero. The ionisation energy is 2.945 − (−3.970) = 6.915 eV, as the mean of 6.49 below and 7.34 above. The electron affinity is that less the gap, 6.915 − 4.725 = 2.190 eV.

At each point of the relaxation the driver returned the mean vacuum level and the held cores' mean potential, in eV.

| Point | Vacuum | Cores | Difference |
| --- | --- | --- | --- |
| 1 | 2.957 | −123.002 | 125.959 |
| 2 | 2.945 | −122.978 | 125.923 |

For both energies the error in eV is 0.060 for the inner cores' scatter, 0.018 for the field inside, 0.036 for the last step of the relaxation and 0.014 for the mesh, which combine as √(0.060² + 0.018² + 0.036² + 0.014²) = 0.074, with the mesh's taken from (001). The slab's highest filled level lies 0.43 eV above the crystal's valence top. Within the atoms' spheres it is 86% Cl p and 12% Cd d, with 99% on the 50% of the atoms that lie within 2.5 Å of the outermost. The slab's lowest empty level lies 0.13 eV below the crystal's conduction bottom. Within the atoms' spheres it is 63% Cd s, 14% Cl p and 10% Cl s, with 90% on the 50% of the atoms that lie within 2.5 Å of the outermost.

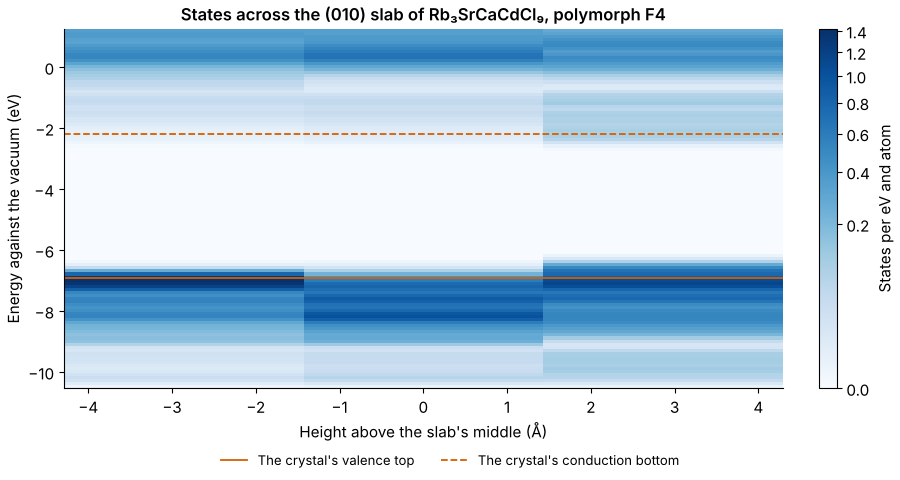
The density of states in slices across the (010) slab in r²SCAN+rVV10, counting only what lies within the atoms' spheres, with each atom shared between its two nearest slices. It comes from a 2×1×1 mesh with each level broadened by a Gaussian of 0.1 eV, so edges are blurred and a wide band can show false dips. The colour scale is stretched at its low end, so that faint states show.

These are the states per eV and atom near the edges, by slices of height in Å. Energies are in eV from the crystal's valence top.

| Energy | −4.3 to −1.4 | −1.4 to 1.4 | 1.4 to 4.3 |
| --- | --- | --- | --- |
| −2.37 | 0.016 | 0.027 | 0.056 |
| −2.17 | 0.080 | 0.125 | 0.016 |
| −1.97 | 0.170 | 0.280 | 0.111 |
| −1.77 | 0.186 | 0.326 | 0.292 |
| −1.57 | 0.227 | 0.449 | 0.391 |
| −1.37 | 0.431 | 0.857 | 0.526 |
| −1.17 | 0.527 | 0.951 | 0.523 |
| −0.97 | 0.423 | 0.660 | 0.430 |
| −0.77 | 0.549 | 0.837 | 0.653 |
| −0.57 | 0.447 | 0.785 | 0.715 |
| −0.37 | 0.849 | 0.711 | 0.794 |
| −0.17 | 1.356 | 0.754 | 1.149 |
| 0.03 | 1.291 | 0.413 | 0.894 |
| 0.23 | 0.266 | 0.086 | 0.680 |
| 0.43 | 0.004 | 0.004 | 0.274 |
| 0.63 | 0.000 | 0.000 | 0.014 |
| 0.83 | 0.000 | 0.000 | 0.000 |
| 3.23 | 0.000 | 0.000 | 0.000 |
| 3.43 | 0.000 | 0.000 | 0.000 |
| 3.63 | 0.000 | 0.000 | 0.000 |
| 3.83 | 0.000 | 0.000 | 0.000 |
| 4.03 | 0.000 | 0.000 | 0.000 |
| 4.23 | 0.000 | 0.000 | 0.000 |
| 4.43 | 0.001 | 0.002 | 0.023 |
| 4.63 | 0.003 | 0.007 | 0.092 |
| 4.83 | 0.003 | 0.007 | 0.096 |
| 5.03 | 0.010 | 0.016 | 0.075 |
| 5.23 | 0.015 | 0.024 | 0.083 |
| 5.43 | 0.033 | 0.045 | 0.084 |
| 5.63 | 0.027 | 0.036 | 0.068 |
| 5.83 | 0.047 | 0.051 | 0.104 |
| 6.03 | 0.025 | 0.026 | 0.074 |
| 6.23 | 0.036 | 0.010 | 0.009 |
| 6.43 | 0.054 | 0.023 | 0.030 |
| 6.63 | 0.105 | 0.071 | 0.101 |
| 6.83 | 0.163 | 0.222 | 0.247 |
| 7.03 | 0.309 | 0.409 | 0.372 |

### The (110) face

The slab has 60 atoms in 1 repeat of the crystal, and as cut is 8.9 Å thick. No thicker one was run in DFT.

This is VASP's electrostatic energy of an electron, averaged over planes, on the slab's own zero. Each pair is a height above the slab's middle in Å and the energy in eV.

```
−11.91 2.231; −11.41 2.231; −10.91 2.231; −10.41 2.231; −9.91 2.231; −9.41 2.231; −8.91 2.231; −8.41 2.231; −7.91 2.231; −7.41 2.229; −6.91 2.224; −6.41 2.193; −5.91 2.035; −5.41 1.323; −4.91 0.868; −4.41 0.163; −3.91 −1.582; −3.41 −3.570; −2.91 −5.423; −2.41 −6.918; −1.91 −5.739; −1.41 −4.368; −0.91 −2.882; −0.41 −3.141; 0.09 −4.501; 0.59 −5.856; 1.09 −5.528; 1.59 −4.301; 2.09 −3.709; 2.59 −3.719; 3.09 −4.110; 3.59 −4.696; 4.09 −3.329; 4.59 −0.593; 5.09 1.395; 5.59 1.735; 6.09 2.546; 6.59 2.898; 7.09 2.964; 7.59 2.977; 8.09 2.979; 8.59 2.980; 9.09 2.980; 9.59 2.980; 10.09 2.980; 10.59 2.980; 11.09 2.980; 11.59 2.980; 12.09 2.981
```

The vacuum level, read 1.5 Å from the cell's edge, is 2.231 eV below the slab and 2.980 above it. It changes by 0.000 eV over the next 0.7 Å inward.

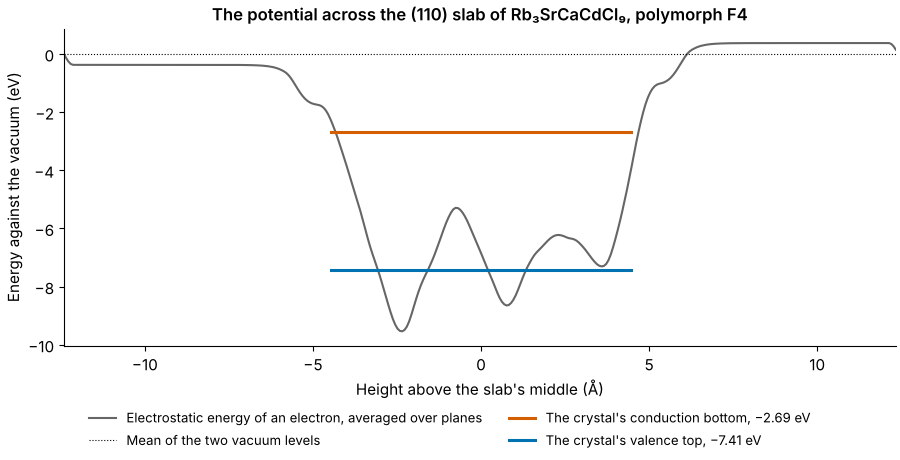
The potential across the (110) slab in r²SCAN+rVV10, with the crystal's band edges placed on it. The step at the cell's edge is the dipole correction.

VASP printed the potential at each atom's core, and the levels at the k-points of the slab's highest filled one and its lowest empty one:

```
 average (electrostatic) potential at core
       1-155.3962       2-154.7814       3-154.6493       4-154.7435       5-156.2415
       6-156.3321       7-154.6327       8-155.4892       9-156.3334      10-156.2770
      11-156.4404      12-155.4289      13-155.6620      14-156.1061      15-155.6630
      16-155.8175      17-155.5217      18-155.8382      19-155.8255      20-155.6382
      21-155.6196      22-155.9441      23-155.5028      24-155.7479      25-155.8362
      26-156.0592      27-155.6968      28-155.0459      29-156.2333      30-155.7318
      31-154.6204      32-154.1770      33-154.7822      34-156.2872      35-154.9202
      36-155.3866      37-106.0623      38-105.9975      39-105.6541      40-106.1211
      41 -63.3374      42 -63.3701      43 -63.1896      44 -63.4376      45 -63.1016
      46 -63.5364      47 -63.3804      48 -63.4846      49 -62.8570      50 -63.0064
      51 -63.4502      52 -63.4402      53 -69.7374      54 -67.9451      55 -67.3258
      56 -67.7838      57 -79.8007      58 -79.4632      59 -79.4364      60 -79.7386

 k-point     1 :       0.0000    0.0000    0.0000
  band No.  band energies     occupation 
    242      -4.2089      2.00000
    243      -4.0042      2.00000
    244      -3.8935      2.00000
    245      -0.2056      0.00000
    246       0.2384      0.00000
    247       0.3734      0.00000
```

The potential at each atom's core, in eV, is compared with that at the same site of the crystal. The atoms marked as inner give the shift between the two zeros, and the others show how far the face's influence reaches.

| Atom | Height (Å) | In the slab | In the crystal | Shift | Inner |
| --- | --- | --- | --- | --- | --- |
| Cl 1 | −5.13 | −155.396 | −151.250 | −4.146 |  |
| Cl 2 | −4.13 | −154.781 | −151.332 | −3.449 |  |
| Sr 53 | −4.04 | −69.737 | −63.047 | −6.690 |  |
| Cl 3 | −3.67 | −154.649 | −151.352 | −3.297 |  |
| Cl 5 | −3.36 | −156.242 | −151.218 | −5.023 |  |
| Cd 57 | −3.22 | −79.801 | −75.004 | −4.796 |  |
| Cl 4 | −3.08 | −154.744 | −151.083 | −3.661 |  |
| Rb 41 | −3.07 | −63.337 | −58.770 | −4.568 |  |
| Cl 6 | −2.90 | −156.332 | −151.126 | −5.206 |  |
| Rb 42 | −2.73 | −63.370 | −58.751 | −4.619 |  |
| Ca 37 | −2.52 | −106.062 | −101.411 | −4.651 |  |
| Cl 8 | −2.50 | −155.489 | −151.155 | −4.334 |  |
| Rb 43 | −2.37 | −63.190 | −58.778 | −4.412 |  |
| Cl 9 | −2.35 | −156.333 | −151.303 | −5.031 |  |
| Cl 7 | −2.34 | −154.633 | −151.263 | −3.369 |  |
| Sr 54 | −2.20 | −67.945 | −63.092 | −4.853 |  |
| Cl 10 | −2.16 | −156.277 | −151.263 | −5.014 |  |
| Cl 11 | −2.02 | −156.440 | −151.224 | −5.216 |  |
| Cl 12 | −1.69 | −155.429 | −151.187 | −4.242 | yes |
| Rb 44 | −1.47 | −63.438 | −58.705 | −4.732 | yes |
| Cl 13 | −1.45 | −155.662 | −151.211 | −4.451 | yes |
| Cl 14 | −1.37 | −156.106 | −151.341 | −4.765 | yes |
| Ca 38 | −1.11 | −105.998 | −101.481 | −4.517 | yes |
| Rb 45 | −1.08 | −63.102 | −58.712 | −4.389 | yes |
| Cl 15 | −0.65 | −155.663 | −151.268 | −4.395 | yes |
| Ca 39 | −0.36 | −105.654 | −101.475 | −4.179 | yes |
| Cl 16 | −0.15 | −155.817 | −151.157 | −4.660 | yes |
| Cl 17 | 0.02 | −155.522 | −151.256 | −4.265 | yes |
| Rb 46 | 0.12 | −63.536 | −58.718 | −4.819 | yes |
| Cl 18 | 0.24 | −155.838 | −151.232 | −4.607 | yes |
| Cd 58 | 0.42 | −79.463 | −74.915 | −4.549 | yes |
| Cl 19 | 0.51 | −155.826 | −151.188 | −4.638 | yes |
| Cl 20 | 0.69 | −155.638 | −151.297 | −4.341 | yes |
| Cl 21 | 0.77 | −155.620 | −151.212 | −4.407 | yes |
| Rb 47 | 0.81 | −63.380 | −58.791 | −4.589 | yes |
| Cl 22 | 0.95 | −155.944 | −151.109 | −4.835 | yes |
| Cl 23 | 0.98 | −155.503 | −151.194 | −4.309 | yes |
| Sr 55 | 1.19 | −67.326 | −63.127 | −4.199 | yes |
| Cl 24 | 1.33 | −155.748 | −151.238 | −4.510 | yes |
| Cl 25 | 1.56 | −155.836 | −151.296 | −4.540 | yes |
| Rb 48 | 1.64 | −63.485 | −58.742 | −4.742 | yes |
| Cl 26 | 1.83 | −156.059 | −151.249 | −4.810 |  |
| Sr 56 | 2.02 | −67.784 | −63.069 | −4.715 |  |
| Cl 27 | 2.22 | −155.697 | −151.202 | −4.494 |  |
| Rb 49 | 2.28 | −62.857 | −58.726 | −4.131 |  |
| Cd 59 | 2.61 | −79.436 | −74.969 | −4.467 |  |
| Cl 28 | 2.71 | −155.046 | −151.229 | −3.816 |  |
| Rb 50 | 2.89 | −63.006 | −58.739 | −4.267 |  |
| Cl 29 | 2.93 | −156.233 | −151.346 | −4.888 |  |
| Ca 40 | 3.34 | −106.121 | −101.385 | −4.736 |  |
| Cl 32 | 3.39 | −154.177 | −151.350 | −2.827 |  |
| Cl 30 | 3.58 | −155.732 | −151.114 | −4.617 |  |
| Rb 51 | 3.72 | −63.450 | −58.714 | −4.737 |  |
| Cl 33 | 3.72 | −154.782 | −151.281 | −3.501 |  |
| Cd 60 | 3.93 | −79.739 | −75.058 | −4.681 |  |
| Cl 35 | 4.01 | −154.920 | −151.162 | −3.758 |  |
| Rb 52 | 4.03 | −63.440 | −58.714 | −4.727 |  |
| Cl 34 | 4.22 | −156.287 | −151.311 | −4.977 |  |
| Cl 31 | 4.60 | −154.620 | −151.115 | −3.506 |  |
| Cl 36 | 5.55 | −155.387 | −151.340 | −4.047 |  |

The 23 inner atoms' mean shift is −4.508 eV, with a scatter of 0.195 about a slope that, if it went on, would drop 0.06 eV from the middle to a side.

So the crystal's valence top lies at −0.297 + (−4.508) = −4.805 eV on the slab's zero. The ionisation energy is 2.606 − (−4.805) = 7.410 eV, as the mean of 7.04 below and 7.79 above. The electron affinity is that less the gap, 7.410 − 4.725 = 2.686 eV.

At each point of the relaxation the driver returned the mean vacuum level and the held cores' mean potential, in eV.

| Point | Vacuum | Cores | Difference |
| --- | --- | --- | --- |
| 1 | 2.651 | −124.249 | 126.900 |
| 2 | 2.612 | −124.152 | 126.764 |
| 3 | 2.606 | −124.154 | 126.760 |

For both energies the error in eV is 0.195 for the inner cores' scatter, 0.062 for the field inside, 0.004 for the last step of the relaxation and 0.014 for the mesh, which combine as √(0.195² + 0.062² + 0.004² + 0.014²) = 0.205, with the mesh's taken from (001). The slab's highest filled level lies 0.91 eV above the crystal's valence top. Within the atoms' spheres it is 97% Cl p, with 86% on the 35% of the atoms that lie within 2.5 Å of the outermost. The slab's lowest empty level lies 0.13 eV below the crystal's conduction bottom. Within the atoms' spheres it is 57% Cd s, 16% Cl p and 11% Cl s, with 28% on the 35% of the atoms that lie within 2.5 Å of the outermost.

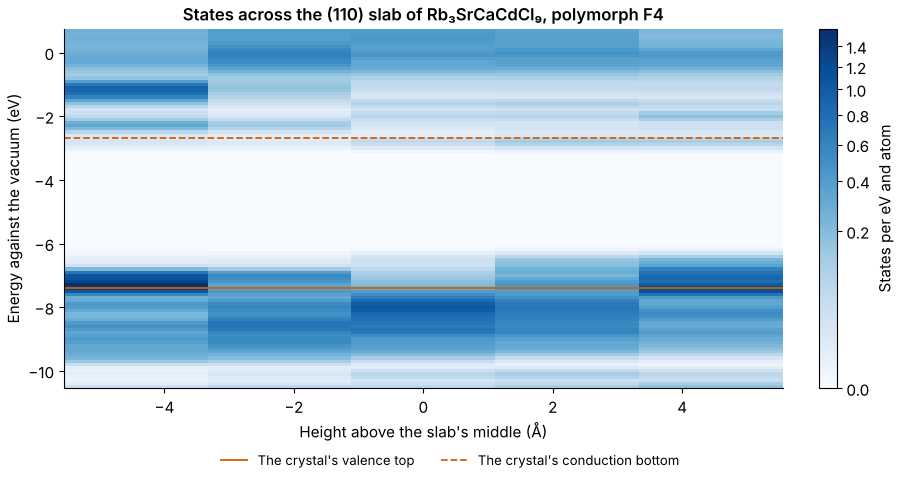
The density of states in slices across the (110) slab in r²SCAN+rVV10, counting only what lies within the atoms' spheres, with each atom shared between its two nearest slices. It comes from a 1×1×1 mesh with each level broadened by a Gaussian of 0.1 eV, so edges are blurred and a wide band can show false dips. The colour scale is stretched at its low end, so that faint states show.

These are the states per eV and atom near the edges, by slices of height in Å. Energies are in eV from the crystal's valence top.

| Energy | −5.6 to −3.3 | −3.3 to −1.1 | −1.1 to 1.1 | 1.1 to 3.3 | 3.3 to 5.6 |
| --- | --- | --- | --- | --- | --- |
| −2.49 | 0.005 | 0.005 | 0.007 | 0.010 | 0.006 |
| −2.29 | 0.148 | 0.118 | 0.041 | 0.014 | 0.004 |
| −2.09 | 0.276 | 0.256 | 0.214 | 0.129 | 0.069 |
| −1.89 | 0.309 | 0.422 | 0.366 | 0.301 | 0.185 |
| −1.69 | 0.389 | 0.555 | 0.410 | 0.320 | 0.260 |
| −1.49 | 0.362 | 0.528 | 0.524 | 0.463 | 0.349 |
| −1.29 | 0.404 | 0.689 | 0.746 | 0.604 | 0.363 |
| −1.09 | 0.422 | 0.719 | 0.726 | 0.565 | 0.311 |
| −0.89 | 0.230 | 0.532 | 0.798 | 0.648 | 0.496 |
| −0.69 | 0.300 | 0.524 | 0.988 | 0.701 | 0.492 |
| −0.49 | 0.426 | 0.550 | 0.970 | 0.694 | 0.328 |
| −0.29 | 0.282 | 0.321 | 0.652 | 0.483 | 0.436 |
| −0.09 | 1.038 | 0.422 | 0.404 | 0.400 | 1.140 |
| 0.11 | 1.586 | 0.357 | 0.210 | 0.457 | 1.005 |
| 0.31 | 1.108 | 0.517 | 0.150 | 0.317 | 0.891 |
| 0.51 | 0.708 | 0.393 | 0.103 | 0.282 | 0.751 |
| 0.71 | 0.030 | 0.023 | 0.031 | 0.183 | 0.354 |
| 0.91 | 0.005 | 0.008 | 0.033 | 0.151 | 0.241 |
| 1.11 | 0.000 | 0.000 | 0.003 | 0.014 | 0.022 |
| 3.31 | 0.000 | 0.000 | 0.000 | 0.000 | 0.000 |
| 3.51 | 0.000 | 0.000 | 0.000 | 0.000 | 0.000 |
| 3.71 | 0.000 | 0.000 | 0.000 | 0.000 | 0.000 |
| 3.91 | 0.000 | 0.000 | 0.000 | 0.000 | 0.000 |
| 4.11 | 0.000 | 0.000 | 0.000 | 0.000 | 0.000 |
| 4.31 | 0.000 | 0.000 | 0.001 | 0.002 | 0.002 |
| 4.51 | 0.014 | 0.008 | 0.040 | 0.085 | 0.076 |
| 4.71 | 0.012 | 0.006 | 0.032 | 0.067 | 0.060 |
| 4.91 | 0.077 | 0.025 | 0.005 | 0.011 | 0.015 |
| 5.11 | 0.328 | 0.126 | 0.022 | 0.023 | 0.032 |
| 5.31 | 0.130 | 0.052 | 0.046 | 0.046 | 0.101 |
| 5.51 | 0.032 | 0.009 | 0.049 | 0.055 | 0.121 |
| 5.71 | 0.076 | 0.016 | 0.056 | 0.070 | 0.052 |
| 5.91 | 0.357 | 0.052 | 0.049 | 0.059 | 0.043 |
| 6.11 | 0.805 | 0.118 | 0.022 | 0.025 | 0.028 |
| 6.31 | 0.917 | 0.165 | 0.053 | 0.056 | 0.056 |
| 6.51 | 0.372 | 0.132 | 0.067 | 0.070 | 0.068 |
| 6.71 | 0.123 | 0.173 | 0.152 | 0.148 | 0.123 |
| 6.91 | 0.186 | 0.348 | 0.295 | 0.276 | 0.262 |
| 7.11 | 0.306 | 0.534 | 0.331 | 0.364 | 0.357 |

### The hybrid's correction

A semilocal functional usually puts a crystal's filled levels too high and its gap too narrow. The effect of the hybrid HSE06 is found on a thin slab of 60 atoms cut on (001) and relaxed in PET-MAD, and on the crystal. Each is run in both functionals at one geometry, cutoff (500 eV) and mesh, so that those errors cancel. The slab gives the move of the valence top against the vacuum, and the crystal the change of the gap.

The thin slab in r²SCAN+rVV10, with its cycles, its levels at the two edges and its planar average:

```
       N       E                     dE             d eps       ncg     rms          rms(c)
DAV:   1    -0.737399338987E+03   -0.73740E+03   -0.24821E-04   660   0.108E-01    0.311E-02
DAV:   2    -0.737399363801E+03   -0.24814E-04   -0.28910E-04   705   0.240E-02    0.325E-02
DAV:   3    -0.737399358476E+03    0.53251E-05   -0.11265E-05   465   0.132E-02    0.332E-02
DAV:   4    -0.737399358090E+03    0.38570E-06   -0.51171E-06   480   0.109E-02    0.372E-02
DAV:   5    -0.737399348227E+03    0.98631E-05   -0.40740E-06   420   0.118E-02
   1 F= -.73739935E+03 E0= -.73739935E+03  d E =-.608681E-33

 k-point     1 :       0.0000    0.0000    0.0000
  band No.  band energies     occupation 
    242      -3.3669      2.00000
    243      -3.2651      2.00000
    244      -3.2131      2.00000
    245       0.9786      0.00000
    246       1.4870      0.00000
    247       1.8643      0.00000

−14.46 3.524; −13.96 3.524; −13.46 3.524; −12.96 3.524; −12.46 3.524; −11.96 3.524; −11.46 3.524; −10.96 3.524; −10.46 3.524; −9.96 3.522; −9.46 3.518; −8.96 3.496; −8.46 3.393; −7.96 2.878; −7.46 0.276; −6.96 −5.719; −6.46 −4.857; −5.96 −1.041; −5.46 −0.153; −4.96 −3.619; −4.46 −8.495; −3.96 −10.116; −3.46 −3.280; −2.96 1.316; −2.46 0.864; −1.96 −4.758; −1.46 −7.334; −0.96 −0.853; −0.46 1.495; 0.04 −1.022; 0.54 −6.096; 1.04 −10.194; 1.54 −5.689; 2.04 −0.589; 2.54 1.611; 3.04 −1.136; 3.54 −7.415; 4.04 −4.306; 4.54 0.687; 5.04 1.142; 5.54 −4.460; 6.04 −10.910; 6.54 −5.059; 7.04 −1.979; 7.54 0.710; 8.04 2.989; 8.54 3.477; 9.04 3.574; 9.54 3.593; 10.04 3.597; 10.54 3.597; 11.04 3.598; 11.54 3.597; 12.04 3.597; 12.54 3.597; 13.04 3.597; 13.54 3.597; 14.04 3.597; 14.54 3.597
```

The crystal in r²SCAN+rVV10:

```
       N       E                     dE             d eps       ncg     rms          rms(c)
DAV:   1    -0.741717737784E+03   -0.74172E+03   -0.12213E+01  1500   0.903E+00    0.714E+01
DAV:   2    -0.741625581229E+03    0.92157E-01   -0.15744E+00  1860   0.344E+00    0.113E+01
DAV:   3    -0.741656636548E+03   -0.31055E-01   -0.40159E-01  2070   0.105E+00    0.173E+01
DAV:   4    -0.741652468897E+03    0.41677E-02   -0.69318E-02  2085   0.580E-01    0.825E+00
DAV:   5    -0.741651952519E+03    0.51638E-03   -0.21749E-02  1770   0.349E-01    0.762E+00
DAV:   6    -0.741649959323E+03    0.19932E-02   -0.39088E-03  2160   0.156E-01    0.303E+00
DAV:   7    -0.741649697591E+03    0.26173E-03   -0.14183E-03  1935   0.649E-02    0.154E+00
DAV:   8    -0.741649488997E+03    0.20859E-03   -0.83355E-04  2085   0.568E-02    0.177E-01
DAV:   9    -0.741649431002E+03    0.57996E-04   -0.13755E-04  1290   0.391E-02    0.830E-02
DAV:  10    -0.741649391086E+03    0.39916E-04   -0.86502E-05  1365   0.333E-02    0.158E-01
DAV:  11    -0.741649394219E+03   -0.31334E-05   -0.11160E-04  1440   0.223E-02
   1 F= -.74164939E+03 E0= -.74164939E+03  d E =-.711163E-11

 k-point     2 :       0.5000    0.0000    0.0000
  band No.  band energies     occupation 
    242      -0.3463      2.00000
    243      -0.3372      2.00000
    244      -0.2788      2.00000
    245       4.7306      0.00000
    246       5.1170      0.00000
    247       5.5274      0.00000

 k-point     1 :       0.0000    0.0000    0.0000
  band No.  band energies     occupation 
    242      -0.3675      2.00000
    243      -0.3606      2.00000
    244      -0.3417      2.00000
    245       4.4273      0.00000
    246       4.8665      0.00000
    247       5.2960      0.00000
```

The thin slab in HSE06, with its cycles, its levels at the two edges and its planar average:

```
       N       E                     dE             d eps       ncg     rms          rms(c)
DAV:   1    -0.320332002779E+03   -0.32033E+03   -0.23142E-03   720   0.187E-01    0.807E-02
DAV:   2    -0.320332179065E+03   -0.17629E-03   -0.21464E-03   810   0.752E-02    0.914E-02
DAV:   3    -0.320332151345E+03    0.27719E-04   -0.92549E-05   840   0.248E-02    0.896E-02
DAV:   4    -0.320332069100E+03    0.82245E-04   -0.18979E-05   660   0.144E-02    0.760E-02
DAV:   5    -0.320331870919E+03    0.19818E-03   -0.39910E-04   750   0.537E-02    0.292E-02
DAV:   6    -0.320331905116E+03   -0.34197E-04   -0.39204E-04   750   0.317E-02    0.190E-02
DAV:   7    -0.320331908424E+03   -0.33082E-05   -0.33272E-05   810   0.131E-02
   1 F= -.32033191E+03 E0= -.32033191E+03  d E =-.291714E-15

 k-point     1 :       0.0000    0.0000    0.0000
  band No.  band energies     occupation 
    242      -3.9495      2.00000
    243      -3.8409      2.00000
    244      -3.7936      2.00000
    245       1.1869      0.00000
    246       1.7403      0.00000
    247       2.1271      0.00000

−14.46 3.549; −13.96 3.549; −13.46 3.549; −12.96 3.549; −12.46 3.549; −11.96 3.549; −11.46 3.549; −10.96 3.549; −10.46 3.548; −9.96 3.547; −9.46 3.542; −8.96 3.520; −8.46 3.416; −7.96 2.902; −7.46 0.303; −6.96 −5.690; −6.46 −4.830; −5.96 −1.032; −5.46 −0.151; −4.96 −3.615; −4.46 −8.481; −3.96 −10.106; −3.46 −3.285; −2.96 1.299; −2.46 0.845; −1.96 −4.765; −1.46 −7.334; −0.96 −0.869; −0.46 1.474; 0.04 −1.038; 0.54 −6.097; 1.04 −10.187; 1.54 −5.693; 2.04 −0.609; 2.54 1.581; 3.04 −1.162; 3.54 −7.428; 4.04 −4.325; 4.54 0.657; 5.04 1.118; 5.54 −4.469; 6.04 −10.905; 6.54 −5.048; 7.04 −1.980; 7.54 0.699; 8.04 2.973; 8.54 3.461; 9.04 3.558; 9.54 3.578; 10.04 3.582; 10.54 3.583; 11.04 3.583; 11.54 3.583; 12.04 3.583; 12.54 3.583; 13.04 3.583; 13.54 3.583; 14.04 3.583; 14.54 3.583
```

The crystal in HSE06:

```
       N       E                     dE             d eps       ncg     rms          rms(c)
DAV:   1    -0.322744928657E+03   -0.32274E+03   -0.16294E-02  1530   0.441E-01    0.224E-01
DAV:   2    -0.322746371974E+03   -0.14433E-02   -0.17172E-02  1680   0.227E-01    0.268E-01
DAV:   3    -0.322746229373E+03    0.14260E-03   -0.63973E-04  1770   0.606E-02    0.278E-01
DAV:   4    -0.322745898519E+03    0.33085E-03   -0.50056E-05  1485   0.237E-02    0.255E-01
DAV:   5    -0.322744475105E+03    0.14234E-02   -0.14658E-03  1485   0.109E-01    0.135E-01
DAV:   6    -0.322744505742E+03   -0.30637E-04   -0.59334E-03  1680   0.135E-01    0.930E-02
DAV:   7    -0.322744692643E+03   -0.18690E-03   -0.92972E-04  1635   0.575E-02    0.139E-01
DAV:   8    -0.322744629295E+03    0.63348E-04   -0.27373E-05  1350   0.204E-02    0.128E-01
DAV:   9    -0.322744487169E+03    0.14213E-03   -0.58014E-04  1305   0.543E-02    0.436E-02
DAV:  10    -0.322744529568E+03   -0.42399E-04   -0.44504E-04  1530   0.407E-02    0.192E-02
DAV:  11    -0.322744509374E+03    0.20194E-04   -0.64654E-06   975   0.174E-02    0.133E-02
DAV:  12    -0.322744510990E+03   -0.16155E-05   -0.22428E-04  1395   0.586E-02    0.497E-02
DAV:  13    -0.322744487488E+03    0.23502E-04   -0.15153E-04  1530   0.320E-02    0.257E-02
DAV:  14    -0.322744489076E+03   -0.15880E-05   -0.86194E-05  1260   0.266E-02    0.259E-02
DAV:  15    -0.322744498824E+03   -0.97479E-05   -0.92059E-05  1410   0.166E-02    0.334E-02
DAV:  16    -0.322744504536E+03   -0.57123E-05   -0.49106E-06   780   0.771E-03
   1 F= -.32274450E+03 E0= -.32274450E+03  d E =-.103306E-27

 k-point     2 :       0.5000    0.0000    0.0000
  band No.  band energies     occupation 
    242      -0.8956      2.00000
    243      -0.8686      2.00000
    244      -0.8057      2.00000
    245       5.0193      0.00000
    246       5.4298      0.00000
    247       5.8457      0.00000

 k-point     1 :       0.0000    0.0000    0.0000
  band No.  band energies     occupation 
    242      -0.9310      2.00000
    243      -0.9232      2.00000
    244      -0.8779      2.00000
    245       4.6815      0.00000
    246       5.1658      0.00000
    247       5.6039      0.00000
```

| eV | r²SCAN+rVV10 | HSE06 |
| --- | --- | --- |
| Slab (1×1×1): vacuum level | 3.561 | 3.566 |
| Slab: highest filled level | −3.213 | −3.794 |
| Slab: their difference | 6.774 | 7.360 |
| Crystal (2×1×1): highest filled level | −0.279 | −0.806 |
| Crystal: lowest empty level | 4.427 | 4.681 |
| Crystal: gap on that mesh | 4.706 | 5.487 |

HSE06 changes the ionisation energy by 7.360 − 6.774 = +0.586 eV, and the gap by +0.781 eV, to 5.51. The electron affinity therefore changes by −0.195 eV. These changes are applied to every face, which assumes that the thin slab's levels respond as the crystal's do. As a test, the thin slab's own gap goes from 4.192 to 4.981 eV, a change that differs from the crystal's by 0.008 eV. That is taken as the error of the shift, though it tests the gap and not the valence top alone.

### The alignment

| Face | Ionisation energy, r²SCAN+rVV10 (eV) | Electron affinity (eV) | Ionisation energy, shifted by HSE06 (eV) | Electron affinity (eV) |
| --- | --- | --- | --- | --- |
| (001) | 7.03 | 2.31 | 7.62 | 2.11 |
| (010) | 6.92 | 2.19 | 7.50 | 2.00 |
| (110) | 7.41 | 2.69 | 8.00 | 2.49 |

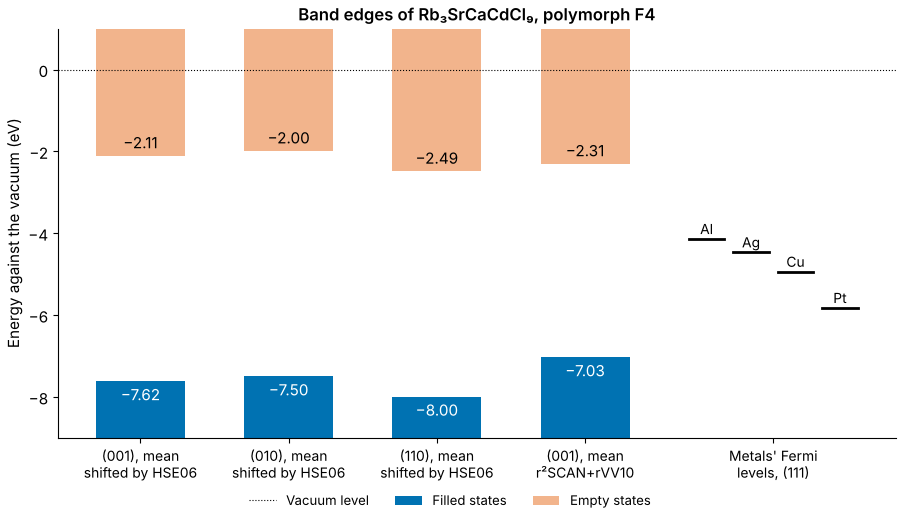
The band edges against the vacuum, face by face, beside the Fermi levels of metals as calculated in r²SCAN+rVV10. A mean is that of a slab's two unlike sides.

In r²SCAN+rVV10 the (001) slab has a filled level 0.24 eV above the valence top, with 96% of it on the outer 37% of the atoms and an empty level 0.21 eV below the conduction bottom, with 81% of it on the outer 37% of the atoms.

By the Schottky–Mott rule a metal of work function Φ has a barrier of Φ less the affinity for electrons, and of the ionisation energy less Φ for holes. A negative barrier means that carriers spill in. Real interfaces have states of their own, which draw the barriers toward a common value. The metals' work functions come from (111) slabs, calculated in r²SCAN+rVV10 by the same method. For each, the Fermi level and the planar average were:

```
Al, 9 layers, 20×20×1 mesh

 E-fermi :   4.0038     XC(G=0):  -7.6679     alpha+bet : -9.9940

−14.64 8.146; −13.14 8.146; −11.64 8.032; −10.14 3.371; −8.64 −3.695; −7.14 −11.490; −5.64 3.044; −4.14 −6.661; −2.64 −9.401; −1.14 3.188; 0.36 −9.142; 1.86 −6.858; 3.36 3.047; 4.86 −11.383; 6.36 −4.547; 7.86 2.814; 9.36 −13.411; 10.86 7.278; 12.36 8.130; 13.86 8.147; 15.36 8.145
```

So Al has 8.146 − (4.004) = 4.14 eV.

```
Ag, 9 layers, 20×20×1 mesh

 E-fermi :   3.0705     XC(G=0):  -8.9833     alpha+bet : -6.3007

−15.12 7.538; −13.62 7.537; −12.12 7.489; −10.62 5.384; −9.12 −10.134; −7.62 −4.396; −6.12 2.654; −4.62 −13.264; −3.12 0.235; −1.62 −0.237; −0.12 −13.071; 1.38 2.918; 2.88 −5.026; 4.38 −9.917; 5.88 3.656; 7.38 −9.875; 8.88 −4.741; 10.38 3.585; 11.88 7.450; 13.38 7.536; 14.88 7.538
```

So Ag has 7.538 − (3.070) = 4.47 eV.

```
Cu, 10 layers, 22×22×1 mesh

 E-fermi :   1.7365     XC(G=0):  -9.4817     alpha+bet : -7.3724

−14.81 6.679; −13.31 6.674; −11.81 6.627; −10.31 4.255; −8.81 −5.879; −7.31 −8.695; −5.81 −1.137; −4.31 0.255; −2.81 −7.567; −1.31 −7.301; 0.19 0.661; 1.69 −1.623; 3.19 −9.003; 4.69 −5.147; 6.19 1.355; 7.69 −3.765; 9.19 −9.046; 10.69 5.743; 12.19 6.656; 13.69 6.675; 15.19 6.680
```

So Cu has 6.679 − (1.736) = 4.94 eV.

```
Pt, 9 layers, 20×20×1 mesh

 E-fermi :   4.3449     XC(G=0): -10.1580     alpha+bet : -9.2344

−14.69 10.172; −13.19 10.170; −11.69 10.127; −10.19 6.765; −8.69 −10.223; −7.19 −10.721; −5.69 3.965; −4.19 −12.144; −2.69 −10.215; −1.19 3.995; 0.31 −12.902; 1.81 −9.117; 3.31 3.831; 4.81 −13.684; 6.31 −8.427; 7.81 4.113; 9.31 −14.334; 10.81 9.616; 12.31 10.164; 13.81 10.171; 15.31 10.172
```

So Pt has 10.172 − (4.345) = 5.83 eV.

The barriers are those on (001), as the mean of its two sides, in the HSE06-shifted levels, whose ionisation energy is 7.62 eV and affinity 2.11 eV. Another face's differ as its edges do.

| Metal | Φ on (111) (eV) | Barrier for electrons (eV) | Barrier for holes (eV) |
| --- | --- | --- | --- |
| Al | 4.14 | 2.03 | 3.48 |
| Ag | 4.47 | 2.36 | 3.15 |
| Cu | 4.94 | 2.83 | 2.68 |
| Pt | 5.83 | 3.71 | 1.79 |

### Other orderings of this polymorph

#### F4-1518

It stands for 21% of the weight at 300 K. For its crystal VASP printed:

```
 average (electrostatic) potential at core
       1-151.3073       2-151.2952       3-151.4289       4-151.0368       5-151.0702
       6-151.1187       7-151.0469       8-150.8950       9-151.0567      10-151.3604
      11-151.3456      12-151.2034      13-151.3954      14-151.3975      15-151.3484
      16-151.3908      17-151.4226      18-151.2676      19-151.3392      20-151.1638
      21-151.3633      22-151.0768      23-151.0651      24-151.0787      25-150.9931
      26-151.0287      27-151.0963      28-151.3962      29-151.3093      30-151.3086
      31-151.3538      32-151.4661      33-151.3578      34-151.3850      35-151.2566
      36-151.3142      37-101.2942      38-101.4659      39-101.6488      40-101.4551
      41 -58.6550      42 -58.7335      43 -58.6945      44 -58.7297      45 -58.7682
      46 -58.7918      47 -58.6622      48 -58.7220      49 -58.8001      50 -58.7801
      51 -58.7405      52 -58.7602      53 -63.0481      54 -63.1490      55 -62.9982
      56 -62.9519      57 -75.1189      58 -75.0516      59 -75.1004      60 -75.0093

 k-point     1 :       0.0000    0.0000    0.0000
  band No.  band energies     occupation 
    242      -0.2550      2.00000
    243      -0.2463      2.00000
    244      -0.2252      2.00000
    245       4.2079      0.00000
    246       4.9749      0.00000
    247       5.2281      0.00000
```

With the k-points of its band structure as well, its valence top is −0.225 eV, and its gap is 4.435 eV.

##### The (001) face of F4-1518

The slab has 60 atoms in 1 repeat of the crystal, and as cut is 14.0 Å thick. No thicker one was run in DFT.

This is VASP's electrostatic energy of an electron, averaged over planes, on the slab's own zero. Each pair is a height above the slab's middle in Å and the energy in eV.

```
−14.46 3.507; −13.96 3.507; −13.46 3.507; −12.96 3.507; −12.46 3.507; −11.96 3.507; −11.46 3.507; −10.96 3.507; −10.46 3.507; −9.96 3.505; −9.46 3.502; −8.96 3.486; −8.46 3.412; −7.96 3.051; −7.46 1.215; −6.96 −4.917; −6.46 −5.809; −5.96 −1.993; −5.46 −0.830; −4.96 −1.383; −4.46 −6.841; −3.96 −10.711; −3.46 −4.565; −2.96 0.807; −2.46 1.444; −1.96 −2.922; −1.46 −7.738; −0.96 −2.317; −0.46 1.421; 0.04 0.172; 0.54 −5.522; 1.04 −11.337; 1.54 −7.051; 2.04 −0.475; 2.54 1.667; 3.04 −0.923; 3.54 −7.442; 4.04 −4.648; 4.54 0.808; 5.04 1.489; 5.54 −3.212; 6.04 −11.309; 6.54 −5.887; 7.04 −1.825; 7.54 −0.012; 8.04 2.656; 8.54 3.423; 9.04 3.579; 9.54 3.610; 10.04 3.616; 10.54 3.617; 11.04 3.618; 11.54 3.617; 12.04 3.617; 12.54 3.617; 13.04 3.617; 13.54 3.617; 14.04 3.617; 14.54 3.617
```

The vacuum level, read 1.5 Å from the cell's edge, is 3.508 eV below the slab and 3.617 above it. It changes by 0.000 eV over the next 0.7 Å inward.

VASP printed the potential at each atom's core, and the levels at the k-points of the slab's highest filled one and its lowest empty one:

```
 average (electrostatic) potential at core
       1-153.3488       2-154.1731       3-153.3106       4-154.1546       5-154.2476
       6-154.5586       7-154.5778       8-154.6845       9-154.6564      10-154.6834
      11-154.6861      12-154.3766      13-154.4476      14-154.5639      15-154.1932
      16-154.1452      17-154.2506      18-154.4995      19-154.6115      20-154.3404
      21-154.3907      22-154.4147      23-154.6242      24-154.3419      25-154.5532
      26-154.3725      27-154.4195      28-154.6021      29-154.2873      30-154.4922
      31-154.3255      32-154.2785      33-154.2662      34-154.2953      35-154.2798
      36-154.0276      37-104.6868      38-104.7436      39-104.6551      40-104.9571
      41 -62.2263      42 -62.1741      43 -62.3372      44 -61.8993      45 -61.9078
      46 -61.9429      47 -62.0151      48 -61.8137      49 -61.9230      50 -61.9393
      51 -61.8464      52 -61.9310      53 -66.0995      54 -66.0772      55 -66.9791
      56 -66.7791      57 -78.2268      58 -78.1888      59 -78.2871      60 -78.2811

 k-point     1 :       0.0000    0.0000    0.0000
  band No.  band energies     occupation 
    242      -3.2697      2.00000
    243      -3.2445      2.00000
    244      -2.7767      2.00000
    245       1.1801      0.00000
    246       1.5270      0.00000
    247       1.8592      0.00000
```

The potential at each atom's core, in eV, is compared with that at the same site of the crystal. The atoms marked as inner give the shift between the two zeros, and the others show how far the face's influence reaches.

| Atom | Height (Å) | In the slab | In the crystal | Shift | Inner |
| --- | --- | --- | --- | --- | --- |
| Cl 1 | −6.89 | −153.349 | −151.047 | −2.302 |  |
| Cl 3 | −6.88 | −153.311 | −150.993 | −2.317 |  |
| Cl 2 | −6.68 | −154.173 | −151.358 | −2.815 |  |
| Cl 4 | −6.68 | −154.155 | −151.348 | −2.806 |  |
| Rb 43 | −6.39 | −62.337 | −58.662 | −3.675 |  |
| Rb 42 | −6.36 | −62.174 | −58.792 | −3.382 |  |
| Rb 41 | −6.33 | −62.226 | −58.760 | −3.466 |  |
| Rb 44 | −6.24 | −61.899 | −58.655 | −3.244 |  |
| Cl 5 | −5.39 | −154.248 | −151.079 | −3.169 |  |
| Cl 6 | −4.41 | −154.559 | −151.268 | −3.291 |  |
| Sr 53 | −4.22 | −66.100 | −63.048 | −3.051 |  |
| Sr 54 | −4.21 | −66.077 | −62.998 | −3.079 |  |
| Cd 57 | −4.15 | −78.227 | −75.100 | −3.126 |  |
| Cd 58 | −4.14 | −78.189 | −75.052 | −3.137 |  |
| Cl 8 | −4.10 | −154.685 | −151.396 | −3.288 |  |
| Cl 10 | −4.02 | −154.683 | −151.360 | −3.323 |  |
| Cl 7 | −4.02 | −154.578 | −151.363 | −3.214 |  |
| Cl 9 | −3.89 | −154.656 | −151.429 | −3.227 |  |
| Cl 11 | −3.72 | −154.686 | −151.314 | −3.372 |  |
| Cl 12 | −3.39 | −154.377 | −151.119 | −3.258 |  |
| Rb 45 | −1.62 | −61.908 | −58.740 | −3.167 | yes |
| Cl 13 | −1.54 | −154.448 | −151.391 | −3.057 | yes |
| Rb 46 | −1.53 | −61.943 | −58.768 | −3.175 | yes |
| Cl 14 | −1.52 | −154.564 | −151.385 | −3.179 | yes |
| Cl 15 | −1.47 | −154.193 | −151.037 | −3.156 | yes |
| Cl 16 | −1.43 | −154.145 | −151.077 | −3.068 | yes |
| Rb 47 | −1.38 | −62.015 | −58.733 | −3.282 | yes |
| Rb 48 | −1.33 | −61.814 | −58.722 | −3.092 | yes |
| Cl 17 | 0.43 | −154.251 | −151.065 | −3.185 | yes |
| Cl 18 | 0.59 | −154.500 | −151.398 | −3.102 | yes |
| Cl 19 | 1.02 | −154.612 | −151.339 | −3.272 | yes |
| Cd 59 | 1.03 | −78.287 | −75.119 | −3.168 | yes |
| Cl 20 | 1.04 | −154.340 | −151.309 | −3.031 | yes |
| Ca 37 | 1.07 | −104.687 | −101.455 | −3.232 | yes |
| Cl 21 | 1.08 | −154.391 | −151.346 | −3.045 | yes |
| Ca 38 | 1.12 | −104.744 | −101.649 | −3.095 | yes |
| Ca 39 | 1.12 | −104.655 | −101.466 | −3.189 | yes |
| Cl 22 | 1.21 | −154.415 | −151.307 | −3.107 | yes |
| Cl 23 | 1.51 | −154.624 | −151.466 | −3.158 | yes |
| Cl 24 | 1.76 | −154.342 | −151.070 | −3.272 | yes |
| Rb 51 | 3.58 | −61.846 | −58.800 | −3.046 |  |
| Cl 25 | 3.60 | −154.553 | −151.423 | −3.131 |  |
| Cl 28 | 3.67 | −154.602 | −151.257 | −3.346 |  |
| Cl 26 | 3.67 | −154.373 | −151.096 | −3.276 |  |
| Rb 50 | 3.67 | −61.939 | −58.780 | −3.159 |  |
| Cl 27 | 3.69 | −154.419 | −151.057 | −3.363 |  |
| Rb 49 | 3.72 | −61.923 | −58.730 | −3.193 |  |
| Rb 52 | 3.83 | −61.931 | −58.694 | −3.236 |  |
| Cl 31 | 5.93 | −154.326 | −151.295 | −3.030 |  |
| Cl 29 | 5.99 | −154.287 | −150.895 | −3.392 |  |
| Cl 30 | 6.01 | −154.492 | −151.354 | −3.138 |  |
| Cl 32 | 6.06 | −154.279 | −151.164 | −3.115 |  |
| Cl 33 | 6.11 | −154.266 | −151.203 | −3.063 |  |
| Cd 60 | 6.12 | −78.281 | −75.009 | −3.272 |  |
| Cl 34 | 6.12 | −154.295 | −151.309 | −2.987 |  |
| Ca 40 | 6.23 | −104.957 | −101.294 | −3.663 |  |
| Sr 55 | 6.39 | −66.979 | −63.149 | −3.830 |  |
| Sr 56 | 6.42 | −66.779 | −62.952 | −3.827 |  |
| Cl 35 | 7.19 | −154.280 | −151.395 | −2.884 |  |
| Cl 36 | 7.44 | −154.028 | −151.029 | −2.999 |  |

The 20 inner atoms' mean shift is −3.152 eV, with a scatter of 0.074 about a slope that, if it went on, would drop 0.04 eV from the middle to a side.

So the crystal's valence top lies at −0.225 + (−3.152) = −3.377 eV on the slab's zero. The ionisation energy is 3.562 − (−3.377) = 6.939 eV, as the mean of 6.88 below and 6.99 above. The electron affinity is that less the gap, 6.939 − 4.435 = 2.505 eV.

At each point of the relaxation the driver returned the mean vacuum level and the held cores' mean potential, in eV.

| Point | Vacuum | Cores | Difference |
| --- | --- | --- | --- |
| 1 | 3.572 | −124.652 | 128.224 |
| 2 | 3.562 | −124.644 | 128.206 |

For both energies the error in eV is 0.074 for the inner cores' scatter, 0.037 for the field inside and 0.018 for the last step of the relaxation, which combine as √(0.074² + 0.037² + 0.018²) = 0.085. The slab's highest filled level lies 0.60 eV above the crystal's valence top. Within the atoms' spheres it is 97% Cl p, with 96% on the 37% of the atoms that lie within 2.5 Å of the outermost. The slab's lowest empty level lies 0.12 eV above the crystal's conduction bottom. Within the atoms' spheres it is 63% Cd s, 14% Cl p and 11% Cl s, with 9% on the 37% of the atoms that lie within 2.5 Å of the outermost.

These are the states per eV and atom near the edges, by slices of height in Å. Energies are in eV from the crystal's valence top.

| Energy | −7.4 to −5.3 | −5.3 to −3.2 | −3.2 to −1.1 | −1.1 to 1.1 | 1.1 to 3.2 | 3.2 to 5.3 | 5.3 to 7.4 |
| --- | --- | --- | --- | --- | --- | --- | --- |
| −2.40 | 0.018 | 0.229 | 0.077 | 0.136 | 0.138 | 0.026 | 0.014 |
| −2.20 | 0.046 | 0.400 | 0.167 | 0.268 | 0.290 | 0.163 | 0.157 |
| −2.00 | 0.078 | 0.260 | 0.180 | 0.314 | 0.356 | 0.290 | 0.348 |
| −1.80 | 0.088 | 0.253 | 0.231 | 0.293 | 0.334 | 0.317 | 0.347 |
| −1.60 | 0.118 | 0.577 | 0.494 | 0.561 | 0.645 | 0.539 | 0.450 |
| −1.40 | 0.167 | 0.776 | 0.620 | 0.836 | 0.944 | 0.772 | 0.601 |
| −1.20 | 0.231 | 0.860 | 0.685 | 0.573 | 0.599 | 0.673 | 0.691 |
| −1.00 | 0.305 | 1.000 | 0.659 | 0.658 | 0.683 | 0.486 | 0.677 |
| −0.80 | 0.394 | 0.907 | 0.695 | 0.821 | 0.844 | 0.609 | 0.875 |
| −0.60 | 0.499 | 0.870 | 0.834 | 0.893 | 0.947 | 0.885 | 1.192 |
| −0.40 | 0.937 | 0.705 | 0.834 | 1.102 | 1.057 | 0.882 | 1.192 |
| −0.20 | 0.780 | 0.528 | 0.735 | 0.758 | 0.579 | 0.524 | 0.959 |
| 0.00 | 1.313 | 0.283 | 0.282 | 0.192 | 0.120 | 0.143 | 0.443 |
| 0.20 | 0.775 | 0.081 | 0.056 | 0.018 | 0.008 | 0.010 | 0.041 |
| 0.40 | 0.096 | 0.005 | 0.002 | 0.001 | 0.000 | 0.000 | 0.000 |
| 0.60 | 0.358 | 0.017 | 0.003 | 0.001 | 0.000 | 0.000 | 0.000 |
| 0.80 | 0.036 | 0.002 | 0.000 | 0.000 | 0.000 | 0.000 | 0.000 |
| 3.00 | 0.000 | 0.000 | 0.000 | 0.000 | 0.000 | 0.000 | 0.000 |
| 3.20 | 0.000 | 0.000 | 0.000 | 0.000 | 0.000 | 0.000 | 0.000 |
| 3.40 | 0.000 | 0.000 | 0.000 | 0.000 | 0.000 | 0.000 | 0.000 |
| 3.60 | 0.000 | 0.000 | 0.000 | 0.000 | 0.000 | 0.000 | 0.000 |
| 3.80 | 0.000 | 0.000 | 0.000 | 0.000 | 0.000 | 0.000 | 0.000 |
| 4.00 | 0.000 | 0.000 | 0.000 | 0.000 | 0.000 | 0.000 | 0.000 |
| 4.20 | 0.000 | 0.000 | 0.000 | 0.000 | 0.000 | 0.000 | 0.000 |
| 4.40 | 0.003 | 0.020 | 0.004 | 0.006 | 0.005 | 0.000 | 0.001 |
| 4.60 | 0.009 | 0.083 | 0.015 | 0.026 | 0.025 | 0.002 | 0.004 |
| 4.80 | 0.008 | 0.080 | 0.014 | 0.038 | 0.037 | 0.020 | 0.075 |
| 5.00 | 0.009 | 0.113 | 0.020 | 0.082 | 0.082 | 0.050 | 0.187 |
| 5.20 | 0.012 | 0.111 | 0.027 | 0.087 | 0.086 | 0.048 | 0.172 |
| 5.40 | 0.021 | 0.202 | 0.039 | 0.049 | 0.044 | 0.007 | 0.019 |
| 5.60 | 0.010 | 0.073 | 0.017 | 0.041 | 0.038 | 0.005 | 0.007 |
| 5.80 | 0.009 | 0.055 | 0.014 | 0.035 | 0.033 | 0.004 | 0.007 |
| 6.00 | 0.020 | 0.016 | 0.009 | 0.006 | 0.006 | 0.006 | 0.011 |
| 6.20 | 0.025 | 0.083 | 0.019 | 0.018 | 0.020 | 0.024 | 0.066 |
| 6.40 | 0.077 | 0.141 | 0.043 | 0.104 | 0.110 | 0.037 | 0.133 |
| 6.60 | 0.112 | 0.116 | 0.059 | 0.347 | 0.374 | 0.082 | 0.423 |
| 6.80 | 0.038 | 0.123 | 0.061 | 0.568 | 0.618 | 0.134 | 0.809 |

#### F4-916

It stands for 17% of the weight at 300 K. For its crystal VASP printed:

```
 average (electrostatic) potential at core
       1-151.3601       2-151.3960       3-151.2619       4-151.2745       5-151.2648
       6-151.4044       7-151.4067       8-151.3758       9-151.3861      10-151.2625
      11-151.2834      12-151.4462      13-151.1399      14-151.0210      15-151.1563
      16-151.1794      17-151.0219      18-151.1311      19-151.1743      20-151.3878
      21-151.2846      22-151.3487      23-151.3141      24-151.3405      25-151.4065
      26-151.4331      27-151.4136      28-151.1937      29-151.2162      30-151.4232
      31-151.0888      32-150.9913      33-151.0565      34-150.9850      35-151.0510
      36-151.1158      37-101.5263      38-101.5396      39-101.5369      40-101.4239
      41 -58.7682      42 -58.6691      43 -58.7627      44 -58.7595      45 -58.7029
      46 -58.8174      47 -58.8084      48 -58.8433      49 -58.6798      50 -58.7385
      51 -58.7109      52 -58.7736      53 -62.8929      54 -63.0927      55 -63.0035
      56 -63.0393      57 -75.1495      58 -74.8731      59 -75.0373      60 -75.1491

 k-point     6 :       0.3333    0.0000    0.5000
  band No.  band energies     occupation 
    242      -0.3277      2.00000
    243      -0.2878      2.00000
    244      -0.2525      2.00000
    245       4.5415      0.00000
    246       5.1055      0.00000
    247       5.2954      0.00000

 k-point     1 :       0.0000    0.0000    0.0000
  band No.  band energies     occupation 
    242      -0.3051      2.00000
    243      -0.2719      2.00000
    244      -0.2619      2.00000
    245       4.2100      0.00000
    246       5.0692      0.00000
    247       5.1532      0.00000
```

With the k-points of its band structure as well, its valence top is −0.253 eV, and its gap is 4.461 eV.

##### The (001) face of F4-916

The slab has 60 atoms in 1 repeat of the crystal, and as cut is 14.0 Å thick. No thicker one was run in DFT.

This is VASP's electrostatic energy of an electron, averaged over planes, on the slab's own zero. Each pair is a height above the slab's middle in Å and the energy in eV.

```
−14.47 3.429; −13.97 3.429; −13.47 3.429; −12.97 3.430; −12.47 3.430; −11.97 3.431; −11.47 3.432; −10.97 3.432; −10.47 3.432; −9.97 3.431; −9.47 3.424; −8.97 3.394; −8.47 3.251; −7.97 2.532; −7.47 −1.106; −6.97 −6.599; −6.47 −3.794; −5.97 −0.654; −5.47 −0.822; −4.97 −4.285; −4.47 −10.626; −3.97 −8.416; −3.47 −0.969; −2.97 1.625; −2.47 −0.760; −1.97 −7.068; −1.47 −4.982; −0.97 0.779; −0.47 1.255; 0.03 −2.858; 0.53 −8.516; 1.03 −9.426; 1.53 −3.769; 2.03 1.152; 2.53 1.197; 3.03 −3.900; 3.53 −7.650; 4.03 −1.780; 4.53 1.459; 5.03 0.270; 5.53 −7.142; 6.03 −9.846; 6.53 −4.869; 7.03 −0.047; 7.53 1.264; 8.03 2.851; 8.53 3.542; 9.03 3.679; 9.53 3.706; 10.03 3.712; 10.53 3.713; 11.03 3.712; 11.53 3.712; 12.03 3.711; 12.53 3.711; 13.03 3.710; 13.53 3.710; 14.03 3.710; 14.53 3.709
```

The vacuum level, read 1.5 Å from the cell's edge, is 3.429 eV below the slab and 3.710 above it. It changes by 0.001 eV over the next 0.7 Å inward.

VASP printed the potential at each atom's core, and the levels at the k-points of the slab's highest filled one and its lowest empty one:

```
 average (electrostatic) potential at core
       1-153.4351       2-154.2031       3-154.1490       4-153.5370       5-154.3877
       6-154.5858       7-154.6831       8-154.6466       9-154.6542      10-154.6203
      11-154.7034      12-154.4731      13-154.1974      14-154.4901      15-154.5041
      16-154.2945      17-154.4198      18-154.4027      19-154.2712      20-154.3899
      21-154.4835      22-154.4677      23-154.5549      24-154.4110      25-154.5243
      26-154.3904      27-154.5686      28-154.6682      29-154.4203      30-154.2856
      31-154.3689      32-154.5251      33-154.2758      34-154.3278      35-154.1775
      36-154.0096      37-104.4936      38-104.6307      39-104.6542      40-105.1979
      41 -62.2544      42 -62.1749      43 -62.4345      44 -61.9755      45 -61.9181
      46 -61.8806      47 -61.9765      48 -62.0634      49 -61.9991      50 -61.9979
      51 -61.9100      52 -61.9395      53 -66.1890      54 -66.3236      55 -66.8477
      56 -66.8248      57 -78.2287      58 -78.2425      59 -78.1316      60 -78.3487

 k-point     2 :       0.5000    0.0000    0.0000
  band No.  band energies     occupation 
    242      -3.3497      2.00000
    243      -3.3120      2.00000
    244      -3.0279      2.00000
    245       1.6610      0.00000
    246       1.8802      0.00000
    247       1.9258      0.00000

 k-point     1 :       0.0000    0.0000    0.0000
  band No.  band energies     occupation 
    242      -3.3500      2.00000
    243      -3.3221      2.00000
    244      -3.0291      2.00000
    245       1.2605      0.00000
    246       1.4239      0.00000
    247       1.8100      0.00000
```

The potential at each atom's core, in eV, is compared with that at the same site of the crystal. The atoms marked as inner give the shift between the two zeros, and the others show how far the face's influence reaches.

| Atom | Height (Å) | In the slab | In the crystal | Shift | Inner |
| --- | --- | --- | --- | --- | --- |
| Cl 1 | −7.14 | −153.435 | −151.022 | −2.413 |  |
| Cl 4 | −7.02 | −153.537 | −151.051 | −2.486 |  |
| Cl 3 | −6.95 | −154.149 | −151.414 | −2.735 |  |
| Cl 2 | −6.92 | −154.203 | −151.386 | −2.817 |  |
| Rb 43 | −6.63 | −62.434 | −58.763 | −3.672 |  |
| Rb 42 | −6.56 | −62.175 | −58.760 | −3.415 |  |
| Rb 41 | −6.51 | −62.254 | −58.739 | −3.516 |  |
| Rb 44 | −6.49 | −61.975 | −58.680 | −3.296 |  |
| Cl 5 | −5.32 | −154.388 | −151.089 | −3.299 |  |
| Cl 6 | −4.70 | −154.586 | −151.376 | −3.210 |  |
| Sr 53 | −4.45 | −66.189 | −63.093 | −3.096 |  |
| Ca 37 | −4.45 | −104.494 | −101.424 | −3.070 |  |
| Cd 57 | −4.43 | −78.229 | −75.149 | −3.080 |  |
| Cd 58 | −4.40 | −78.243 | −75.150 | −3.093 |  |
| Cl 9 | −4.36 | −154.654 | −151.388 | −3.266 |  |
| Cl 7 | −4.31 | −154.683 | −151.446 | −3.237 |  |
| Cl 8 | −4.28 | −154.647 | −151.423 | −3.223 |  |
| Cl 10 | −4.20 | −154.620 | −151.396 | −3.224 |  |
| Cl 11 | −3.97 | −154.703 | −151.433 | −3.270 |  |
| Cl 12 | −3.73 | −154.473 | −151.140 | −3.333 |  |
| Cl 13 | −1.88 | −154.197 | −151.056 | −3.141 | yes |
| Rb 45 | −1.86 | −61.918 | −58.768 | −3.150 | yes |
| Cl 14 | −1.84 | −154.490 | −151.406 | −3.084 | yes |
| Rb 46 | −1.84 | −61.881 | −58.774 | −3.107 | yes |
| Cl 15 | −1.82 | −154.504 | −151.407 | −3.097 | yes |
| Rb 47 | −1.81 | −61.977 | −58.817 | −3.159 | yes |
| Rb 48 | −1.79 | −62.063 | −58.808 | −3.255 | yes |
| Cl 16 | −1.66 | −154.294 | −151.156 | −3.138 | yes |
| Cl 17 | 0.06 | −154.420 | −151.131 | −3.289 | yes |
| Cl 18 | 0.34 | −154.403 | −151.340 | −3.062 | yes |
| Cl 19 | 0.49 | −154.271 | −151.194 | −3.077 | yes |
| Cl 20 | 0.72 | −154.390 | −151.262 | −3.127 | yes |
| Sr 54 | 0.80 | −66.324 | −63.039 | −3.284 | yes |
| Ca 38 | 0.83 | −104.631 | −101.540 | −3.091 | yes |
| Ca 39 | 0.84 | −104.654 | −101.526 | −3.128 | yes |
| Cd 59 | 0.84 | −78.132 | −74.873 | −3.259 | yes |
| Cl 21 | 0.93 | −154.483 | −151.285 | −3.199 | yes |
| Cl 22 | 1.14 | −154.468 | −151.262 | −3.206 | yes |
| Cl 23 | 1.28 | −154.555 | −151.404 | −3.150 | yes |
| Cl 24 | 1.48 | −154.411 | −151.116 | −3.295 | yes |
| Rb 50 | 3.34 | −61.998 | −58.843 | −3.155 |  |
| Cl 25 | 3.36 | −154.524 | −151.179 | −3.345 |  |
| Cl 28 | 3.40 | −154.668 | −151.349 | −3.320 |  |
| Cl 27 | 3.44 | −154.569 | −151.274 | −3.294 |  |
| Rb 51 | 3.52 | −61.910 | −58.669 | −3.241 |  |
| Cl 26 | 3.54 | −154.390 | −150.985 | −3.405 |  |
| Rb 52 | 3.55 | −61.940 | −58.703 | −3.237 |  |
| Rb 49 | 3.59 | −61.999 | −58.711 | −3.288 |  |
| Cl 32 | 5.67 | −154.525 | −151.360 | −3.165 |  |
| Cl 30 | 5.68 | −154.286 | −151.174 | −3.111 |  |
| Cl 31 | 5.70 | −154.369 | −151.314 | −3.055 |  |
| Cl 29 | 5.77 | −154.420 | −151.021 | −3.399 |  |
| Cd 60 | 5.88 | −78.349 | −75.037 | −3.311 |  |
| Ca 40 | 6.01 | −105.198 | −101.537 | −3.661 |  |
| Cl 33 | 6.02 | −154.276 | −151.216 | −3.060 |  |
| Sr 55 | 6.12 | −66.848 | −63.004 | −3.844 |  |
| Sr 56 | 6.27 | −66.825 | −62.893 | −3.932 |  |
| Cl 34 | 6.37 | −154.328 | −151.283 | −3.044 |  |
| Cl 35 | 6.58 | −154.178 | −151.265 | −2.913 |  |
| Cl 36 | 7.50 | −154.010 | −150.991 | −3.018 |  |

The 20 inner atoms' mean shift is −3.165 eV, with a scatter of 0.070 about a slope that, if it went on, would drop 0.12 eV from the middle to a side.

So the crystal's valence top lies at −0.253 + (−3.165) = −3.418 eV on the slab's zero. The ionisation energy is 3.569 − (−3.418) = 6.987 eV, as the mean of 6.85 below and 7.13 above. The electron affinity is that less the gap, 6.987 − 4.461 = 2.526 eV.

At each point of the relaxation the driver returned the mean vacuum level and the held cores' mean potential, in eV.

| Point | Vacuum | Cores | Difference |
| --- | --- | --- | --- |
| 1 | 3.582 | −122.734 | 126.316 |
| 2 | 3.570 | −122.723 | 126.293 |

For both energies the error in eV is 0.070 for the inner cores' scatter, 0.118 for the field inside and 0.023 for the last step of the relaxation, which combine as √(0.070² + 0.118² + 0.023²) = 0.139. The slab's highest filled level lies 0.39 eV above the crystal's valence top. Within the atoms' spheres it is 97% Cl p, with 97% on the 37% of the atoms that lie within 2.5 Å of the outermost. The slab's lowest empty level lies 0.22 eV above the crystal's conduction bottom. Within the atoms' spheres it is 62% Cd s, 15% Cl p and 11% Cl s, with 16% on the 37% of the atoms that lie within 2.5 Å of the outermost.

These are the states per eV and atom near the edges, by slices of height in Å. Energies are in eV from the crystal's valence top.

| Energy | −7.5 to −5.4 | −5.4 to −3.2 | −3.2 to −1.1 | −1.1 to 1.1 | 1.1 to 3.2 | 3.2 to 5.4 | 5.4 to 7.5 |
| --- | --- | --- | --- | --- | --- | --- | --- |
| −2.41 | 0.030 | 0.219 | 0.049 | 0.092 | 0.080 | 0.030 | 0.016 |
| −2.21 | 0.055 | 0.412 | 0.098 | 0.215 | 0.199 | 0.123 | 0.123 |
| −2.01 | 0.069 | 0.260 | 0.167 | 0.281 | 0.279 | 0.264 | 0.318 |
| −1.81 | 0.139 | 0.350 | 0.324 | 0.515 | 0.498 | 0.364 | 0.317 |
| −1.61 | 0.182 | 0.594 | 0.420 | 0.631 | 0.639 | 0.533 | 0.455 |
| −1.41 | 0.192 | 0.766 | 0.503 | 0.741 | 0.763 | 0.717 | 0.582 |
| −1.21 | 0.233 | 0.867 | 0.506 | 0.557 | 0.632 | 0.702 | 0.532 |
| −1.01 | 0.260 | 0.996 | 0.465 | 0.567 | 0.577 | 0.559 | 0.681 |
| −0.81 | 0.338 | 0.910 | 0.591 | 0.876 | 0.842 | 0.771 | 0.902 |
| −0.61 | 0.459 | 0.964 | 0.879 | 1.058 | 0.939 | 0.910 | 1.122 |
| −0.41 | 0.802 | 0.690 | 0.778 | 1.156 | 0.980 | 0.853 | 1.277 |
| −0.21 | 1.155 | 0.553 | 0.784 | 0.911 | 0.650 | 0.496 | 1.021 |
| −0.01 | 1.305 | 0.347 | 0.380 | 0.261 | 0.155 | 0.167 | 0.586 |
| 0.19 | 0.507 | 0.082 | 0.048 | 0.018 | 0.009 | 0.027 | 0.129 |
| 0.39 | 0.350 | 0.018 | 0.005 | 0.001 | 0.000 | 0.000 | 0.002 |
| 0.59 | 0.046 | 0.002 | 0.001 | 0.000 | 0.000 | 0.000 | 0.000 |
| 0.79 | 0.000 | 0.000 | 0.000 | 0.000 | 0.000 | 0.000 | 0.000 |
| 0.99 | 0.000 | 0.000 | 0.000 | 0.000 | 0.000 | 0.000 | 0.000 |
| 2.99 | 0.000 | 0.000 | 0.000 | 0.000 | 0.000 | 0.000 | 0.000 |
| 3.19 | 0.000 | 0.000 | 0.000 | 0.000 | 0.000 | 0.000 | 0.000 |
| 3.39 | 0.000 | 0.000 | 0.000 | 0.000 | 0.000 | 0.000 | 0.000 |
| 3.59 | 0.000 | 0.000 | 0.000 | 0.000 | 0.000 | 0.000 | 0.000 |
| 3.79 | 0.000 | 0.000 | 0.000 | 0.000 | 0.000 | 0.000 | 0.000 |
| 3.99 | 0.000 | 0.000 | 0.000 | 0.000 | 0.000 | 0.000 | 0.000 |
| 4.19 | 0.000 | 0.000 | 0.000 | 0.000 | 0.000 | 0.000 | 0.000 |
| 4.39 | 0.000 | 0.001 | 0.000 | 0.000 | 0.000 | 0.000 | 0.000 |
| 4.59 | 0.011 | 0.054 | 0.006 | 0.004 | 0.003 | 0.004 | 0.008 |
| 4.79 | 0.017 | 0.090 | 0.010 | 0.007 | 0.008 | 0.055 | 0.123 |
| 4.99 | 0.015 | 0.081 | 0.009 | 0.012 | 0.013 | 0.087 | 0.196 |
| 5.19 | 0.027 | 0.162 | 0.026 | 0.131 | 0.100 | 0.052 | 0.103 |
| 5.39 | 0.051 | 0.288 | 0.038 | 0.162 | 0.120 | 0.016 | 0.018 |
| 5.59 | 0.004 | 0.023 | 0.008 | 0.077 | 0.058 | 0.006 | 0.006 |
| 5.79 | 0.000 | 0.000 | 0.000 | 0.001 | 0.001 | 0.000 | 0.000 |
| 5.99 | 0.018 | 0.017 | 0.005 | 0.006 | 0.005 | 0.005 | 0.008 |
| 6.19 | 0.033 | 0.110 | 0.013 | 0.025 | 0.027 | 0.036 | 0.074 |
| 6.39 | 0.076 | 0.125 | 0.027 | 0.076 | 0.066 | 0.068 | 0.161 |
| 6.59 | 0.123 | 0.111 | 0.051 | 0.307 | 0.242 | 0.234 | 0.640 |
| 6.79 | 0.057 | 0.231 | 0.064 | 0.385 | 0.303 | 0.258 | 0.682 |

Over the lowest such faces of the orderings F4-294, F4-1518 and F4-916, which stand for 84% of the weight at 300 K, the ionisation energy averages 7.59 eV with a spread of 0.04, and the affinity 2.21 eV with a spread of 0.10, with the same correction from HSE06 for each. The weighted means are (0.456 × 7.619 + 0.210 × 7.525 + 0.172 × 7.573)/0.838 = 7.586 and (0.456 × 2.113 + 0.210 × 2.309 + 0.172 × 2.331)/0.838 = 2.207 eV.

### Wall times

VASP, r²SCAN+rVV10: the crystal of 60 atoms on a 3×2×2 mesh took 69 minutes on a machine with 16 CPU cores. VASP, HSE06 and r²SCAN+rVV10 together: the crystal of 60 atoms on a 2×1×1 mesh took 63 minutes on half of a machine with 60 CPU cores. VASP, HSE06 and r²SCAN+rVV10 together: the thin slab of 60 atoms on a 1×1×1 mesh took 47 minutes on half of a machine with 60 CPU cores.

### Result

On (001), the lowest of the faces that give band edges in DFT, the ionisation energy is 7.62 ± 0.08 eV and the electron affinity 2.11 ± 0.08 eV in the HSE06-shifted levels, with a gap of 5.51 eV. These are the means of its two unlike sides. The error in eV is 0.061 for the inner cores' scatter, 0.051 for the field inside, 0.011 for the last step of the relaxation, 0.014 for the mesh and 0.008 for the hybrid's shift, which combine as √(0.061² + 0.051² + 0.011² + 0.014² + 0.008²) = 0.082, and leaves out the functional's own. In r²SCAN+rVV10 they are 7.03 and 2.31 eV, which shows how much the functional matters. In the HSE06-shifted levels they are 7.50 and 2.00 eV on (010) and 8.00 and 2.49 eV on (110).

By the Schottky–Mott rule, which ignores the interface's own states, the barrier for electrons from Al is 2.03 eV, and that for holes from Pt is 1.79 eV. Water's redox levels weren't simulated, so nothing is claimed about splitting it.

### Limits

The faces are clean and in vacuum. Water, adsorbates or another termination add dipoles, which would move these levels. Spin–orbit coupling is left out, and would move an edge that lies on a heavy element.

## Adsorption of small molecules on Rb₃SrCaCdCl₉, polymorph F4

### Set-up

The slabs are cut from F4-294, the ordering of polymorph F4 that stands for the most weight at 300 K, 46%. Its indices are those of the surface energies.

The adsorption energy is E = E_both − E_slab − E_molecule, which is negative where the molecule binds. It bears on how the crystal takes to air, and on its use as a sensor or a catalyst.

The face is (001), on its best cut. It is the upper side of the (001) slab, whose other side differs and isn't searched. It is in a slab of 60 atoms whose surface cell is 10.45 by 12.12 Å at 64.5°, with one molecule in it. The sites are searched in PET-MAD, an open machine-learned potential trained on r²SCAN, with the D3 dispersion correction added. In each try the molecule is turned at random, lowered at a random place until it touches, and relaxed together with 20 of the slab's atoms. Those over 4 Å under the top are held. Water is also started split, as OH and H. A molecule counts as split if its own bonds have changed. After each try the molecule is taken away and the face relaxed again. If that lies over 0.05 eV under the clean face, the molecule has also set off a change of the face, and E_slab is the changed face's energy. A try doesn't count if it gains over 6 eV, if it only swaps an H with the slab, or if the molecule or a piece of it ends over 4.5 Å from the slab.

### The search

PET-MAD returned −240.8735 eV for the clean slab, and the following for the molecules alone.

| Molecule | Energy (eV) | Bonds (Å) |
| --- | --- | --- |
| H₂O | −15.3019 | O–H 0.96, O–H 0.96 |
| CO₂ | −24.7570 | C–O 1.16, C–O 1.16 |
| CO | −16.0395 | O–C 1.13 |
| NH₃ | −20.7768 | N–H 1.01, N–H 1.01, N–H 1.01 |

#### H₂O

The contacts are the shortest distance from each of the molecule's elements to the slab, and name the molecule's atom first. The height is its mean above the face's outermost atom.

| Started | Ended | Energy (eV) | E_slab (eV) | Adsorption energy (eV) | Its bonds (Å) | Closest contacts (Å) | Height (Å) | Face's largest move (Å) | Counts |
| --- | --- | --- | --- | --- | --- | --- | --- | --- | --- |
| whole | whole | −257.0682 | −240.8735 | −0.893 | O–H 0.96, O–H 0.97 | H–Cl 2.41, O–Sr 2.56 | 0.60 | 0.68 | yes |
| whole | whole | −257.0617 | −240.8735 | −0.886 | O–H 0.96, O–H 0.97 | H–Cl 2.52, O–Sr 2.57 | 0.79 | 0.57 | yes |
| whole | whole | −257.0563 | −240.8735 | −0.881 | O–H 0.96, O–H 0.97 | H–Cl 2.55, O–Sr 2.57 | 0.84 | 0.54 | yes |
| split | whole | −257.0535 | −240.8735 | −0.878 | O–H 0.96, O–H 0.97 | O–Sr 2.58, H–Cl 2.59 | 0.89 | 0.46 | yes |
| whole | whole | −257.0360 | −240.8735 | −0.861 | O–H 0.96, O–H 0.97 | O–Sr 2.58, H–Cl 2.64 | 1.11 | 0.35 | yes |
| whole | whole | −257.0007 | −240.8735 | −0.825 | O–H 0.97, O–H 0.97 | H–Cl 2.57, O–Sr 2.58 | 1.18 | 0.23 | yes |
| split | whole | −257.0004 | −240.8735 | −0.825 | O–H 0.96, O–H 0.97 | H–Cl 2.58, O–Sr 2.58 | 1.04 | 0.38 | yes |
| whole | whole | −257.0003 | −240.8735 | −0.825 | O–H 0.97, O–H 0.97 | O–Sr 2.57, H–Cl 2.57 | 1.24 | 0.20 | yes |
| whole | whole | −256.9697 | −240.8735 | −0.794 | O–H 0.96, O–H 0.97 | H–Cl 2.54, O–Sr 2.58 | 1.16 | 0.19 | yes |
| split | whole | −256.9624 | −240.8735 | −0.787 | O–H 0.96, O–H 0.97 | H–Cl 2.44, O–Sr 2.56 | 0.92 | 0.20 | yes |
| split | whole | −256.9617 | −240.8735 | −0.786 | O–H 0.96, O–H 0.97 | H–Cl 2.48, O–Sr 2.55 | 1.33 | 0.23 | yes |
| whole | whole | −256.9573 | −240.8735 | −0.782 | O–H 0.96, O–H 0.97 | H–Cl 2.57, O–Sr 2.58 | 1.60 | 0.16 | yes |
| split | whole | −256.9492 | −240.8735 | −0.774 | O–H 0.96, O–H 0.97 | H–Cl 2.39, O–Sr 2.52 | 1.31 | 0.23 | yes |
| whole | whole | −256.9486 | −240.8735 | −0.773 | O–H 0.96, O–H 0.97 | H–Cl 2.41, O–Sr 2.52 | 1.35 | 0.17 | yes |
| whole | whole | −256.9374 | −240.8735 | −0.762 | O–H 0.96, O–H 0.97 | H–Cl 2.52, O–Sr 2.55 | 1.95 | 0.20 | yes |
| split | whole | −256.9308 | −240.8735 | −0.755 | O–H 0.96, O–H 0.97 | H–Cl 2.57, O–Sr 2.57 | 1.57 | 0.19 | yes |
| split | whole | −256.9291 | −240.8735 | −0.754 | O–H 0.96, O–H 0.97 | O–Sr 2.57, H–Cl 2.75 | 1.60 | 0.12 | yes |
| whole | whole | −256.9227 | −240.8735 | −0.747 | O–H 0.97, O–H 0.97 | O–Cd 2.32, H–Cl 2.42 | 1.11 | 0.29 | yes |
| whole | whole | −256.9209 | −240.8735 | −0.745 | O–H 0.97, O–H 0.97 | O–Cd 2.32, H–Cl 2.41 | 1.07 | 0.31 | yes |
| whole | whole | −256.9207 | −240.8735 | −0.745 | O–H 0.96, O–H 0.96 | O–Sr 2.54, H–Sr 3.15 | 1.91 | 0.13 | yes |
| whole | whole | −256.8940 | −240.8735 | −0.719 | O–H 0.96, O–H 0.97 | O–Sr 2.57, H–Cl 2.79 | 1.29 | 0.18 | yes |
| split | whole | −256.8914 | −240.8735 | −0.716 | O–H 0.96, O–H 0.97 | H–Cl 2.16, O–Sr 2.51 | 1.14 | 0.33 | yes, though still falling |
| split | whole | −256.0482 | −240.8735 | 0.127 | O–H 0.95, O–H 0.98 | H–Cl 2.25, O–Cd 2.31 | 1.11 | 0.87 | yes, though still falling |
| split | split | −255.2868 | −240.8735 | 0.889 | O–H 0.96 | H–Cl 1.47, O–Cd 2.17 | −0.96 | 2.38 | yes |
| split | split | −255.1064 | −240.8735 | 1.069 | O–H 0.96 | H–Cl 1.33, O–Sr 2.42 | 0.45 | 1.64 | yes |
| split | split | −254.5239 | −240.8735 | 1.652 | O–H 0.95 | H–Cl 1.37, O–Sr 2.14 | 1.34 | 0.99 | yes, though still falling |
| split | split | −254.4719 | −240.8735 | 1.704 | O–H 0.96 | H–Cl 1.43, O–Cd 2.05 | 0.32 | 0.86 | yes |
| split | split | −250.3622 | −240.8735 | 5.813 | O–H 1.02 | H–Cl 2.13, O–Cl 2.72 | −0.37 | 0.49 | yes, though still falling |

#### CO₂

| Started | Ended | Energy (eV) | E_slab (eV) | Adsorption energy (eV) | Its bonds (Å) | Closest contacts (Å) | Height (Å) | Face's largest move (Å) | Counts |
| --- | --- | --- | --- | --- | --- | --- | --- | --- | --- |
| whole | whole | −266.3179 | −240.8735 | −0.687 | C–O 1.16, C–O 1.16 | O–Sr 2.90, C–Cl 2.98 | 1.48 | 0.45 | yes |
| whole | whole | −266.3174 | −240.8735 | −0.687 | C–O 1.16, C–O 1.16 | O–Sr 2.87, C–Cl 2.98 | 1.51 | 0.44 | yes |
| whole | whole | −266.3013 | −240.8735 | −0.671 | C–O 1.15, C–O 1.17 | O–Sr 2.64, C–Sr 3.57 | 2.16 | 0.09 | yes |
| whole | whole | −266.2961 | −240.8735 | −0.666 | C–O 1.15, C–O 1.17 | O–Sr 2.65, C–Sr 3.54 | 2.13 | 0.11 | yes |
| whole | whole | −266.2894 | −240.8735 | −0.659 | C–O 1.15, C–O 1.17 | O–Sr 2.67, C–Cl 3.20 | 1.69 | 0.15 | yes |
| whole | whole | −266.2867 | −240.8735 | −0.656 | C–O 1.15, C–O 1.17 | O–Sr 2.72, C–Cl 3.08 | 1.50 | 0.30 | yes |
| whole | whole | −266.2865 | −240.8735 | −0.656 | C–O 1.15, C–O 1.17 | O–Sr 2.68, C–Cl 3.26 | 1.70 | 0.14 | yes |
| whole | whole | −266.2822 | −240.8735 | −0.652 | C–O 1.15, C–O 1.17 | O–Sr 2.68, C–Cl 3.21 | 1.64 | 0.17 | yes |
| whole | whole | −266.2746 | −240.8735 | −0.644 | C–O 1.15, C–O 1.17 | O–Sr 2.65, C–Cl 3.56 | 2.52 | 0.12 | yes |
| whole | whole | −266.2729 | −240.8735 | −0.642 | C–O 1.15, C–O 1.17 | O–Sr 2.64, C–Sr 3.57 | 2.13 | 0.15 | yes |
| whole | whole | −266.2406 | −240.8735 | −0.610 | C–O 1.15, C–O 1.17 | O–Sr 2.68, C–Cl 3.32 | 2.57 | 0.17 | yes |
| whole | whole | −266.2293 | −240.8735 | −0.599 | C–O 1.15, C–O 1.17 | O–Sr 2.64, C–Sr 3.64 | 2.46 | 0.16 | yes |
| whole | whole | −266.1388 | −240.8735 | −0.508 | C–O 1.15, C–O 1.17 | O–Cd 2.60, C–Cl 3.29 | 1.97 | 0.18 | yes |
| whole | whole | −266.0860 | −240.8735 | −0.455 | C–O 1.15, C–O 1.16 | O–Cd 2.61, C–Cd 3.39 | 2.27 | 0.25 | yes |

#### CO

| Started | Ended | Energy (eV) | E_slab (eV) | Adsorption energy (eV) | Its bonds (Å) | Closest contacts (Å) | Height (Å) | Face's largest move (Å) | Counts |
| --- | --- | --- | --- | --- | --- | --- | --- | --- | --- |
| whole | whole | −257.3426 | −240.8735 | −0.430 | O–C 1.12 | C–Sr 2.92, O–Cl 3.80 | 1.84 | 0.12 | yes |
| whole | whole | −257.3217 | −240.8735 | −0.409 | O–C 1.12 | C–Sr 2.92, O–Cl 3.87 | 2.16 | 0.15 | yes |
| whole | whole | −257.3188 | −240.8735 | −0.406 | O–C 1.12 | C–Sr 2.93, O–Sr 4.04 | 2.55 | 0.08 | yes |
| whole | whole | −257.3015 | −240.8735 | −0.389 | O–C 1.12 | C–Sr 2.92, O–Sr 4.03 | 2.31 | 0.14 | yes |
| whole | whole | −257.3008 | −240.8735 | −0.388 | O–C 1.12 | C–Sr 2.93, O–Cl 3.96 | 2.31 | 0.21 | yes |
| whole | whole | −257.2981 | −240.8735 | −0.385 | O–C 1.12 | C–Sr 2.93, O–Cl 3.93 | 2.01 | 0.18 | yes |
| whole | whole | −257.2953 | −240.8735 | −0.382 | O–C 1.12 | C–Cd 2.51, O–Cd 3.59 | 1.77 | 0.20 | yes |
| whole | whole | −257.2287 | −240.8735 | −0.316 | O–C 1.12 | C–Cd 2.56, O–Cd 3.64 | 1.67 | 0.16 | yes |
| whole | whole | −257.2284 | −240.8735 | −0.315 | O–C 1.12 | C–Cd 2.57, O–Cd 3.64 | 1.63 | 0.18 | yes |
| whole | whole | −257.1869 | −240.8735 | −0.274 | O–C 1.13 | O–Sr 2.84, C–Cl 3.72 | 1.84 | 0.16 | yes |
| whole | whole | −257.1692 | −240.8735 | −0.256 | O–C 1.13 | O–Sr 2.86, C–Cl 3.37 | 1.74 | 0.10 | yes |
| whole | whole | −257.1588 | −240.8735 | −0.246 | O–C 1.13 | O–Sr 2.83, C–Sr 3.93 | 2.39 | 0.16 | yes |
| whole | whole | −257.1518 | −240.8735 | −0.239 | O–C 1.13 | O–Sr 2.80, C–Sr 3.90 | 2.32 | 0.10 | yes |
| whole | whole | −257.0588 | −240.8735 | −0.146 | O–C 1.13 | O–Cd 3.44, C–Cd 3.66 | 2.24 | 0.09 | yes |

#### NH₃

| Started | Ended | Energy (eV) | E_slab (eV) | Adsorption energy (eV) | Its bonds (Å) | Closest contacts (Å) | Height (Å) | Face's largest move (Å) | Counts |
| --- | --- | --- | --- | --- | --- | --- | --- | --- | --- |
| whole | whole | −262.6384 | −240.8735 | −0.988 | N–H 1.01, N–H 1.01, N–H 1.01 | N–Cd 2.29, H–Cd 2.76 | 1.34 | 0.26 | yes |
| whole | whole | −262.6285 | −240.8735 | −0.978 | N–H 1.01, N–H 1.01, N–H 1.01 | N–Cd 2.29, H–Cd 2.73 | 1.37 | 0.29 | yes |
| whole | whole | −262.5500 | −240.8735 | −0.900 | N–H 1.01, N–H 1.01, N–H 1.02 | N–Sr 2.69, H–Sr 3.04 | 1.51 | 0.32 | yes |
| whole | whole | −262.5475 | −240.8735 | −0.897 | N–H 1.01, N–H 1.01, N–H 1.02 | N–Sr 2.70, H–Cl 2.83 | 1.42 | 0.38 | yes |
| whole | whole | −262.5197 | −240.8735 | −0.869 | N–H 1.01, N–H 1.01, N–H 1.01 | N–Sr 2.69, H–Cl 2.95 | 1.74 | 0.18 | yes |
| whole | whole | −262.5150 | −240.8735 | −0.865 | N–H 1.01, N–H 1.01, N–H 1.01 | N–Sr 2.67, H–Sr 3.13 | 1.85 | 0.12 | yes |
| whole | whole | −262.5137 | −240.8735 | −0.863 | N–H 1.01, N–H 1.01, N–H 1.01 | N–Sr 2.67, H–Sr 3.06 | 1.53 | 0.24 | yes |
| whole | whole | −262.5114 | −240.8735 | −0.861 | N–H 1.01, N–H 1.01, N–H 1.02 | N–Sr 2.69, H–Cl 2.78 | 1.68 | 0.23 | yes |
| whole | whole | −262.5110 | −240.8735 | −0.861 | N–H 1.01, N–H 1.01, N–H 1.01 | N–Sr 2.68, H–Cl 3.04 | 2.05 | 0.11 | yes |
| whole | whole | −262.5107 | −240.8735 | −0.860 | N–H 1.01, N–H 1.01, N–H 1.01 | N–Sr 2.66, H–Sr 3.09 | 1.76 | 0.23 | yes |
| whole | whole | −262.5062 | −240.8735 | −0.856 | N–H 1.01, N–H 1.01, N–H 1.01 | N–Sr 2.67, H–Sr 3.16 | 1.96 | 0.15 | yes |
| whole | whole | −262.5000 | −240.8735 | −0.850 | N–H 1.01, N–H 1.01, N–H 1.01 | N–Sr 2.67, H–Sr 3.11 | 1.60 | 0.18 | yes |
| whole | whole | −262.4983 | −240.8735 | −0.848 | N–H 1.01, N–H 1.01, N–H 1.01 | N–Sr 2.67, H–Sr 3.08 | 1.96 | 0.22 | yes |
| whole | whole | −261.7821 | −240.8735 | −0.132 | N–H 1.01, N–H 1.01, N–H 1.01 | H–Cl 2.38, N–Cl 3.37 | 1.73 | 0.30 | yes |

For the most strongly bound try, NH₃, E = −262.6384 − (−240.8735) − (−20.7768) = −0.988 eV. The whole search took 6 minutes on a machine with 60 CPU cores.

### The check in DFT

These lowest tries are run as they are in r²SCAN+rVV10, with a dipole correction, a 600 eV cutoff and a 2×1×1 mesh. Forces remain, since DFT relaxes nothing here and the held atoms never moved. For the clean slab VASP printed:

```
       N       E                     dE             d eps       ncg     rms          rms(c)
DAV:   1    -0.737633883640E+03   -0.73763E+03   -0.30263E-04  1280   0.510E-02    0.319E-01
DAV:   2    -0.737633884785E+03   -0.11454E-05   -0.32008E-05   912   0.288E-02    0.300E-01
DAV:   3    -0.737633887718E+03   -0.29330E-05   -0.26125E-05   888   0.228E-02    0.707E-02
DAV:   4    -0.737633888633E+03   -0.91497E-06   -0.15964E-05   856   0.223E-02    0.320E-02
DAV:   5    -0.737633890103E+03   -0.14698E-05   -0.90472E-06   824   0.162E-02
   1 F= -.73763389E+03 E0= -.73763389E+03  d E =-.286210E-36

  FREE ENERGIE OF THE ION-ELECTRON SYSTEM (eV)
  ---------------------------------------------------
  free  energy   TOTEN  =      -737.63389010 eV

  energy  without entropy=     -737.63389010  energy(sigma->0) =     -737.63389010

 dipolmoment           0.000000      0.000000      0.036651 electrons x Angstroem
```

With NH₃:

```
       N       E                     dE             d eps       ncg     rms          rms(c)
DAV:   1    -0.758824079121E+03   -0.75882E+03   -0.12994E+01  1456   0.937E+00    0.656E+01
DAV:   2    -0.758746761927E+03    0.77317E-01   -0.14666E+00  1936   0.372E+00    0.134E+01
DAV:   3    -0.758776413920E+03   -0.29652E-01   -0.45183E-01  2136   0.111E+00    0.207E+01
DAV:   4    -0.758771218224E+03    0.51957E-02   -0.44765E-02  1864   0.469E-01    0.109E+01
DAV:   5    -0.758796252669E+03   -0.25034E-01   -0.28106E-01  1704   0.678E-01    0.405E+01
DAV:   6    -0.758767426666E+03    0.28826E-01   -0.77568E-02  1792   0.461E-01    0.231E+01
DAV:   7    -0.758766735892E+03    0.69077E-03   -0.13070E-01  2224   0.295E-01    0.303E+00
DAV:   8    -0.758768073330E+03   -0.13374E-02   -0.11969E-02  1536   0.194E-01    0.312E-01
DAV:   9    -0.758768567576E+03   -0.49425E-03   -0.12096E-03  1168   0.769E-02    0.184E+00
DAV:  10    -0.758768826972E+03   -0.25940E-03   -0.28277E-04  1120   0.470E-02    0.201E+00
DAV:  11    -0.758769096130E+03   -0.26916E-03   -0.13564E-04  1072   0.436E-02    0.186E+00
DAV:  12    -0.758769553274E+03   -0.45714E-03   -0.60904E-04  1280   0.609E-02    0.215E-01
DAV:  13    -0.758769682299E+03   -0.12902E-03   -0.46009E-04  1080   0.393E-02    0.549E-01
DAV:  14    -0.758769743883E+03   -0.61584E-04   -0.50423E-05   944   0.321E-02
   1 F= -.75876974E+03 E0= -.75876974E+03  d E =-.455074E-18

  FREE ENERGIE OF THE ION-ELECTRON SYSTEM (eV)
  ---------------------------------------------------
  free  energy   TOTEN  =      -758.76974388 eV

  energy  without entropy=     -758.76974388  energy(sigma->0) =     -758.76974388

 dipolmoment           0.000000      0.000000     -0.326187 electrons x Angstroem

 POSITION                                       TOTAL-FORCE (eV/Angst)
 -----------------------------------------------------------------------------------
      9.00875      2.57142     23.82677         0.123088     -0.083376      0.062432
      8.76535      4.15600     23.44978         0.078148      0.141398     -0.031826
      7.52969      3.26284     24.06735        -0.116634      0.006642      0.071095
      8.34220      3.23757     23.46619        -0.064307     -0.043231     -0.076865
     12.46029      8.29662      8.03656        -0.008249      0.004591      0.100771
      3.07103      2.47471      8.23100         0.012394      0.005578      0.088357
      7.32852      2.83970      8.22931        -0.016455      0.013981      0.057916
      8.28084      8.57160      8.39870         0.017312     -0.017478      0.072804
     10.46194      2.94770     10.12760        -0.015772      0.012017      0.025791
      5.33422      8.09736     10.22708        -0.004347      0.002084      0.032108
      8.05132      0.16261     10.90345        -0.001794      0.007400     -0.005456
      2.47327      0.03155     11.11145         0.014196     -0.008631      0.016353
     13.04146      5.44908     10.93263        -0.003387     -0.001854      0.017016
      7.81492      5.60951     11.01331         0.003707     -0.017132      0.009986
      5.22447      2.76098     11.42960         0.013722      0.001956      0.002733
     10.32098      8.29545     11.51760        -0.005477     -0.002572      0.013209
      8.60553      2.81627     13.46690        -0.041387      0.040843     -0.131440
      1.91239      2.70792     13.47915         0.010906      0.062930      0.036064
      7.22875      8.36295     13.53210         0.046599     -0.063246     -0.066046
     13.71268      8.26618     13.54412        -0.042005     -0.017511     -0.033026
      5.15046      2.80522     15.30194        -0.012707     -0.047087     -0.041325
     10.36109      8.32343     15.54078         0.097703      0.034003     -0.063708
     13.04240      5.52892     16.03438        -0.014703      0.015561     -0.012552
      7.82101      5.68845     16.09321        -0.010906     -0.017282     -0.027899
      2.56092      0.03117     16.16359         0.014277      0.016420      0.015582
     13.09151     10.93323     16.24251        -0.019580     -0.019775      0.023665
      5.26096      8.27276     16.69336         0.010167      0.016296      0.134755
     10.52735      2.84675     16.92029        -0.017111     -0.062540      0.083724
      3.41385      2.86721     18.64570        -0.013096     -0.003587      0.008557
     12.42351      8.17908     18.74571         0.012617     -0.003397      0.008935
      8.55407      8.21761     18.63320        -0.048600     -0.005705      0.009595
      7.00916      2.89430     18.87413         0.028754      0.016400      0.116319
      5.27420      8.30014     21.11647         0.003376      0.017351      0.023083
     10.33301      2.71825     20.87388        -0.034075     -0.002598      0.003823
      7.84863     10.81021     20.97427         0.008084     -0.009370      0.027463
      7.79149      5.62891     21.11493        -0.015512     -0.051063      0.032131
      7.72036      0.15291     21.12408        -0.021267      0.057683      0.029988
     12.93396      5.50807     21.30743         0.013701     -0.019726      0.008253
     10.10096      8.20145     22.35315        -0.019508      0.022644     -0.040158
      5.27671      2.86547     22.36641         0.029884     -0.011451      0.013122
      2.57663      2.74040     10.85057        -0.004854      0.006253     -0.067127
      7.88030      2.85994     10.83797         0.010233     -0.013919     -0.040288
      2.60054      2.80507     16.07828        -0.014404      0.012368      0.018458
     13.03479      8.23835     16.11834        -0.011800     -0.050965     -0.004644
      5.12106      5.11454      8.69921        -0.002054     -0.013013     -0.016913
     10.25361      5.95385      8.71026         0.011558     -0.007437     -0.025029
      5.32262      0.12285      8.73363        -0.008828     -0.008458     -0.029881
      0.39986      0.04717      8.58083         0.002970      0.005337     -0.051061
      5.27442      5.60226     13.45271         0.002177      0.017506      0.066916
     10.41955      0.02304     13.51375        -0.013764     -0.002043      0.091451
      4.80402      0.03356     13.51829         0.030143     -0.014016      0.062839
     10.44885      5.57653     13.53192        -0.002411      0.002399      0.060863
      5.19318      5.72309     18.91821         0.002785     -0.005487     -0.034845
     15.59484     10.93079     18.85984         0.002314     -0.004967     -0.050466
      5.20447      0.01099     18.60894         0.013536      0.001050     -0.032552
     10.37961      5.47260     18.91122         0.004409     -0.015437     -0.025250
     13.05099      8.29599     10.77569        -0.003567     -0.009129     -0.070712
      7.81931      2.82581     16.16904         0.025680      0.090536     -0.075456
      2.69165      2.67809     21.31712        -0.017687      0.051750     -0.024113
     12.83256      8.31082     21.49388        -0.003994     -0.038187      0.012150
      7.80626      8.29602     10.91833        -0.004028      0.021880     -0.093756
      7.81049      8.31701     16.12849        -0.049328     -0.048407     -0.141041
      7.86922      8.20414     21.11052         0.043763     -0.031221     -0.025696
      7.67082      2.77703     21.33008        -0.004605      0.066443     -0.119173
 -----------------------------------------------------------------------------------
    total drift:                                0.004205      0.000960     -0.116626
```

For NH₃ alone:

```
  FREE ENERGIE OF THE ION-ELECTRON SYSTEM (eV)
  ---------------------------------------------------
  free  energy   TOTEN  =       -20.19720939 eV

  energy  without entropy=      -20.19720939  energy(sigma->0) =      -20.19720939
```

So E = −758.7697 − (−737.6339) − (−20.1972) = −0.939 eV, against PET-MAD's −0.988. The largest force on the molecule's atoms is 0.16 eV/Å.

With H₂O:

```
       N       E                     dE             d eps       ncg     rms          rms(c)
DAV:   1    -0.753862650484E+03   -0.75386E+03   -0.16036E+01  1528   0.112E+01    0.545E+01
DAV:   2    -0.753757299681E+03    0.10535E+00   -0.34585E+00  1872   0.536E+00    0.150E+01
DAV:   3    -0.753625344876E+03    0.13195E+00   -0.60253E-01  1960   0.210E+00    0.189E+01
DAV:   4    -0.753629767203E+03   -0.44223E-02   -0.23252E-01  1776   0.101E+00    0.507E+00
DAV:   5    -0.753581654613E+03    0.48113E-01   -0.25611E-01  1640   0.157E+00    0.323E+01
DAV:   6    -0.753580135206E+03    0.15194E-02   -0.17443E-01  1744   0.790E-01    0.178E+01
DAV:   7    -0.753579591344E+03    0.54386E-03   -0.77476E-02  2200   0.403E-01    0.787E-01
DAV:   8    -0.753579939279E+03   -0.34793E-03   -0.82251E-03  1744   0.227E-01    0.144E+00
DAV:   9    -0.753580890858E+03   -0.95158E-03   -0.44555E-03  1464   0.194E-01    0.186E+00
DAV:  10    -0.753583135545E+03   -0.22447E-02   -0.39633E-03  1768   0.139E-01    0.122E+00
DAV:  11    -0.753582243592E+03    0.89195E-03   -0.10405E-03  1656   0.701E-02    0.118E+00
DAV:  12    -0.753582418654E+03   -0.17506E-03   -0.46443E-05   968   0.331E-02    0.118E+00
DAV:  13    -0.753582521081E+03   -0.10243E-03   -0.25695E-05   952   0.258E-02    0.111E+00
DAV:  14    -0.753584552412E+03   -0.20313E-02   -0.61522E-04  1184   0.639E-02    0.382E-01
DAV:  15    -0.753586172161E+03   -0.16197E-02   -0.10551E-03  1376   0.648E-02    0.193E+00
DAV:  16    -0.753587481096E+03   -0.13089E-02   -0.49881E-04  1352   0.489E-02    0.246E+00
DAV:  17    -0.753588195199E+03   -0.71410E-03   -0.14605E-04  1064   0.401E-02    0.230E+00
DAV:  18    -0.753589226565E+03   -0.10314E-02   -0.54081E-04  1280   0.595E-02    0.103E+00
DAV:  19    -0.753589467167E+03   -0.24060E-03   -0.23686E-04  1144   0.351E-02    0.433E-01
DAV:  20    -0.753589866735E+03   -0.39957E-03   -0.84905E-05  1000   0.367E-02    0.218E-01
DAV:  21    -0.753590342078E+03   -0.47534E-03   -0.12368E-04  1104   0.315E-02    0.236E-01
DAV:  22    -0.753590761481E+03   -0.41940E-03   -0.73908E-05   992   0.309E-02    0.310E-01
DAV:  23    -0.753591138901E+03   -0.37742E-03   -0.96230E-05  1056   0.297E-02    0.393E-01
DAV:  24    -0.753591335128E+03   -0.19623E-03   -0.42141E-05   960   0.275E-02    0.391E-01
DAV:  25    -0.753591494662E+03   -0.15953E-03   -0.35695E-05   928   0.241E-02    0.284E-01
DAV:  26    -0.753591556241E+03   -0.61578E-04   -0.28711E-05   968   0.226E-02
   1 F= -.75359156E+03 E0= -.75359156E+03  d E =-.759802E-20

  FREE ENERGIE OF THE ION-ELECTRON SYSTEM (eV)
  ---------------------------------------------------
  free  energy   TOTEN  =      -753.59155624 eV

  energy  without entropy=     -753.59155624  energy(sigma->0) =     -753.59155624

 dipolmoment           0.000000      0.000000      0.062504 electrons x Angstroem

 POSITION                                       TOTAL-FORCE (eV/Angst)
 -----------------------------------------------------------------------------------
     10.75362      9.85652     23.11342        -0.050510     -0.026149     -0.018400
      6.40934      0.15573     22.85464        -0.022718      0.032804     -0.033278
     11.67227     10.14529     23.04962         0.067434     -0.046277      0.048898
     12.46029      8.29662      8.03656        -0.007112      0.003831      0.104371
      3.07103      2.47471      8.23100         0.010944      0.006281      0.094555
      7.32852      2.83970      8.22931        -0.015574      0.014875      0.061288
      8.28084      8.57160      8.39870         0.015673     -0.018043      0.074566
     10.46194      2.94770     10.12760        -0.012767      0.011782      0.028072
      5.33422      8.09736     10.22708        -0.003642      0.002376      0.035255
      8.05132      0.16261     10.90345        -0.002125      0.006128     -0.004995
      2.47327      0.03155     11.11145         0.014948     -0.006581      0.020324
     13.04146      5.44908     10.93263        -0.003593     -0.003989      0.019553
      7.81492      5.60951     11.01331         0.003248     -0.014730      0.010911
      5.22447      2.76098     11.42960         0.010378      0.001017      0.005598
     10.32098      8.29545     11.51760        -0.005782     -0.001433      0.016876
      8.60553      2.81627     13.46690        -0.039790      0.043397     -0.159321
      1.91239      2.70792     13.47915         0.012397      0.057318      0.062289
      7.22875      8.36295     13.53210         0.049908     -0.053713     -0.062452
     13.71268      8.26618     13.54412        -0.042452     -0.025852     -0.036830
      5.15046      2.80522     15.30194        -0.093204     -0.057957     -0.033947
     10.36109      8.32343     15.54078         0.063414      0.053985     -0.020110
     13.04240      5.52892     16.03438         0.017883     -0.046168     -0.006697
      7.82101      5.68845     16.09321         0.006647      0.067584     -0.034326
      2.56092      0.03117     16.16359         0.050835      0.031106     -0.044467
     13.09151     10.93323     16.24251        -0.025765     -0.046351     -0.021273
      5.26096      8.27276     16.69336         0.046003      0.078389      0.087317
     10.52735      2.84675     16.92029        -0.062003     -0.001714      0.151792
      3.19168      2.72810     18.73910         0.010569      0.003109      0.018644
     12.47502      8.07401     18.76943         0.009456     -0.002455      0.025883
      8.48410      8.31231     18.65968        -0.027189     -0.009769      0.006124
      6.74800      2.98625     18.74914        -0.003709     -0.006061      0.047965
      5.41323      8.44321     21.14871         0.005409      0.004364      0.002221
     10.43705      2.86804     21.18193        -0.016868     -0.011454     -0.000904
      8.27066     10.79315     21.36625        -0.016834     -0.047422     -0.009870
      7.59986      5.45450     21.01844         0.016171      0.020380      0.032991
      8.07520      0.24754     20.52140         0.009599      0.022383      0.008334
      2.89196      5.57425     21.46478        -0.017177      0.012207     -0.009727
     10.17094      7.60227     22.06361        -0.023370      0.031959     -0.011317
      5.73189      2.42477     22.41019         0.047705     -0.010546     -0.023485
      2.57663      2.74040     10.85057        -0.002933      0.009620     -0.068477
      7.88030      2.85994     10.83797         0.013105     -0.015481     -0.028046
      2.60054      2.80507     16.07828        -0.002853      0.063227      0.039610
     13.03479      8.23835     16.11834        -0.000416      0.015532      0.094328
      5.12106      5.11454      8.69921        -0.002146     -0.012233     -0.017712
     10.25361      5.95385      8.71026         0.011633     -0.010012     -0.026622
      5.32262      0.12285      8.73363        -0.007797     -0.007249     -0.028061
      0.39986      0.04717      8.58083         0.001290      0.005620     -0.054925
      5.27442      5.60226     13.45271         0.007660      0.016668      0.067821
     10.41955      0.02304     13.51375        -0.031168     -0.000261      0.091213
      4.80402      0.03356     13.51829         0.042746     -0.009490      0.051220
     10.44885      5.57653     13.53192        -0.010371     -0.003495      0.066064
      5.05262      5.81190     18.87192        -0.008815     -0.003201     -0.047340
      0.43339      0.03086     18.85106         0.014409      0.004938     -0.031914
     10.51614     10.92520     18.52711        -0.007594     -0.001379     -0.019982
     10.43008      5.51694     19.08138         0.007463     -0.002134     -0.035273
     13.05099      8.29599     10.77569        -0.002267     -0.007932     -0.069127
      7.81931      2.82581     16.16904         0.090608      0.068512     -0.107818
      2.94275      2.73980     21.50547         0.002671     -0.009870      0.034630
     12.92471      8.50022     21.54627         0.006472     -0.006036     -0.005399
      7.80626      8.29602     10.91833        -0.005199      0.019300     -0.096570
      7.81049      8.31701     16.12849        -0.058664     -0.165778     -0.191116
      7.90754      8.13452     21.14646         0.021563     -0.025642     -0.017928
      7.86304      2.82626     21.03309        -0.055835      0.008163     -0.031005
 -----------------------------------------------------------------------------------
    total drift:                                0.006767     -0.000655     -0.065950
```

For H₂O alone:

```
  FREE ENERGIE OF THE ION-ELECTRON SYSTEM (eV)
  ---------------------------------------------------
  free  energy   TOTEN  =       -15.06444121 eV

  energy  without entropy=      -15.06444121  energy(sigma->0) =      -15.06444121
```

So E = −753.5916 − (−737.6339) − (−15.0644) = −0.893 eV, against PET-MAD's −0.893. The largest force on the molecule's atoms is 0.10 eV/Å.

With CO₂:

```
       N       E                     dE             d eps       ncg     rms          rms(c)
DAV:   1    -0.763385783319E+03   -0.76339E+03   -0.13108E+01  1520   0.967E+00    0.620E+01
DAV:   2    -0.763307559036E+03    0.78224E-01   -0.13869E+00  1984   0.374E+00    0.142E+01
DAV:   3    -0.763335742848E+03   -0.28184E-01   -0.44534E-01  2128   0.109E+00    0.216E+01
DAV:   4    -0.763334997709E+03    0.74514E-03   -0.15196E-01  1904   0.657E-01    0.108E+01
DAV:   5    -0.763335618840E+03   -0.62113E-03   -0.65266E-02  1776   0.631E-01    0.168E+01
DAV:   6    -0.763331937453E+03    0.36814E-02   -0.14502E-02  1896   0.285E-01    0.139E+01
DAV:   7    -0.763328967021E+03    0.29704E-02   -0.52305E-03  2008   0.124E-01    0.832E+00
DAV:   8    -0.763328582654E+03    0.38437E-03   -0.17012E-03  1456   0.770E-02    0.610E+00
DAV:   9    -0.763328261159E+03    0.32150E-03   -0.26353E-03  1744   0.861E-02    0.252E+00
DAV:  10    -0.763328534891E+03   -0.27373E-03   -0.73952E-04  1224   0.648E-02    0.176E+00
DAV:  11    -0.763328912651E+03   -0.37776E-03   -0.15120E-03  1576   0.729E-02    0.880E-01
DAV:  12    -0.763329115641E+03   -0.20299E-03   -0.28064E-04  1064   0.560E-02    0.749E-01
DAV:  13    -0.763329384905E+03   -0.26926E-03   -0.13540E-04  1096   0.387E-02    0.737E-01
DAV:  14    -0.763329481416E+03   -0.96510E-04   -0.44654E-05  1024   0.304E-02    0.643E-01
DAV:  15    -0.763329833834E+03   -0.35242E-03   -0.19285E-04  1160   0.397E-02    0.139E-01
DAV:  16    -0.763329901388E+03   -0.67553E-04   -0.55436E-05  1008   0.308E-02    0.167E-01
DAV:  17    -0.763329987830E+03   -0.86442E-04   -0.38030E-05   952   0.269E-02    0.212E-01
DAV:  18    -0.763330078069E+03   -0.90239E-04   -0.32254E-05   992   0.245E-02    0.240E-01
DAV:  19    -0.763330148490E+03   -0.70421E-04   -0.26266E-05   928   0.217E-02    0.181E-01
DAV:  20    -0.763330256670E+03   -0.10818E-03   -0.58471E-05  1040   0.215E-02    0.326E-02
DAV:  21    -0.763330271255E+03   -0.14585E-04   -0.15176E-05  1008   0.190E-02
   1 F= -.76333027E+03 E0= -.76333027E+03  d E =-.849300E-11

  FREE ENERGIE OF THE ION-ELECTRON SYSTEM (eV)
  ---------------------------------------------------
  free  energy   TOTEN  =      -763.33027125 eV

  energy  without entropy=     -763.33027125  energy(sigma->0) =     -763.33027125

 dipolmoment           0.000000      0.000000     -0.095564 electrons x Angstroem

 POSITION                                       TOTAL-FORCE (eV/Angst)
 -----------------------------------------------------------------------------------
     12.91995      5.55408     23.85276        -0.016692      0.017127     -0.138255
      2.30792      4.40652     23.86161         0.005166     -0.245709      0.033604
     13.07715      6.70289     23.88761         0.028662      0.223573      0.032272
     12.46029      8.29662      8.03656        -0.008109      0.004363      0.106218
      3.07103      2.47471      8.23100         0.011903      0.006430      0.093889
      7.32852      2.83970      8.22931        -0.016165      0.014300      0.063655
      8.28084      8.57160      8.39870         0.016485     -0.017439      0.077283
     10.46194      2.94770     10.12760        -0.014571      0.012662      0.028039
      5.33422      8.09736     10.22708        -0.004358      0.001361      0.034098
      8.05132      0.16261     10.90345        -0.002084      0.007751     -0.004912
      2.47327      0.03155     11.11145         0.014409     -0.006971      0.018271
     13.04146      5.44908     10.93263        -0.003399     -0.003202      0.020074
      7.81492      5.60951     11.01331         0.003538     -0.017169      0.012623
      5.22447      2.76098     11.42960         0.012361      0.003059      0.005122
     10.32098      8.29545     11.51760        -0.005297     -0.003716      0.015575
      8.60553      2.81627     13.46690        -0.038651      0.048783     -0.145099
      1.91239      2.70792     13.47915         0.009774      0.067115      0.043789
      7.22875      8.36295     13.53210         0.047494     -0.067105     -0.065412
     13.71268      8.26618     13.54412        -0.041606     -0.024089     -0.040192
      5.15046      2.80522     15.30194        -0.040694     -0.026804     -0.027976
     10.36109      8.32343     15.54078         0.065198      0.005174     -0.044736
     13.04240      5.52892     16.03438        -0.012540      0.012528      0.021842
      7.82101      5.68845     16.09321         0.000036      0.008169     -0.013698
      2.56092      0.03117     16.16359         0.007080      0.010717     -0.008091
     13.09151     10.93323     16.24251        -0.002059      0.022750     -0.013998
      5.26096      8.27276     16.69336         0.013245      0.048749      0.109701
     10.52735      2.84675     16.92029        -0.058046     -0.033615      0.118071
      3.30211      2.78028     18.69115        -0.001127      0.002137      0.067032
     12.42271      8.30842     18.73967         0.006894     -0.012300      0.064559
      8.49843      8.26306     18.64867        -0.024096     -0.004783      0.031891
      6.93269      2.90545     18.81255        -0.005885      0.003387      0.075401
      5.32417      8.32361     21.07285        -0.016620      0.003237      0.043837
     10.25296      2.84815     21.11704        -0.012250     -0.002848      0.018049
      7.89052     10.87963     21.10498        -0.005273     -0.001027      0.018646
      7.77925      5.59426     21.08063         0.003935     -0.001591      0.013444
      7.71133      0.25415     21.14446         0.010775     -0.008847      0.020030
     13.03512      5.56732     20.87975         0.007370      0.010720      0.063107
     10.14533      8.13891     22.25732        -0.032109     -0.002018     -0.022755
      5.44274      3.00803     22.38615         0.002138     -0.000751      0.002168
      2.57663      2.74040     10.85057        -0.006550      0.007031     -0.069580
      7.88030      2.85994     10.83797         0.013491     -0.014795     -0.037491
      2.60054      2.80507     16.07828         0.012099     -0.016434      0.074402
     13.03479      8.23835     16.11834        -0.009961      0.026933      0.031861
      5.12106      5.11454      8.69921        -0.002305     -0.012960     -0.015329
     10.25361      5.95385      8.71026         0.011579     -0.008918     -0.023445
      5.32262      0.12285      8.73363        -0.008543     -0.007526     -0.025844
      0.39986      0.04717      8.58083         0.002408      0.005610     -0.051272
      5.27442      5.60226     13.45271         0.001897      0.017347      0.057005
     10.41955      0.02304     13.51375        -0.019821     -0.002385      0.096880
      4.80402      0.03356     13.51829         0.034194     -0.011717      0.069239
     10.44885      5.57653     13.53192        -0.003134      0.000547      0.050325
      5.20098      5.72719     18.82496         0.022553     -0.014574     -0.050659
     10.45455      0.03733     18.88957        -0.003850      0.002951     -0.049969
      5.18875      0.03323     18.65089         0.010994     -0.006375     -0.040600
     10.38403      5.53984     18.86184        -0.014045     -0.000828     -0.042191
     13.05099      8.29599     10.77569        -0.002416     -0.006968     -0.067845
      7.81931      2.82581     16.16904         0.058835      0.028416     -0.195491
      2.72165      2.77385     21.44811         0.012721     -0.014360     -0.015918
     12.89587      8.36758     21.51468         0.005442      0.009671     -0.028150
      7.80626      8.29602     10.91833        -0.004367      0.022680     -0.093903
      7.81049      8.31701     16.12849        -0.058176     -0.020403     -0.174674
      7.88181      8.24145     21.13773         0.058567     -0.052005     -0.052739
      7.68652      2.91035     21.23681        -0.016439      0.014951     -0.071778
 -----------------------------------------------------------------------------------
    total drift:                                0.001403     -0.004214     -0.066250
```

For CO₂ alone:

```
  FREE ENERGIE OF THE ION-ELECTRON SYSTEM (eV)
  ---------------------------------------------------
  free  energy   TOTEN  =       -25.19075556 eV

  energy  without entropy=      -25.19075556  energy(sigma->0) =      -25.19075556
```

So E = −763.3303 − (−737.6339) − (−25.1908) = −0.506 eV, against PET-MAD's −0.687. The largest force on the molecule's atoms is 0.25 eV/Å.

### Result

| Molecule | PET-MAD (eV) | DFT at that geometry, where checked (eV) | Closest contacts (Å) |
| --- | --- | --- | --- |
| NH₃ | −0.99 | −0.94 | N–Cd 2.29, H–Cd 2.76 |
| H₂O | −0.89 | −0.89 | H–Cl 2.41, O–Sr 2.56 |
| CO₂ | −0.69 | −0.51 | O–Sr 2.90, C–Cl 2.98 |
| CO | −0.43 |  | C–Sr 2.92, O–Cl 3.80 |
| H₂O, split | 0.89 |  | H–Cl 1.47, O–Cd 2.17 |

DFT differs from PET-MAD by +0.05, 0.00 and +0.18 eV. The largest in size, 0.18 eV, is taken as PET-MAD's error bar for the molecules that were checked.

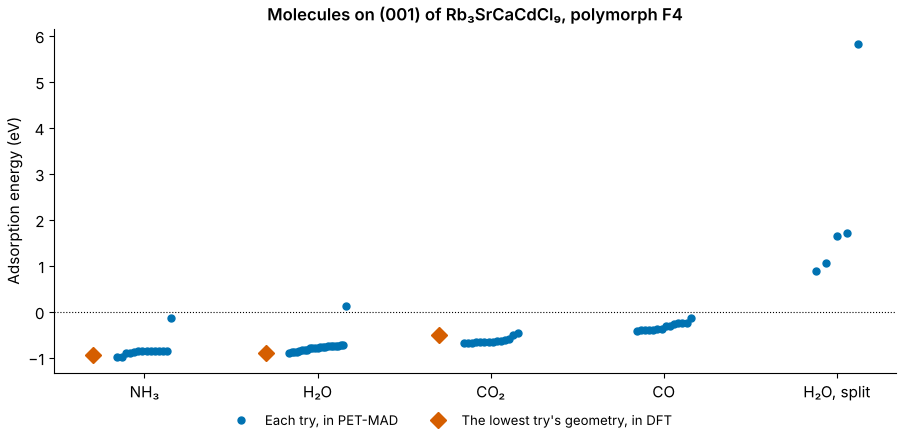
The adsorption energy at the end of each try that counts. Below zero the molecule is bound.

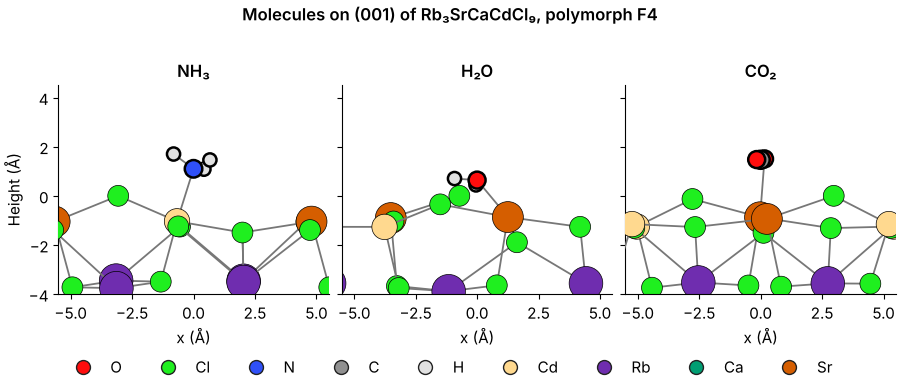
The geometries of the most strongly bound molecules in PET-MAD, seen along y, with a slice of the slab 7.2 Å deep. The molecule's atoms have heavy outlines and are drawn in front, and heights are from the face's outermost atom, which can lie outside the slice.

### Limits

These are static energies at 0 K for one molecule in each cell, with no zero-point energy or entropy. No barrier to splitting was calculated, and a search from random starts can miss the lowest site. Molecules with a spin, such as O₂, were left out, as PET-MAD has none. CO₂ was only started straight, and its lowest try stayed nearly so. Bent and bonded to the face, it might bind far more strongly. Under H₂O, split, an atom of the face moves 2.4 Å.
